# Simulated properties of Cs3ReS3F, polymorph S3 (part 1 of 2)

The nominal charges in Cs3ReS3F are Cs +1, Re +4, S -2 and F -1. A structure search gave the polymorphs and their orderings their names. “The learned potential” is the interatomic potential of that search. PET-MAD and PET-OMat are open learned potentials, and are named wherever they're used. Our DFT code, like VASP, is a plane-wave DFT code. These logs supplement a report on the compound, whose other calculations supply the inputs that aren't derived here.

S3, an ordered state, as relaxed in r²SCAN+rVV10 with no U, in fractional coordinates:
Cm; a 15.616, b 7.893, c 8.015, α 90.0, β 102.9, γ 90.0
Cs 2a 0.376 0.000 0.457
Cs 2a 0.388 0.500 0.538
Cs 2a 0.163 0.000 0.077
Cs 2a 0.224 0.500 0.083
Cs 2a 0.152 0.500 0.520
Cs 2a 0.143 0.000 0.532
Re 4b 0.447 0.148 0.952
S 4b 0.039 0.284 0.789
S 4b 0.311 0.215 0.832
S 4b 0.494 0.768 0.219
F 4b 0.241 0.250 0.360
Cs has 6 or 8 S/F at 2.86–3.95 Å; Re has 3 S at 2.20 Å; Re–Re contacts of 2.34 Å.
By those neighbours, the Cs polyhedra share corners, edges and faces with one another and form a three-dimensional network; no two Re share an anion. All the bonds between cations and anions together form a three-dimensional network.

A calculation below may use another cell or other axes, or relax the structure again.

## Magnetism of Cs3ReS3F, polymorph S3

The report has this polymorph's magnetic study, which fixed its Hubbard U as follows.

Our DFT code, linear response in r²SCAN+U, polymorph S3, in a first state, with U in = Re 4.0 eV, cell repeated 1×1×1
Crystal: 16 atoms, lattice volume = 481.521 Å³
Re (atom 14 and its equivalents): n₀ = 5.7307, χ₀ = -0.8139 eV⁻¹, χ = -0.2294 eV⁻¹, U = 3.078 eV
Re (atom 15 and its equivalents): n₀ = 5.7307, χ₀ = -0.8139 eV⁻¹, χ = -0.2294 eV⁻¹, U = 3.078 eV

Our DFT code, linear response in r²SCAN+U, polymorph S3, in the lowest state of that study, with U in = Re 3.08 eV, cell repeated 1×1×1
Crystal: 16 atoms, lattice volume = 481.521 Å³
Re (atom 14 and its equivalents): n₀ = 5.7213, χ₀ = -0.8186 eV⁻¹, χ = -0.2294 eV⁻¹, U = 3.079 eV

U by element, polymorph S3. The U used comes from the state before the last search, as the mean over that element's sites, and the last column is how far it moves when recalculated in that search's lowest state
element  U used (eV)  from             change (eV)
Re       3.08         linear response  0.0

## Elastic constants of Cs3ReS3F, polymorph S3

The elastic tensor says how hard the crystal is to deform in each way, and so whether it is mechanically stable, how stiff a polycrystal or a film of it would be, and how fast sound travels in it. It is found here by straining the cell a little, relaxing the atoms and reading the stress.

### The set-up

The calculations are in VASP, with the projector augmented-wave method, plane waves up to 600 eV and r²SCAN+rVV10. The cell has 16 atoms, and its k-mesh is 4×3×4, centred on Γ. There is no spin polarisation or spin–orbit coupling. Every distorted cell keeps that mesh and the same Fourier grids, of which the finer is 120×120×128, so that the errors of the grids cancel between cells. VASP calculates one fixed geometry at a time, which is called a point, and a quasi-Newton optimiser outside it moves the atoms between points, with a first guess at the curvatures that it corrects as it goes. The first point of a run starts from rough orbitals in PBE.

These settings move the minimum a little, so the cell was relaxed again, from where an earlier relaxation had ended, and then the atoms alone. The points' volumes were 481.52, 491.21, 481.44, 481.44, 481.44, 481.44, 481.44 and 481.44 Å³. The second is a deliberate change, which tests the stress against the energy. A soft crystal's stress depends strongly on where its atoms sit, so the limit on forces is 3 meV/Å, or 6 after eight points. VASP's input for the last of these points was:

```
ENCUT = 600
PREC = Normal
LASPH = True
GGA_COMPAT = False
LMAXMIX = 6
LREAL = False
ISIF = 2
ALGO = Normal
EDIFF = 8e-07
NELM = 100
NELMIN = 14
NBANDS = 82
ISMEAR = 0
SIGMA = 0.03
NGXF = 120
NGYF = 120
NGZF = 128
NGX = 50
NGY = 50
NGZ = 54
AMIX = 0.4
AMIX_MAG = 0.6
BMIX_MAG = 0.3
AMIN = 0.1
METAGGA = R2SCAN
LUSE_VDW = True
IVDW_NL = 2
BPARAM = 11.95
CPARAM = 0.0093
```

At the first point the electrons settled in these cycles, whose columns are the step, the energy in eV, its change, the change of the band energy, the number of evaluations, and the residuals of the orbitals and of the density:

```
DAV:   1    -0.342026890506E+03   -0.34203E+03   -0.41883E+00  3176   0.110E+01    0.262E+01
DAV:   2    -0.342015803831E+03    0.11087E-01   -0.21310E-01  4152   0.306E+00    0.216E+01
DAV:   3    -0.342042075981E+03   -0.26272E-01   -0.25793E-01  4120   0.267E+00    0.577E+00
DAV:   4    -0.342030461748E+03    0.11614E-01   -0.24208E-01  3912   0.285E+00    0.208E+00
DAV:   5    -0.342009775793E+03    0.20686E-01   -0.51442E-02  3560   0.114E+00    0.236E+00
DAV:   6    -0.342010506341E+03   -0.73055E-03   -0.14470E-02  4176   0.739E-01    0.936E-01
DAV:   7    -0.342010490492E+03    0.15849E-04   -0.93414E-04  3784   0.154E-01    0.270E-01
DAV:   8    -0.342010474801E+03    0.15691E-04   -0.12777E-04  4224   0.673E-02    0.148E-01
DAV:   9    -0.342010481631E+03   -0.68301E-05   -0.66746E-05  4320   0.450E-02    0.270E-01
DAV:  10    -0.342010477477E+03    0.41539E-05   -0.10628E-05  3240   0.213E-02    0.244E-02
DAV:  11    -0.342010476396E+03    0.10819E-05   -0.58767E-06  3080   0.131E-02    0.201E-02
DAV:  12    -0.342010476140E+03    0.25521E-06   -0.64833E-07  1960   0.549E-03
```

For each point the next listing has VASP's last cycle, its energy in eV and its stress, and then the largest force. The stress is in kbar, in the order xx, yy, zz, xy, yz, zx, and is positive in compression. Below, stresses are multiplied by −0.1, to be in GPa and positive in tension, and are put in the order xx, yy, zz, yz, xz, xy.

```
point 1
DAV:  12    -0.342010476140E+03    0.25521E-06   -0.64833E-07  1960   0.549E-03
   1 F= -.34201048E+03 E0= -.34201048E+03  d E =-.338322E-12
  in kB      -1.09447    -0.98132    -0.99085     0.00000    -0.00000    -0.00642
  largest force 8.0 meV/Å
point 2
DAV:  13    -0.341994816230E+03    0.55468E-06   -0.47275E-07  1904   0.440E-03
   1 F= -.34199482E+03 E0= -.34199482E+03  d E =-.910068E-44
  in kB      -5.20395    -4.62939    -5.02722     0.00000    -0.00000     0.12189
  largest force 57.6 meV/Å
point 3
DAV:  11    -0.342010464996E+03   -0.19886E-06   -0.73632E-06  3336   0.144E-02
   1 F= -.34201046E+03 E0= -.34201046E+03  d E =-.324334E-64
  in kB      -1.05492    -1.07222    -1.03958     0.00000    -0.00000    -0.05432
  largest force 10.6 meV/Å
point 4
DAV:   5    -0.342010462846E+03   -0.26368E-06   -0.91292E-08  1872   0.278E-03
   1 F= -.34201046E+03 E0= -.34201046E+03  d E =-.602467E-64
  in kB      -1.03892    -1.06424    -1.01972     0.00000     0.00000    -0.04992
  largest force 10.7 meV/Å
point 5
DAV:   8    -0.342009727836E+03    0.67425E-06   -0.32867E-06  2952   0.874E-03
   1 F= -.34200973E+03 E0= -.34200973E+03  d E =-.229051E-62
  in kB      -0.75267    -0.90183    -0.66354     0.00000     0.00000     0.04050
  largest force 31.7 meV/Å
point 6
DAV:   8    -0.342010535023E+03   -0.57113E-07   -0.40194E-06  2984   0.771E-03
   1 F= -.34201054E+03 E0= -.34201054E+03  d E =-.432893E-63
  in kB      -1.00438    -1.04429    -0.90066     0.00000     0.00000    -0.04271
  largest force 3.1 meV/Å
point 7
DAV:   6    -0.342010539071E+03   -0.15208E-06   -0.14175E-06  2160   0.651E-03
   1 F= -.34201054E+03 E0= -.34201054E+03  d E =-.360061E-63
  in kB      -1.01001    -1.05252    -0.94353     0.00000     0.00000    -0.03633
  largest force 1.3 meV/Å
point 8
DAV:  14    -0.342010539128E+03   -0.43747E-08   -0.49378E-10  1494   0.191E-04
   1 F= -.34201054E+03 E0= -.34201054E+03  d E =-.500117E-63
  in kB      -1.01726    -1.05598    -0.94346     0.00000     0.00000    -0.03349
  largest force 1.4 meV/Å
```

The last point's cell, and its atoms' positions in Å and forces in eV/Å, follow. The atoms are in the order 2 F, 6 S, 6 Cs and 2 Re.

```
  volume of cell :      481.44
      direct lattice vectors                 reciprocal lattice vectors
    -0.000000000  7.896855264 -0.000000000     0.064064233  0.126632687  0.014659592
    -1.787491601  0.000000000  7.811559508     0.000002098  0.000000000  0.128015891
     7.804696178 -3.948427632 -0.000127932     0.128128466  0.000000000  0.029319185

 POSITION                                       TOTAL-FORCE (eV/Angst)
 -----------------------------------------------------------------------------------
      3.11736      1.97354      2.81246         0.000187      0.000025      0.000584
      3.11736      5.92331      2.81246         0.000187     -0.000025      0.000584
     -0.80876      2.24656      6.16726        -0.000178      0.000155      0.000100
      3.36655      1.69558      6.49782         0.000000      0.000080      0.000123
     -0.80876      5.65030      6.16726        -0.000178     -0.000155      0.000100
      3.36655     -1.69558      6.49782         0.000000     -0.000080      0.000123
      7.31721     -1.83176      1.70903        -0.000055     -0.000031      0.000016
      7.31721      1.83176      1.70903        -0.000055      0.000031      0.000016
      5.04359      0.00000      3.57731        -0.000292     -0.000000     -0.000146
      5.10495      3.94843      4.19554        -0.000212      0.000000      0.000928
      2.41553     -0.00000      0.60023        -0.000009      0.000000      0.000289
      3.34752      3.94843      0.64520         0.001201     -0.000000     -0.000140
      1.43659      3.94843      4.06416         0.000059     -0.000000     -0.000243
      1.27639      0.00000      4.15493         0.000204      0.000000      0.000329
      5.27785      1.16903      7.43993        -0.000431      0.000324     -0.001331
      5.27785     -1.16903      7.43993        -0.000431     -0.000324     -0.001331
 -----------------------------------------------------------------------------------
    total drift:                                0.001224     -0.000010     -0.003177
```

This is the unstrained structure of polymorph S3. Reduced by its symmetry, with the conventional cell in Å and degrees and one atom of each site, it is:

```
Cm; a 15.609, b 7.897, c 8.013, α 90.0, β 102.9, γ 90.0
Cs 2a 0.376 0.000 0.458
Cs 2a 0.389 0.500 0.537
Cs 2a 0.164 0.000 0.077
Cs 2a 0.224 0.500 0.083
Cs 2a 0.152 0.500 0.520
Cs 2a 0.143 0.000 0.532
Re 4b 0.447 0.148 0.952
S 4b 0.039 0.284 0.790
S 4b 0.311 0.215 0.832
S 4b 0.494 0.768 0.219
F 4b 0.241 0.250 0.360
Cs has 6 or 8 S/F at 2.86–3.94 Å; Re has 3 S at 2.19–2.20 Å; Re–Re contacts of 2.34 Å.
```

Tensors and directions refer to the frame that has x along a and y along b. In it the conventional cell's vectors, in Å, are:

```
a = 15.6094 0.0000 -0.0003
b = 0.0000 7.8969 0.0000
c = -1.7875 0.0000 7.8116
```

### The strained cells

Hooke's law in Voigt's notation is σ = C ε, where the indices 1 to 6 stand for xx, yy, zz, yz, xz and xy, and a shear is the engineering strain, twice the tensor's entry. The symmetry of this cell leaves 13 independent constants. Each strain gives six stresses, and 4 strains fix them all. Each is taken with both signs, and half the difference of the two stresses is used, which cancels the stress at rest and the term of second order. In each run the first point has the atoms carried along by the strain, and the later ones relax them at a fixed cell. The last geometry is calculated again, from its own orbitals, since the stress settles later than the energy. The forces' change between such repeats is their noise, and can take them a little over the limit.

Strain 1 is ε₁ = 1%.

```
point 1
DAV:  11    -0.341995616022E+03    0.27825E-06   -0.37039E-06  3254   0.932E-03
   1 F= -.34199562E+03 E0= -.34199562E+03  d E =-.393035E-13
  in kB     -10.66955    -2.83412    -4.90828    -0.00000    -0.00000    -0.14807
  largest force 329.1 meV/Å
point 2
DAV:  15    -0.342003519519E+03    0.27667E-06   -0.26845E-07  1904   0.428E-03
   1 F= -.34200352E+03 E0= -.34200352E+03  d E =-.696418E-56
  in kB      -4.05731    -2.30588    -2.91107    -0.00000     0.00000     0.31677
  largest force 37.2 meV/Å
point 3
DAV:   9    -0.342000929833E+03   -0.64127E-07   -0.71340E-06  3136   0.111E-02
   1 F= -.34200093E+03 E0= -.34200093E+03  d E =-.393249E-55
  in kB      -2.34299    -1.71979    -3.00436    -0.00000     0.00000     0.60241
  largest force 75.6 meV/Å
point 4
DAV:   8    -0.342004243685E+03    0.61341E-06   -0.41342E-06  3208   0.940E-03
   1 F= -.34200424E+03 E0= -.34200424E+03  d E =-.120659E-54
  in kB      -3.49452    -1.83794    -2.95316    -0.00000     0.00000     0.47098
  largest force 39.4 meV/Å
point 5
DAV:  14    -0.342004780644E+03   -0.38563E-08   -0.66260E-09  1648   0.816E-04
   1 F= -.34200478E+03 E0= -.34200478E+03  d E =-.897381E-55
  in kB      -3.59507    -1.80171    -3.12074    -0.00000     0.00000     0.44228
  largest force 36.2 meV/Å
point 6
DAV:  14    -0.342005343770E+03   -0.15112E-07   -0.22905E-08  1816   0.152E-03
   1 F= -.34200534E+03 E0= -.34200534E+03  d E =-.259830E-56
  in kB      -4.23503    -2.08306    -3.31590    -0.00000    -0.00000     0.18398
  largest force 18.2 meV/Å
point 7
DAV:  14    -0.342005461236E+03    0.45893E-08   -0.70062E-09  1520   0.803E-04
   1 F= -.34200546E+03 E0= -.34200546E+03  d E =-.727073E-56
  in kB      -4.16612    -2.12393    -3.28399    -0.00000     0.00000     0.27495
  largest force 5.5 meV/Å
point 8
DAV:  14    -0.342005479972E+03   -0.62446E-08   -0.32075E-09  1490   0.431E-04
   1 F= -.34200548E+03 E0= -.34200548E+03  d E =-.145495E-55
  in kB      -4.08021    -2.14889    -3.24308    -0.00000     0.00000     0.31033
  largest force 2.4 meV/Å
point 9
DAV:  14    -0.342005479937E+03    0.19063E-08   -0.26363E-10  1466   0.129E-04
   1 F= -.34200548E+03 E0= -.34200548E+03  d E =-.176430E-55
  in kB      -4.08197    -2.15017    -3.24475    -0.00000     0.00000     0.31050
  largest force 2.4 meV/Å
```

The last point's cell, positions and forces are:

```
  volume of cell :      486.26
      direct lattice vectors                 reciprocal lattice vectors
    -0.000000025  7.896855300 -0.000000006     0.063429933  0.126632687  0.014659592
    -1.805366500  0.000000000  7.811559500     0.000002077  0.000000000  0.128015891
     7.882743213 -3.948427625 -0.000127897     0.126859866  0.000000000  0.029319184

 POSITION                                       TOTAL-FORCE (eV/Angst)
 -----------------------------------------------------------------------------------
      3.14355      1.97317      2.81160        -0.000165     -0.000014     -0.000076
      3.14355      5.92369      2.81160        -0.000165      0.000014     -0.000076
     -0.83707      2.24518      6.15166        -0.000184      0.000152      0.001189
      3.41301      1.69841      6.52033        -0.002160      0.000223     -0.000785
     -0.83707      5.65168      6.15166        -0.000184     -0.000152      0.001189
      3.41301     -1.69841      6.52033        -0.002160     -0.000223     -0.000785
      7.41918     -1.81707      1.70904        -0.001045     -0.000461     -0.000289
      7.41918      1.81707      1.70904        -0.001045      0.000461     -0.000289
      5.09266      0.00000      3.55462        -0.000268      0.000000      0.001392
      5.15020      3.94843      4.18582         0.000571      0.000000      0.000371
      2.41819      0.00000      0.59578         0.001025      0.000000     -0.000404
      3.33495      3.94843      0.63775         0.001673      0.000000     -0.000063
      1.46392      3.94843      4.08516        -0.000061     -0.000000      0.000029
      1.30652      0.00000      4.16874        -0.000534     -0.000000     -0.000478
      5.33644      1.16912      7.43861         0.002351      0.000300     -0.000462
      5.33644     -1.16912      7.43861         0.002351     -0.000300     -0.000462
 -----------------------------------------------------------------------------------
    total drift:                               -0.000579      0.000141     -0.001126
```

Strain 1 reversed is ε₁ = −1%.

```
point 1
DAV:  12    -0.341995428062E+03   -0.23889E-06   -0.94698E-07  1992   0.838E-03
   1 F= -.34199543E+03 E0= -.34199543E+03  d E =-.654975E-68
  in kB       9.22333     0.85183     3.30619     0.00000     0.00000     0.10424
  largest force 353.1 meV/Å
point 2
DAV:  11    -0.342004592035E+03   -0.90646E-07   -0.24796E-07  1904   0.463E-03
   1 F= -.34200459E+03 E0= -.34200459E+03  d E =-.161923E-12
  in kB       2.69541     0.03854     1.15534     0.00000    -0.00000    -0.30792
  largest force 40.0 meV/Å
point 3
DAV:  11    -0.341998054961E+03    0.40731E-06   -0.13145E-06  2048   0.613E-03
   1 F= -.34199805E+03 E0= -.34199805E+03  d E =-.993910E-13
  in kB       1.28749     0.55848     2.12946     0.00000    -0.00000    -0.42692
  largest force 89.2 meV/Å
point 4
DAV:  10    -0.342005491982E+03   -0.43172E-06   -0.34540E-06  2920   0.912E-03
   1 F= -.34200549E+03 E0= -.34200549E+03  d E =-.171520E-11
  in kB       2.39789     0.08185     1.32125     0.00000    -0.00000    -0.30242
  largest force 22.4 meV/Å
point 5
DAV:  14    -0.342005639779E+03   -0.43219E-08   -0.12691E-08  1744   0.108E-03
   1 F= -.34200564E+03 E0= -.34200564E+03  d E =-.101612E-10
  in kB       2.35076     0.18993     1.62643     0.00000    -0.00000    -0.38924
  largest force 13.2 meV/Å
point 6
DAV:  14    -0.342005761488E+03   -0.36616E-08   -0.43395E-09  1528   0.652E-04
   1 F= -.34200576E+03 E0= -.34200576E+03  d E =-.126453E-10
  in kB       2.33020     0.16433     1.51032     0.00000    -0.00000    -0.36249
  largest force 8.3 meV/Å
point 7
DAV:  14    -0.342005836143E+03   -0.21737E-08   -0.63568E-09  1608   0.740E-04
   1 F= -.34200584E+03 E0= -.34200584E+03  d E =-.119615E-68
  in kB       2.25438     0.16224     1.48779     0.00000    -0.00000    -0.38737
  largest force 3.0 meV/Å
point 8
DAV:  14    -0.342005859771E+03   -0.83674E-09   -0.42518E-09  1526   0.545E-04
   1 F= -.34200586E+03 E0= -.34200586E+03  d E =-.241756E-68
  in kB       2.21009     0.18672     1.53920     0.00000    -0.00000    -0.41432
  largest force 1.0 meV/Å
point 9
DAV:  14    -0.342005859750E+03   -0.54206E-09   -0.16323E-10  1460   0.122E-04
   1 F= -.34200586E+03 E0= -.34200586E+03  d E =-.255100E-68
  in kB       2.21092     0.18778     1.54026     0.00000    -0.00000    -0.41424
  largest force 1.0 meV/Å
```

The last point's cell, positions and forces are:

```
  volume of cell :      476.63
      direct lattice vectors                 reciprocal lattice vectors
    -0.000000026  7.896855300 -0.000000006     0.064711345  0.126632687  0.014659592
    -1.769616700 -0.000000000  7.811559500     0.000002119  0.000000000  0.128015891
     7.726649313 -3.948427625 -0.000127897     0.129422692  0.000000000  0.029319185

 POSITION                                       TOTAL-FORCE (eV/Angst)
 -----------------------------------------------------------------------------------
      3.09079      1.97374      2.81480        -0.000040      0.000128     -0.000225
      3.09079      5.92311      2.81480        -0.000040     -0.000128     -0.000225
     -0.78051      2.24854      6.18160        -0.000373     -0.000016      0.000548
      3.32013      1.69277      6.47667         0.000192      0.000098     -0.000099
     -0.78051      5.64831      6.18160        -0.000373      0.000016      0.000548
      3.32013     -1.69277      6.47667         0.000192     -0.000098     -0.000099
      7.21651     -1.84809      1.70739        -0.000369      0.000121     -0.000580
      7.21651      1.84809      1.70739        -0.000369     -0.000121     -0.000580
      4.99626      0.00000      3.59598        -0.000266     -0.000000      0.000327
      5.05702      3.94843      4.20868        -0.000280     -0.000000      0.000914
      2.40843      0.00000      0.60592         0.000348      0.000000      0.000017
      3.36253      3.94843      0.65431         0.000137      0.000000      0.000233
      1.40725      3.94843      4.04028        -0.000159     -0.000000     -0.000035
      1.24871      0.00000      4.14313        -0.000191     -0.000000     -0.000169
      5.21965      1.16893      7.44057         0.000795      0.000291     -0.000288
      5.21965     -1.16893      7.44057         0.000795     -0.000291     -0.000288
 -----------------------------------------------------------------------------------
    total drift:                                0.000260      0.000156     -0.001020
```

Strain 2 is ε₂ = 1%.

```
point 1
DAV:  12    -0.341997886443E+03   -0.12546E-06   -0.39524E-07  1982   0.578E-03
   1 F= -.34199789E+03 E0= -.34199789E+03  d E =-.104862E-10
  in kB      -2.82322    -9.16100    -3.17185     0.00000     0.00000    -0.13085
  largest force 433.3 meV/Å
point 2
DAV:  10    -0.342003083588E+03   -0.63584E-06   -0.19889E-06  2328   0.764E-03
   1 F= -.34200308E+03 E0= -.34200308E+03  d E =-.106757E-56
  in kB      -1.89603    -4.56046    -1.66945     0.00000     0.00000    -0.12515
  largest force 40.7 meV/Å
point 3
DAV:  10    -0.341994268869E+03   -0.20621E-06   -0.54297E-06  3312   0.979E-03
   1 F= -.34199427E+03 E0= -.34199427E+03  d E =-.400527E-65
  in kB      -2.08920    -2.89970    -2.58112     0.00000     0.00000    -0.00492
  largest force 336.7 meV/Å
point 4
DAV:  11    -0.342004231921E+03   -0.36584E-06   -0.28124E-06  2656   0.716E-03
   1 F= -.34200423E+03 E0= -.34200423E+03  d E =-.200784E-54
  in kB      -2.06023    -4.91640    -1.98612     0.00000     0.00000    -0.04989
  largest force 7.7 meV/Å
point 5
DAV:  14    -0.342004262434E+03   -0.13288E-07   -0.73890E-09  1512   0.852E-04
   1 F= -.34200426E+03 E0= -.34200426E+03  d E =-.397206E-54
  in kB      -2.18017    -5.01290    -2.10455     0.00000     0.00000    -0.10748
  largest force 6.1 meV/Å
point 6
DAV:  14    -0.342004284339E+03    0.66848E-08   -0.61675E-09  1520   0.689E-04
   1 F= -.34200428E+03 E0= -.34200428E+03  d E =-.182431E-54
  in kB      -2.15171    -4.99246    -2.21814     0.00000     0.00000    -0.07855
  largest force 3.8 meV/Å
point 7
DAV:  14    -0.342004294824E+03    0.14432E-07   -0.38362E-09  1484   0.525E-04
   1 F= -.34200429E+03 E0= -.34200429E+03  d E =-.404676E-54
  in kB      -2.14050    -4.98520    -2.13400     0.00000     0.00000    -0.08016
  largest force 0.7 meV/Å
point 8
DAV:  14    -0.342004294816E+03    0.10148E-07   -0.28122E-10  1456   0.174E-04
   1 F= -.34200429E+03 E0= -.34200429E+03  d E =-.447612E-54
  in kB      -2.14082    -4.98554    -2.13438     0.00000     0.00000    -0.08024
  largest force 0.6 meV/Å
```

The last point's cell, positions and forces are:

```
  volume of cell :      486.26
      direct lattice vectors                 reciprocal lattice vectors
    -0.000000026  7.975823900 -0.000000006     0.064064232  0.125378897  0.014659592
    -1.787491600  0.000000000  7.811559500     0.000002098  0.000000000  0.128015891
     7.804696213 -3.987911925 -0.000127897     0.128128466  0.000000000  0.029319185

 POSITION                                       TOTAL-FORCE (eV/Angst)
 -----------------------------------------------------------------------------------
      3.11559      1.99337      2.81271         0.000020      0.000039     -0.000041
      3.11559      5.98245      2.81271         0.000020     -0.000039     -0.000041
     -0.80670      2.27973      6.16611         0.000152      0.000038     -0.000008
      3.36748      1.69952      6.50036        -0.000105      0.000044     -0.000065
     -0.80670      5.69609      6.16611         0.000152     -0.000038     -0.000008
      3.36748     -1.69952      6.50036        -0.000105     -0.000044     -0.000065
      7.31703     -1.83905      1.70658        -0.000072     -0.000030      0.000438
      7.31703      1.83905      1.70658        -0.000072      0.000030      0.000438
      5.03697      0.00000      3.57013         0.000154      0.000000     -0.000086
      5.09951      3.98791      4.22095         0.000201      0.000000     -0.000235
      2.40260      0.00000      0.59579         0.000254      0.000000     -0.000034
      3.36615      3.98791      0.64832         0.000164      0.000000     -0.000087
      1.43439      3.98791      4.05210         0.000105      0.000000      0.000147
      1.27795      0.00000      4.15393         0.000111      0.000000      0.000117
      5.28032      1.16959      7.43880        -0.000489     -0.000317     -0.000236
      5.28032     -1.16959      7.43880        -0.000489      0.000317     -0.000236
 -----------------------------------------------------------------------------------
    total drift:                                0.000319      0.000268     -0.003046
```

Strain 2 reversed is ε₂ = −1%.

```
point 1
DAV:  12    -0.341997823315E+03   -0.46552E-06   -0.70007E-07  1982   0.737E-03
   1 F= -.34199782E+03 E0= -.34199782E+03  d E =-.516500E-17
  in kB       0.86275     7.72428     1.38223    -0.00000    -0.00000     0.06644
  largest force 487.6 meV/Å
point 2
DAV:  10    -0.342004201116E+03   -0.53131E-06   -0.39894E-06  2832   0.990E-03
   1 F= -.34200420E+03 E0= -.34200420E+03  d E =-.361990E-14
  in kB       0.14351     3.22568     0.44169    -0.00000    -0.00000    -0.02460
  largest force 46.9 meV/Å
point 3
DAV:   8    -0.342003897193E+03    0.35906E-06   -0.34949E-06  3232   0.827E-03
   1 F= -.34200390E+03 E0= -.34200390E+03  d E =-.829582E-13
  in kB       0.28407     3.01469     0.54445    -0.00000    -0.00000     0.02007
  largest force 48.7 meV/Å
point 4
DAV:   8    -0.342004481110E+03   -0.43085E-06   -0.22039E-06  2600   0.705E-03
   1 F= -.34200448E+03 E0= -.34200448E+03  d E =-.809600E-13
  in kB       0.06908     3.15867     0.38675    -0.00000    -0.00000    -0.04924
  largest force 5.7 meV/Å
point 5
DAV:  14    -0.342004507720E+03    0.25357E-08   -0.58747E-09  1520   0.546E-04
   1 F= -.34200451E+03 E0= -.34200451E+03  d E =-.344116E-12
  in kB       0.18818     3.16639     0.45171    -0.00000    -0.00000     0.00714
  largest force 2.4 meV/Å
point 6
DAV:  14    -0.342004507752E+03    0.12642E-08   -0.14289E-10  1484   0.120E-04
   1 F= -.34200451E+03 E0= -.34200451E+03  d E =-.607586E-12
  in kB       0.18786     3.16618     0.45133    -0.00000    -0.00000     0.00717
  largest force 2.5 meV/Å
```

The last point's cell, positions and forces are:

```
  volume of cell :      476.63
      direct lattice vectors                 reciprocal lattice vectors
    -0.000000025  7.817886700 -0.000000006     0.064064232  0.127911805  0.014659592
    -1.787491600  0.000000000  7.811559500     0.000002098  0.000000000  0.128015891
     7.804696213 -3.908943325 -0.000127897     0.128128466  0.000000000  0.029319185

 POSITION                                       TOTAL-FORCE (eV/Angst)
 -----------------------------------------------------------------------------------
      3.11915      1.95365      2.81266        -0.000370     -0.000063      0.000669
      3.11915      5.86424      2.81266        -0.000370      0.000063      0.000669
     -0.81036      2.21393      6.16852         0.000407      0.000404      0.000533
      3.36575      1.69097      6.49443        -0.000186     -0.000265     -0.000862
     -0.81036      5.60396      6.16852         0.000407     -0.000404      0.000533
      3.36575     -1.69097      6.49443        -0.000186      0.000265     -0.000862
      7.31603     -1.82513      1.71084        -0.000225      0.000304     -0.000257
      7.31603      1.82513      1.71084        -0.000225     -0.000304     -0.000257
      5.04976      0.00000      3.58433         0.000408      0.000000     -0.001198
      5.10886      3.90894      4.17485         0.000073      0.000000      0.000782
      2.42655      0.00000      0.60502         0.001219      0.000000     -0.000272
      3.33629      3.90894      0.64271        -0.002486     -0.000000      0.000085
      1.43687      3.90894      4.07254         0.000669      0.000000      0.000304
      1.27472      0.00000      4.15693        -0.000416     -0.000000     -0.000556
      5.27539      1.16846      7.44054         0.000641     -0.001069      0.000344
      5.27539     -1.16846      7.44054         0.000641      0.001069      0.000344
 -----------------------------------------------------------------------------------
    total drift:                                0.001613      0.000220     -0.003424
```

Strain 3 is ε₃ = 1%, ε₄ = 1.5%.

```
point 1
DAV:  12    -0.341987064266E+03    0.51979E-06   -0.66454E-06  5606   0.136E-02
   1 F= -.34198706E+03 E0= -.34198706E+03  d E =-.485042E-18
  in kB      -4.93051    -3.16686   -10.90090    -0.04017    -3.60351    -0.10444
  largest force 534.2 meV/Å
point 2
DAV:  12    -0.341995077329E+03    0.62033E-06   -0.86980E-07  3064   0.834E-03
   1 F= -.34199508E+03 E0= -.34199508E+03  d E =-.129337E-54
  in kB      -2.30490    -1.65744    -2.98835    -0.02343    -0.95540    -0.19272
  largest force 91.7 meV/Å
point 3
DAV:  12    -0.341986882034E+03    0.41519E-06   -0.93884E-07  3184   0.760E-03
   1 F= -.34198688E+03 E0= -.34198688E+03  d E =-.564061E-40
  in kB      -2.24552    -1.79132    -1.09747    -0.00699    -0.24641    -0.37482
  largest force 392.2 meV/Å
point 4
DAV:  11    -0.342000571068E+03    0.63935E-06   -0.44546E-06  4688   0.106E-02
   1 F= -.34200057E+03 E0= -.34200057E+03  d E =-.232266E-49
  in kB      -2.87924    -1.76487    -4.15517    -0.05269    -1.28383    -0.12583
  largest force 29.0 meV/Å
point 5
DAV:  14    -0.342001830744E+03   -0.34286E-07   -0.83249E-08  2880   0.232E-03
   1 F= -.34200183E+03 E0= -.34200183E+03  d E =-.436981E-47
  in kB      -3.11553    -2.09412    -4.28820    -0.03903    -1.42096    -0.23688
  largest force 15.6 meV/Å
point 6
DAV:  14    -0.342001566395E+03    0.78398E-09   -0.38537E-08  2784   0.181E-03
   1 F= -.34200157E+03 E0= -.34200157E+03  d E =-.231421E-46
  in kB      -3.04084    -2.22812    -4.37374    -0.00598    -1.41579    -0.16790
  largest force 30.2 meV/Å
point 7
DAV:  14    -0.342001970068E+03   -0.11296E-07   -0.29269E-08  2720   0.183E-03
   1 F= -.34200197E+03 E0= -.34200197E+03  d E =-.766733E-47
  in kB      -3.15313    -2.14012    -4.37278    -0.03891    -1.43788    -0.21782
  largest force 4.1 meV/Å
point 8
DAV:  14    -0.342001986087E+03   -0.71523E-08   -0.52350E-09  2274   0.528E-04
   1 F= -.34200199E+03 E0= -.34200199E+03  d E =-.106633E-46
  in kB      -3.16801    -2.14520    -4.36250    -0.03207    -1.44446    -0.21245
  largest force 3.2 meV/Å
point 9
DAV:  14    -0.342001998027E+03   -0.41437E-08   -0.38265E-09  2272   0.540E-04
   1 F= -.34200200E+03 E0= -.34200200E+03  d E =-.131024E-46
  in kB      -3.20097    -2.14740    -4.35176    -0.02336    -1.44527    -0.21921
  largest force 1.9 meV/Å
point 10
DAV:  14    -0.342001998025E+03   -0.16898E-08   -0.96000E-11  2210   0.852E-05
   1 F= -.34200200E+03 E0= -.34200200E+03  d E =-.132249E-46
  in kB      -3.20121    -2.14752    -4.35187    -0.02335    -1.44531    -0.21938
  largest force 1.9 meV/Å
```

The last point's cell, positions and forces are:

```
  volume of cell :      486.23
      direct lattice vectors                 reciprocal lattice vectors
     0.000000000  7.896855300  0.059226400     0.064064233  0.126530875  0.013574862
    -1.787491600  0.058586700  7.889675100     0.000002098 -0.000950666  0.126755466
     7.804696200 -3.948428600 -0.029742400     0.128128466 -0.000217729  0.029030513

 POSITION                                       TOTAL-FORCE (eV/Angst)
 -----------------------------------------------------------------------------------
      3.11059      1.99275      2.86370        -0.000010     -0.000013     -0.000119
      3.12367      5.94430      2.89818         0.000013      0.000162      0.000188
     -0.80602      2.29673      6.27081         0.000169     -0.000161     -0.000300
      3.36825      1.74917      6.55995        -0.000075      0.000199      0.000170
     -0.79821      5.70024      6.26998        -0.000111     -0.000065      0.000002
      3.37050     -1.63809      6.55211        -0.000067     -0.000615     -0.000277
      7.29672     -1.82447      1.70582        -0.000092     -0.000494      0.000128
      7.31062      1.83132      1.69709        -0.000254      0.000178      0.000139
      5.04925      0.03883      3.62429         0.000086      0.000540     -0.000374
      5.09301      4.00763      4.29642        -0.000264      0.000741      0.001689
      2.41619     -0.01188      0.61450         0.000190      0.000405     -0.000071
      3.37952      3.94404      0.69362         0.001374     -0.000267      0.000075
      1.41588      3.96930      4.10978         0.000034     -0.000131     -0.000032
      1.27877      0.02770      4.19338         0.000022     -0.000232     -0.000138
      5.27978      1.22403      7.50549        -0.000813     -0.000663     -0.000447
      5.27647     -1.11393      7.50742        -0.000203      0.000417     -0.000633
 -----------------------------------------------------------------------------------
    total drift:                                0.000933      0.001359     -0.001169
```

Strain 3 reversed is ε₃ = −1%, ε₄ = −1.5%.

```
point 1
DAV:  13    -0.341985623576E+03   -0.27947E-06   -0.40031E-07  2984   0.756E-03
   1 F= -.34198562E+03 E0= -.34198562E+03  d E =-.158329E-15
  in kB       3.31105     1.41021     9.93871     0.05977     3.94070     0.08550
  largest force 608.1 meV/Å
point 2
DAV:  12    -0.341999423424E+03    0.69296E-06   -0.21070E-06  3592   0.988E-03
   1 F= -.34199942E+03 E0= -.34199942E+03  d E =-.950779E-21
  in kB       1.31754     0.42742     3.01998     0.03451     1.63874     0.24470
  largest force 98.3 meV/Å
point 3
DAV:  12    -0.341994864257E+03    0.96430E-07   -0.51193E-07  2952   0.745E-03
   1 F= -.34199486E+03 E0= -.34199486E+03  d E =-.403734E-80
  in kB       1.42409     0.64945     2.18925     0.16611     1.31074     0.26135
  largest force 146.0 meV/Å
point 4
DAV:  12    -0.342000616100E+03   -0.10874E-07   -0.13161E-06  3152   0.637E-03
   1 F= -.34200062E+03 E0= -.34200062E+03  d E =-.130067E-16
  in kB       1.44378     0.40204     2.89887     0.03333     1.75154     0.17186
  largest force 22.0 meV/Å
point 5
DAV:  14    -0.342000424861E+03   -0.23456E-07   -0.19611E-08  2808   0.126E-03
   1 F= -.34200042E+03 E0= -.34200042E+03  d E =-.235784E-14
  in kB       1.70244     0.51672     3.07096     0.02529     1.74242     0.21720
  largest force 40.9 meV/Å
point 6
DAV:  14    -0.342000800449E+03   -0.10363E-07   -0.26051E-08  2672   0.156E-03
   1 F= -.34200080E+03 E0= -.34200080E+03  d E =-.768372E-14
  in kB       1.49375     0.43970     2.98708     0.05400     1.74788     0.18520
  largest force 4.3 meV/Å
point 7
DAV:  14    -0.342000814918E+03    0.26375E-09   -0.83158E-09  2384   0.818E-04
   1 F= -.34200081E+03 E0= -.34200081E+03  d E =-.158686E-13
  in kB       1.56792     0.46665     2.94976     0.05075     1.75161     0.23241
  largest force 3.1 meV/Å
point 8
DAV:  14    -0.342000822605E+03    0.90949E-11   -0.41900E-09  2260   0.432E-04
   1 F= -.34200082E+03 E0= -.34200082E+03  d E =-.194969E-13
  in kB       1.56277     0.46582     2.96966     0.05171     1.73739     0.21651
  largest force 2.2 meV/Å
point 9
DAV:  14    -0.342000822603E+03   -0.11642E-09   -0.21806E-10  2216   0.139E-04
   1 F= -.34200082E+03 E0= -.34200082E+03  d E =-.209473E-13
  in kB       1.56258     0.46565     2.96940     0.05173     1.73741     0.21661
  largest force 2.2 meV/Å
```

The last point's cell, positions and forces are:

```
  volume of cell :      476.60
      direct lattice vectors                 reciprocal lattice vectors
     0.000000000  7.896855300 -0.059226400     0.064064231  0.126750946  0.015767903
    -1.787491600 -0.058586700  7.733443900     0.000002098  0.000969872  0.129316328
     7.804696200 -3.948426600  0.029486600     0.128128466  0.000222128  0.029617021

 POSITION                                       TOTAL-FORCE (eV/Angst)
 -----------------------------------------------------------------------------------
      3.12486      1.95562      2.76240        -0.000018     -0.000212      0.000056
      3.10801      5.90504      2.73038        -0.000101     -0.000049      0.000053
     -0.81122      2.19704      6.06291        -0.000341     -0.000019      0.000174
      3.36444      1.64172      6.43667        -0.000055      0.000321     -0.000221
     -0.81945      5.59930      6.06241        -0.000148     -0.000069     -0.000194
      3.36212     -1.75242      6.44428         0.000135     -0.000159     -0.000128
      7.33752     -1.84016      1.71086        -0.000188      0.000312     -0.000212
      7.32553      1.82986      1.71919         0.000152     -0.000025     -0.000405
      5.03792     -0.03794      3.52845         0.000214      0.000195     -0.000435
      5.11542      3.89092      4.10007         0.000126      0.000785     -0.000773
      2.41229      0.01090      0.58517         0.000255     -0.000744      0.000005
      3.31943      3.95230      0.59676        -0.000644      0.000128      0.000049
      1.45650      3.92650      4.01567         0.000063      0.000140     -0.000170
      1.27574     -0.02717      4.11859        -0.000104     -0.000013     -0.000178
      5.27643      1.11334      7.37284         0.000560     -0.000712      0.002061
      5.27946     -1.22454      7.37150         0.000095      0.000123      0.000318
 -----------------------------------------------------------------------------------
    total drift:                                0.000359      0.000238     -0.002029
```

Strain 4 is ε₅ = 1.5%, ε₆ = 1.5%.

```
point 1
DAV:  11    -0.341991275042E+03    0.38347E-06   -0.55625E-06  5120   0.135E-02
   1 F= -.34199128E+03 E0= -.34199128E+03  d E =-.814128E-17
  in kB      -0.94359    -1.06630    -0.90614    -3.45040     0.06419    -5.07872
  largest force 426.9 meV/Å
point 2
DAV:  12    -0.342000377164E+03    0.39701E-06   -0.28985E-06  4064   0.952E-03
   1 F= -.34200038E+03 E0= -.34200038E+03  d E =-.735583E-14
  in kB       0.04026    -0.79659    -1.43525    -1.16772     0.17046    -1.89343
  largest force 110.3 meV/Å
point 3
DAV:  11    -0.341998174273E+03   -0.74712E-06   -0.33012E-06  4552   0.954E-03
   1 F= -.34199817E+03 E0= -.34199817E+03  d E =-.464903E-66
  in kB      -0.59386    -1.14394    -0.91491    -1.09009     0.03829    -1.61400
  largest force 196.2 meV/Å
point 4
DAV:  11    -0.342002064709E+03   -0.71463E-06   -0.24361E-06  3840   0.754E-03
   1 F= -.34200206E+03 E0= -.34200206E+03  d E =-.207302E-11
  in kB      -0.15999    -1.00137    -1.12132    -1.41030     0.09286    -1.99367
  largest force 15.7 meV/Å
point 5
DAV:  14    -0.342002262061E+03   -0.73651E-08   -0.27538E-08  2704   0.169E-03
   1 F= -.34200226E+03 E0= -.34200226E+03  d E =-.377649E-67
  in kB      -0.35614    -1.01162    -1.22738    -1.46904     0.06799    -2.10932
  largest force 10.7 meV/Å
point 6
DAV:  14    -0.342002263666E+03    0.10987E-08   -0.22363E-08  2688   0.158E-03
   1 F= -.34200226E+03 E0= -.34200226E+03  d E =-.194821E-65
  in kB      -0.39742    -0.92690    -0.96546    -1.47779     0.06592    -2.16082
  largest force 11.4 meV/Å
point 7
DAV:  14    -0.342002331449E+03    0.25648E-09   -0.14144E-08  2392   0.135E-03
   1 F= -.34200233E+03 E0= -.34200233E+03  d E =-.149831E-63
  in kB      -0.39295    -0.99727    -1.07143    -1.47829     0.07112    -2.13139
  largest force 3.6 meV/Å
point 8
DAV:  14    -0.342002329561E+03   -0.36071E-08   -0.69223E-09  2278   0.496E-04
   1 F= -.34200233E+03 E0= -.34200233E+03  d E =-.439166E-63
  in kB      -0.39205    -0.98930    -1.08736    -1.47918     0.08972    -2.12430
  largest force 3.8 meV/Å
point 9
DAV:  14    -0.342002338114E+03   -0.59117E-09   -0.47135E-09  2242   0.640E-04
   1 F= -.34200234E+03 E0= -.34200234E+03  d E =-.451177E-63
  in kB      -0.40740    -0.98507    -1.07680    -1.47617     0.07609    -2.13283
  largest force 0.4 meV/Å
point 10
DAV:  14    -0.342002338115E+03    0.28012E-09   -0.77061E-11  2204   0.795E-05
   1 F= -.34200234E+03 E0= -.34200234E+03  d E =-.514968E-63
  in kB      -0.40741    -0.98495    -1.07661    -1.47620     0.07602    -2.13303
  largest force 0.5 meV/Å
```

The last point's cell, positions and forces are:

```
  volume of cell :      481.39
      direct lattice vectors                 reciprocal lattice vectors
     0.059226400  7.896855300 -0.000000000     0.063011630  0.126160099  0.014187005
    -1.728904900 -0.013406200  7.798153300    -0.000958129  0.000007186  0.128023077
     7.775082000 -3.889892400  0.058407300     0.127922964 -0.000959422  0.028359763

 POSITION                                       TOTAL-FORCE (eV/Angst)
 -----------------------------------------------------------------------------------
      3.14813      1.98357      2.82416        -0.000017     -0.000036      0.000002
      3.19044      5.94560      2.84325        -0.000033      0.000068      0.000052
     -0.73356      2.23090      6.14052         0.000155     -0.000045      0.000161
      3.42284      1.72785      6.52482        -0.000003     -0.000166      0.000013
     -0.72524      5.64371      6.15317         0.000010      0.000081     -0.000123
      3.41832     -1.66315      6.55720         0.000172      0.000018      0.000033
      7.34916     -1.76443      1.76497        -0.000024     -0.000018     -0.000063
      7.32136      1.89330      1.76091        -0.000010      0.000082      0.000031
      5.06542      0.03352      3.61796        -0.000058     -0.000027      0.000149
      5.17179      3.99130      4.21999         0.000014      0.000074     -0.000085
      2.41133      0.00897      0.61767        -0.000173     -0.000286      0.000005
      3.34997      3.96709      0.66654         0.000151     -0.000054     -0.000007
      1.49776      3.95993      4.06729        -0.000015      0.000044      0.000007
      1.31611      0.00599      4.18249         0.000054     -0.000055     -0.000006
      5.33216      1.21347      7.47935         0.000188      0.000185     -0.000047
      5.33498     -1.12490      7.48382        -0.000410      0.000134     -0.000121
 -----------------------------------------------------------------------------------
    total drift:                                0.001571      0.000278      0.000670
```

Strain 4 reversed is ε₅ = −1.5%, ε₆ = −1.5%.

```
point 1
DAV:  12    -0.341991708366E+03    0.43467E-06   -0.28535E-06  3784   0.847E-03
   1 F= -.34199171E+03 E0= -.34199171E+03  d E =-.176062E-67
  in kB      -0.60453    -0.80298    -0.65975     3.42567     0.16051     4.93946
  largest force 418.9 meV/Å
point 2
DAV:  10    -0.342001861669E+03   -0.43365E-06   -0.64623E-06  4704   0.122E-02
   1 F= -.34200186E+03 E0= -.34200186E+03  d E =-.978466E-58
  in kB      -1.20839    -0.81502    -0.34422     1.18900     0.22272     1.89419
  largest force 42.0 meV/Å
point 3
DAV:  10    -0.341999941250E+03   -0.36499E-06   -0.30000E-06  4512   0.723E-03
   1 F= -.34199994E+03 E0= -.34199994E+03  d E =-.115658E-58
  in kB      -0.96414    -0.82526    -0.23933     1.22079     0.03705     1.71504
  largest force 148.7 meV/Å
point 4
DAV:  11    -0.342002703123E+03   -0.39265E-06   -0.62174E-07  2912   0.568E-03
   1 F= -.34200270E+03 E0= -.34200270E+03  d E =-.183722E-58
  in kB      -1.40584    -0.97428    -0.59018     1.45092     0.18552     2.02499
  largest force 22.2 meV/Å
point 5
DAV:  14    -0.342002624238E+03    0.49131E-08   -0.40694E-08  2768   0.184E-03
   1 F= -.34200262E+03 E0= -.34200262E+03  d E =-.381246E-57
  in kB      -1.33526    -0.81295    -0.30208     1.47727     0.11867     2.09279
  largest force 29.1 meV/Å
point 6
DAV:  14    -0.342002884568E+03    0.10486E-07   -0.34197E-08  2712   0.185E-03
   1 F= -.34200288E+03 E0= -.34200288E+03  d E =-.460404E-58
  in kB      -1.36603    -0.92235    -0.51430     1.42172     0.17150     2.01864
  largest force 6.2 meV/Å
point 7
DAV:  14    -0.342002941573E+03   -0.18917E-08   -0.78109E-09  2392   0.799E-04
   1 F= -.34200294E+03 E0= -.34200294E+03  d E =-.273931E-57
  in kB      -1.38483    -0.88718    -0.41842     1.40856     0.15588     2.00649
  largest force 7.3 meV/Å
point 8
DAV:  14    -0.342002954385E+03   -0.92405E-09   -0.30414E-09  2262   0.487E-04
   1 F= -.34200295E+03 E0= -.34200295E+03  d E =-.197656E-57
  in kB      -1.40624    -0.86187    -0.41614     1.40424     0.15368     2.00260
  largest force 2.0 meV/Å
point 9
DAV:  14    -0.342002954385E+03   -0.65484E-09   -0.16082E-10  2222   0.996E-05
   1 F= -.34200295E+03 E0= -.34200295E+03  d E =-.198318E-57
  in kB      -1.40650    -0.86221    -0.41681     1.40440     0.15380     2.00246
  largest force 2.1 meV/Å
```

The last point's cell, positions and forces are:

```
  volume of cell :      481.39
      direct lattice vectors                 reciprocal lattice vectors
    -0.059226400  7.896855300  0.000000000     0.065131251  0.127121171  0.015148076
    -1.846078300  0.013406200  7.824965700     0.000962325  0.000007217  0.128023108
     7.834310400 -4.006962800 -0.058663100     0.128362800  0.000962721  0.030281906

 POSITION                                       TOTAL-FORCE (eV/Angst)
 -----------------------------------------------------------------------------------
      3.08421      1.96079      2.79787        -0.000061     -0.000180      0.000032
      3.04529      5.89932      2.78246         0.000089     -0.000261     -0.000110
     -0.88209      2.26405      6.19759        -0.000305      0.000423      0.000470
      3.31061      1.66274      6.46817        -0.000479      0.000334     -0.000234
     -0.89149      5.65694      6.18313        -0.000318      0.000144      0.000371
      3.31684     -1.72811      6.43613         0.000436      0.000636      0.000292
      7.27915     -1.89974      1.65339        -0.000041      0.000128     -0.000024
      7.30958      1.77138      1.65662        -0.000558      0.000654      0.000224
      5.02120     -0.03220      3.53812         0.000005     -0.000436      0.000049
      5.03724      3.90817      4.17719         0.000212     -0.000627     -0.000343
      2.42229     -0.00771      0.58316         0.000530     -0.001067      0.000051
      3.35258      3.93233      0.62418         0.002024     -0.000388      0.000044
      1.37321      3.93363      4.05560        -0.000066      0.000293     -0.000363
      1.23688     -0.00859      4.12621        -0.000072     -0.000036      0.000084
      5.22292      1.12492      7.40020         0.000051     -0.000626     -0.000960
      5.22059     -1.21265      7.39660        -0.001445      0.001010      0.000418
 -----------------------------------------------------------------------------------
    total drift:                               -0.000818      0.000582     -0.000707
```

### From the stresses to their changes

With a finite basis, VASP's normal stresses carry an offset, which its energies don't, and which falls as one over the volume. It can be read from any strain that changes the volume, provided that both its cells settled and stayed in the same state. Between the two signs, Simpson's rule gives the work per volume as (σ₊ + 4σ₀ + σ₋)·ε/3, and the excess of that over the rise in energy per volume, divided by the change in relative volume, is the offset.

| strain | work (MPa) | rise in energy (MPa) | change in relative volume | offset (GPa) |
| --- | --- | --- | --- | --- |
| 1 | 1.98 | 0.13 | 0.020 | 0.093 |
| 2 | 2.01 | 0.07 | 0.020 | 0.097 |
| 3 | 1.57 | -0.39 | 0.020 | 0.098 |

Their median, 0.097 GPa, times the unstrained volume over the cell's own, is taken off every normal stress from here on. The values span 0.006 GPa. That leaves the unstrained cell with a stress of 0.005 0.008 -0.003 0.000 0.003 0.000 GPa.

Strain 1. Less the offset, the relaxed stress is 0.312 0.119 0.228 0.000 -0.031 0.000 GPa, and the opposite strain's -0.319 -0.117 -0.252 0.000 0.041 0.000. Half their difference is 0.316 0.118 0.240 0.000 -0.036 0.000 GPa. From the first points, with the atoms clamped, it is 0.996 0.185 0.412 0.000 0.013 0.000 GPa. The atoms relaxed away from where the strain put them. Taking half the difference between the two signs, the root mean square and the largest shift of each element are, in mÅ: F 5.1 and 5.1; S 27.8 and 32.2; Cs 27.1 and 48.0; Re 5.7 and 5.7.

Strain 2. Less the offset, the relaxed stress is 0.118 0.402 0.117 0.000 0.008 0.000 GPa, and the opposite strain's -0.117 -0.415 -0.143 0.000 -0.001 0.000. Half their difference is 0.117 0.409 0.130 0.000 0.004 0.000 GPa. From the first points, with the atoms clamped, it is 0.185 0.845 0.229 0.000 0.010 0.000 GPa. The atoms relaxed away from where the strain put them. Taking half the difference between the two signs, the root mean square and the largest shift of each element are, in mÅ: F 1.8 and 1.8; S 11.8 and 13.0; Cs 13.9 and 23.5; Re 11.4 and 11.4.

Strain 3. Less the offset, the relaxed stress is 0.224 0.119 0.339 0.145 0.022 0.002 GPa, and the opposite strain's -0.254 -0.145 -0.395 -0.174 -0.022 -0.005. Half their difference is 0.239 0.132 0.367 0.159 0.022 0.004 GPa. From the first points, with the atoms clamped, it is 0.413 0.230 1.043 0.377 0.009 0.005 GPa. The atoms relaxed away from where the strain put them. Taking half the difference between the two signs, the root mean square and the largest shift of each element are, in mÅ: F 12.4 and 13.9; S 24.5 and 44.2; Cs 27.1 and 39.5; Re 12.1 and 16.9.

Strain 4. Less the offset, the relaxed stress is -0.056 0.001 0.010 -0.008 0.213 0.148 GPa, and the opposite strain's 0.043 -0.011 -0.056 -0.015 -0.200 -0.140. Half their difference is -0.050 0.006 0.033 0.004 0.207 0.144 GPa. From the first points, with the atoms clamped, it is 0.017 0.013 0.012 0.005 0.501 0.344 GPa. The atoms relaxed away from where the strain put them. Taking half the difference between the two signs, the root mean square and the largest shift of each element are, in mÅ: F 13.5 and 16.2; S 27.0 and 38.9; Cs 20.0 and 36.8; Re 11.4 and 11.7.

### Checks

The energies give a second estimate of each strain's stiffness, ε·Cε/|ε|², which owes nothing to the stresses. It can be much noisier, since the number of plane waves changes in steps with the cell, and so is only a check against gross errors. The sag is the work done on a cell, by the trapezoid rule, less its rise in energy, as a mean over the two signs. It is near zero if the response is linear, and large if the atoms or electrons fell into another state.

| strain | stiffness from the stresses (GPa) | from the energies (GPa) | mean sag (meV/atom) | largest shift of an atom (mÅ) | largest stress that the fit misses (GPa) |
| --- | --- | --- | --- | --- | --- |
| 1 | 31.6 | 32.4 | -0.008 | 49.3 | 0.002 |
| 2 | 40.9 | 40.9 | 0.000 | 26.0 | 0.001 |
| 3 | 18.6 | 18.7 | -0.002 | 45.3 | 0.001 |
| 4 | 11.7 | 11.7 | 0.001 | 41.1 | 0.001 |

To test the k-mesh, strain 1's relaxed cells were calculated again on a 5×5×5 mesh, without relaxing further. Less the offset, the stress came out, in GPa, as:

```
strain 1          0.3120 0.1188 0.2283 0.0000 -0.0312 0.0000
strain 1 reversed -0.3192 -0.1167 -0.2518 0.0000 0.0413 0.0000
```

Divided by the strain's smallest component, 1%, the change in half their difference moves a constant by at most 0.02 GPa.

To test the strain's size, strain 4 was repeated at half of it.

For ε₅ = 0.75%, ε₆ = 0.75%, the points were:

```
point 1
DAV:  11    -0.342005616063E+03    0.64142E-06   -0.66054E-06  5080   0.160E-02
   1 F= -.34200562E+03 E0= -.34200562E+03  d E =-.444928E-17
  in kB      -1.05027    -1.10287    -0.97148    -1.71966     0.00155    -2.54563
  largest force 212.1 meV/Å
point 2
DAV:   9    -0.342008146500E+03   -0.31559E-08   -0.54781E-06  4940   0.897E-03
   1 F= -.34200815E+03 E0= -.34200815E+03  d E =-.207903E-11
  in kB      -0.65633    -1.01495    -1.06786    -0.65620     0.04573    -1.02314
  largest force 25.6 meV/Å
point 3
DAV:  10    -0.342006315395E+03   -0.73786E-06   -0.37835E-06  4228   0.933E-03
   1 F= -.34200632E+03 E0= -.34200632E+03  d E =-.324646E-67
  in kB      -0.96642    -1.11309    -1.19660    -0.47023    -0.03704    -0.86374
  largest force 102.0 meV/Å
point 4
DAV:  10    -0.342008312156E+03   -0.51340E-06   -0.18786E-06  3432   0.736E-03
   1 F= -.34200831E+03 E0= -.34200831E+03  d E =-.782902E-66
  in kB      -0.77576    -1.01359    -0.90749    -0.74872     0.01113    -1.10816
  largest force 10.2 meV/Å
point 5
DAV:  14    -0.342008328557E+03   -0.16771E-08   -0.11618E-08  2496   0.106E-03
   1 F= -.34200833E+03 E0= -.34200833E+03  d E =-.363472E-65
  in kB      -0.79558    -1.06650    -1.11411    -0.76301     0.01378    -1.09479
  largest force 7.7 meV/Å
point 6
DAV:  14    -0.342008366254E+03    0.56752E-09   -0.79008E-09  2300   0.930E-04
   1 F= -.34200837E+03 E0= -.34200837E+03  d E =-.165440E-64
  in kB      -0.76029    -1.03612    -1.02962    -0.72483     0.00829    -1.08482
  largest force 2.1 meV/Å
point 7
DAV:  14    -0.342008366257E+03   -0.26375E-09   -0.10979E-10  2270   0.105E-04
   1 F= -.34200837E+03 E0= -.34200837E+03  d E =-.314085E-64
  in kB      -0.76048    -1.03622    -1.02976    -0.72479     0.00830    -1.08476
  largest force 2.1 meV/Å
```

For ε₅ = −0.75%, ε₆ = −0.75%, the points were:

```
point 1
DAV:  14    -0.342005780910E+03    0.38487E-06   -0.67670E-07  2912   0.486E-03
   1 F= -.34200578E+03 E0= -.34200578E+03  d E =-.126437E-16
  in kB      -0.82371    -0.91164    -0.79623     1.71585     0.05345     2.45888
  largest force 209.7 meV/Å
point 2
DAV:   9    -0.342008417986E+03    0.72785E-07   -0.17784E-06  3310   0.735E-03
   1 F= -.34200842E+03 E0= -.34200842E+03  d E =-.165594E-13
  in kB      -1.08837    -0.98828    -0.75802     0.69165     0.06811     1.01209
  largest force 20.0 meV/Å
point 3
DAV:   7    -0.342008356215E+03   -0.80581E-07   -0.48723E-06  4472   0.114E-02
   1 F= -.34200836E+03 E0= -.34200836E+03  d E =-.204445E-11
  in kB      -1.03281    -0.98201    -0.74394     0.71615     0.01203     1.01766
  largest force 31.7 meV/Å
point 4
DAV:   7    -0.342008521641E+03    0.14542E-06   -0.33438E-06  3976   0.976E-03
   1 F= -.34200852E+03 E0= -.34200852E+03  d E =-.317879E-68
  in kB      -1.15098    -1.03051    -0.82302     0.75761     0.06036     1.00748
  largest force 13.0 meV/Å
point 5
DAV:  14    -0.342008556768E+03    0.25648E-09   -0.67956E-09  2360   0.791E-04
   1 F= -.34200856E+03 E0= -.34200856E+03  d E =-.171508E-64
  in kB      -1.20113    -1.02199    -0.75991     0.77811     0.06542     1.00859
  largest force 11.1 meV/Å
point 6
DAV:  14    -0.342008587575E+03   -0.36307E-08   -0.61826E-09  2328   0.695E-04
   1 F= -.34200859E+03 E0= -.34200859E+03  d E =-.647613E-62
  in kB      -1.21896    -0.98631    -0.71371     0.72244     0.04740     1.00311
  largest force 4.4 meV/Å
point 7
DAV:  14    -0.342008598453E+03    0.75579E-08   -0.81401E-09  2384   0.785E-04
   1 F= -.34200860E+03 E0= -.34200860E+03  d E =-.386734E-61
  in kB      -1.27056    -0.98794    -0.73581     0.69381     0.04080     0.97742
  largest force 6.0 meV/Å
point 8
DAV:  14    -0.342008607742E+03    0.12878E-08   -0.49435E-09  2282   0.558E-04
   1 F= -.34200861E+03 E0= -.34200861E+03  d E =-.121055E-60
  in kB      -1.25806    -0.97427    -0.69245     0.71570     0.04799     0.97375
  largest force 1.1 meV/Å
point 9
DAV:  14    -0.342008607743E+03    0.20736E-09   -0.13297E-10  2234   0.931E-05
   1 F= -.34200861E+03 E0= -.34200861E+03  d E =-.143177E-60
  in kB      -1.25797    -0.97420    -0.69240     0.71569     0.04795     0.97364
  largest force 0.9 meV/Å
```

Less the offset, the relaxed stress is -0.021 0.006 0.006 -0.001 0.108 0.072 GPa, and the opposite strain's 0.029 0.000 -0.028 -0.005 -0.097 -0.072. Half their difference is -0.025 0.003 0.017 0.002 0.103 0.072 GPa. Doubled, that is -0.050 0.006 0.034 0.004 0.206 0.144 GPa, against the whole strain's -0.050 0.006 0.033 0.004 0.207 0.144. The difference has a part of 0.0003 GPa that is common to the three normal stresses, and at most 0.0009 GPa besides. The first is read as noise in the pressure, which any strain would have, and over a normal strain of 1% it is 0.03 GPa in a constant. The second holds noise as well as any curvature, and over the whole strain's smallest component, 1.5%, it is 0.06 GPa.

### The tensor

A least-squares fit of a tensor with the crystal's symmetry to all these stresses has 7 to spare. It leaves at most 0.20 GPa unexplained in a constant, and a standard deviation of 0.10 GPa. With the atoms relaxed it is, in GPa:

```
    31.6     11.8     24.0      0.0     -3.4      0.0
    11.8     40.9     13.1      0.0      0.4      0.0
    24.0     13.1     36.7      0.0      2.2      0.0
     0.0      0.0      0.0     10.6      0.0      0.3
    -3.4      0.4      2.2      0.0     13.8      0.0
     0.0      0.0      0.0      0.3      0.0      9.6
```

With the atoms clamped it is:

```
    99.6     18.5     41.2      0.0      1.2      0.0
    18.5     84.5     22.9      0.0      0.9      0.0
    41.2     22.9    104.3      0.0      0.9      0.0
     0.0      0.0      0.0     25.1      0.0      0.3
     1.2      0.9      0.9      0.0     33.4      0.0
     0.0      0.0      0.0      0.3      0.0     22.9
```

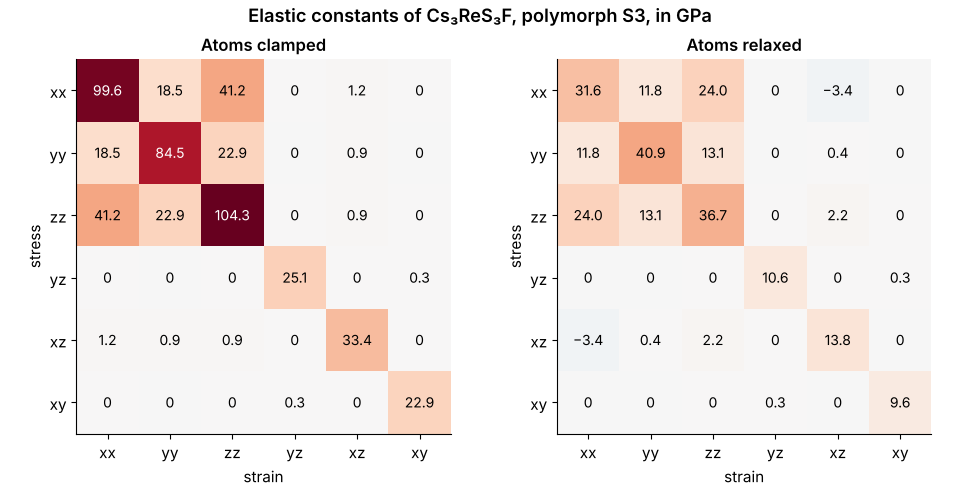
The elastic constants of polymorph S3 in GPa, with the atoms carried along by the strain (left) and after they relax (right). The atoms' own relaxation lowers the six diagonal constants by 52 to 68%.

The error bar of a constant is taken as the root of the summed squares of the fit's scatter, the change with the mesh and the change with the size of the strain, which is √(0.10² + 0.02² + 0.06²) = 0.12 GPa. A constant with an index of 1, 2 or 3 also has the noise in the pressure, which makes √(0.12² + 0.03²) = 0.12 GPa. It covers those alone, as far as the runs here test them. It leaves out the cutoff, the Fourier grids, the limit on forces, the stress left in the unstrained cell, the functional's error and the effect of temperature.

A crystal is mechanically stable if every strain costs energy, which needs all six eigenvalues to be positive in Kelvin's form, where each shear's row and column is multiplied by √2. They are 8.3, 19.1, 21.3, 28.6, 30.6 and 69.2 GPa. It is mechanically stable, since the tensor's least eigenvalue is 8.3 GPa, for a strain in the proportions ε₁ = 1, ε₃ = −0.88, ε₅ = 0.56. This tests uniform strains only. The atoms relax within each strained cell's own size and symmetry, so an unstable vibration need not show.

### A polycrystal's moduli

The compliance is the tensor's inverse. In 1/TPa it is:

```
   71.83    -6.12   -46.24     0.00    25.37     0.00
   -6.12    28.17    -5.97     0.00    -1.42     0.00
  -46.24    -5.97    60.83     0.00   -20.97     0.00
    0.00     0.00     0.00    94.32     0.00    -2.50
   25.37    -1.42   -20.97     0.00    82.22     0.00
    0.00     0.00     0.00    -2.50     0.00   104.21
```

Voigt's bound gives every grain the same strain. With A = C₁₁ + C₂₂ + C₃₃ = 109.1, B = C₁₂ + C₁₃ + C₂₃ = 48.8 and D = C₄₄ + C₅₅ + C₆₆ = 34.0 GPa, the bulk modulus is (A + 2B)/9 = 23.0 GPa and the shear modulus (A − B + 3D)/15 = 10.8 GPa. Reuss's bound gives every grain the same stress. The same sums of the compliance are A′ = 160.83, B′ = -58.33 and D′ = 280.75 per TPa, so the bulk modulus is 1/(A′ + 2B′) = 22.6 GPa and the shear modulus 15/(4A′ − 4B′ + 3D′) = 8.7 GPa.

Hill's means of the two bounds are K = 22.8 GPa and G = 9.8 GPa. Young's modulus is then 9KG/(3K + G) = 25.7 GPa, and Poisson's ratio (3K − 2G)/(6K + 2G) = 0.313. The universal index of anisotropy comes from the ratios of the bounds, as 5 × 10.819/8.727 + 22.975/22.643 − 6 = 1.21, where an isotropic solid has 0.

Pugh's ratio K/G is 2.33. The larger it is, the more easily the crystal shears for its resistance to compression.

### How it depends on direction

Written with four indices, C_ijkl is the entry of Voigt's matrix, and S_ijkl is that of the compliance above, halved for each of its two pairs of indices that is a shear. Along a unit vector n, Young's modulus is 1/(S_ijkl n_i n_j n_k n_l), and the linear compressibility, by which a pressure shortens that direction, is S_ijkk n_i n_j. The shear modulus and Poisson's ratio also depend on a second direction at right angles, so the table has their ranges. The squares of the three sound speeds are the eigenvalues of C_ijkl n_j n_l over the density. The directions are those of the conventional cell.

| direction | Young's modulus (GPa) | linear compressibility (1/TPa) | shear modulus (GPa) | Poisson's ratio | sound speeds (km/s) |
| --- | --- | --- | --- | --- | --- |
| [1 0 0] | 13.9 | 19.47 | 9.6 to 12.2 | 0.09 to 0.64 | 1.41, 1.65, 2.58 |
| [0 1 0] | 35.5 | 16.08 | 9.5 to 10.7 | 0.19 to 0.24 | 1.41, 1.49, 2.91 |
| [0 0 1] | 15.9 | 8.51 | 10.4 to 13.7 | 0.09 to 0.77 | 1.47, 1.72, 2.75 |
| [1 1 0] | 16.2 | 18.78 | 8.3 to 13.6 | 0.07 to 0.63 | 1.47, 1.69, 2.58 |
| [1 0 1] | 18.2 | 18.12 | 6.8 to 10.0 | 0.12 to 0.55 | 1.33, 1.44, 2.77 |
| [1 0 −1] | 27.1 | 16.54 | 4.8 to 9.6 | 0.15 to 0.40 | 1.05, 1.41, 2.94 |
| [0 1 1] | 22.7 | 12.24 | 9.3 to 12.2 | 0.08 to 0.64 | 1.55, 1.66, 2.74 |
| [1 1 1] | 19.9 | 17.71 | 6.5 to 12.4 | 0.09 to 0.55 | 1.32, 1.61, 2.72 |
| [1 1 −1] | 25.6 | 16.47 | 5.1 to 11.9 | 0.13 to 0.45 | 1.11, 1.58, 2.85 |

Over all directions, given as Cartesian unit vectors, Young's modulus runs from 13.2 GPa along (0.99, 0.00, 0.15) to 37.8 GPa along (0.78, 0.00, -0.63), and the linear compressibility runs from 8.42 per TPa along (-0.13, 0.00, 0.99) to 19.67 per TPa along (0.99, 0.00, 0.13). The shear modulus runs from 4.2 to 15.3 GPa, and Poisson's ratio from 0.06 to 0.78.

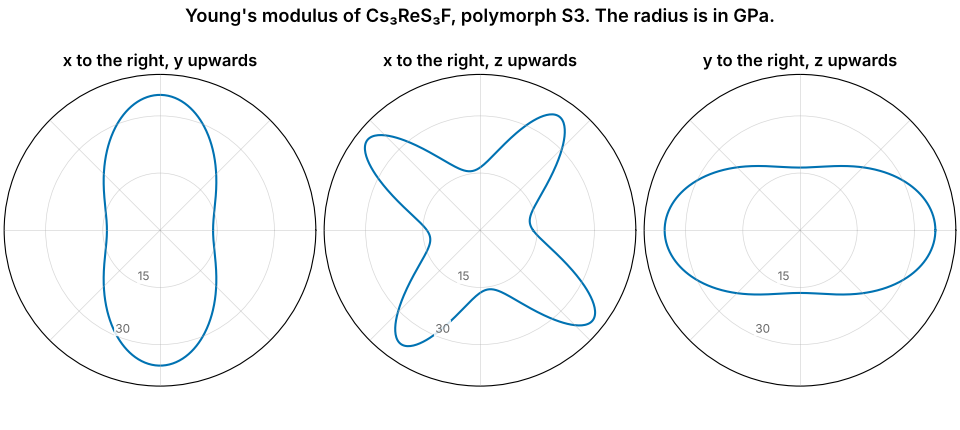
Young's modulus of polymorph S3 along each direction in the three Cartesian planes. An isotropic solid would give three equal circles. Over all directions, in these planes or not, it runs from 13.2 to 37.8 GPa.

### Sound and the Debye temperature

With the standard atomic masses, the cell's 1400.20 u in 481.44 Å³ make a density ρ of 4.829 g/cm³. In a polycrystal the longitudinal speed is √((K + 4G/3)/ρ) = 2.724 km/s and the transverse √(G/ρ) = 1.423 km/s. With these as v_l and v_t, Debye's mean speed is v = [(2/v_t³ + 1/v_l³)/3]^(−1/3) = 1.591 km/s. Averaging the single crystal's own 1/v³ over directions gives 1.576 km/s instead. With 16 atoms in the cell, Debye's wave number is k_D = (6π² N/V)^(1/3) = 1.2532 per Å, and the Debye temperature is ħ k_D v/k_B = 152 K. It governs the lattice's heat capacity at low temperatures, and ignores the optical branches.

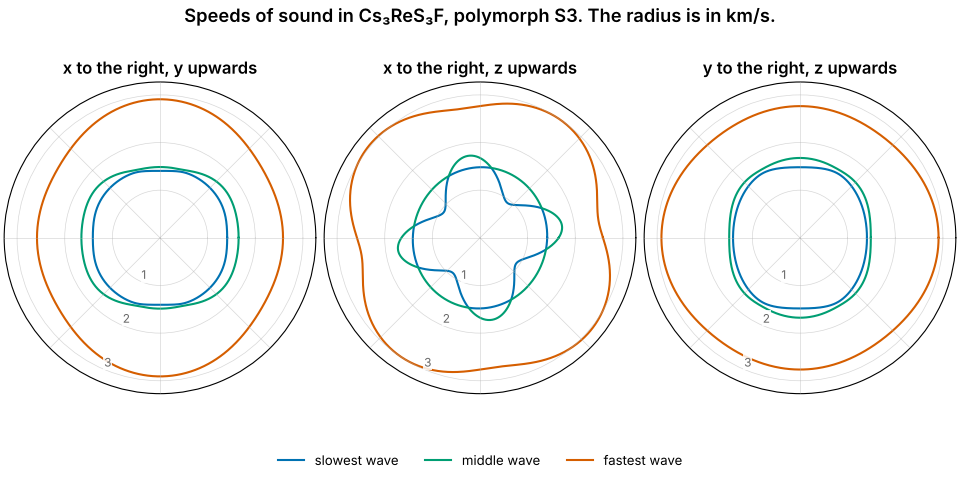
The phase speeds of the three sound waves of polymorph S3 along each direction in the three Cartesian planes. In these planes the slowest falls to 0.93 km/s, and the fastest reaches 3.03 km/s.

For error bars, the working above was repeated on 1,000 tensors. In each, every independent constant was shifted by a Gaussian draw with a standard deviation of 0.12 GPa. The noise in the pressure, 0.03 GPa, was drawn once for all the constants whose indices are both at most 3, and separately for each that has one such index. Half the range that holds the middle 68% of the results gives K = 22.8 ± 0.1 GPa, G = 9.8 ± 0.1 GPa, a Young's modulus of 25.7 ± 0.1 GPa, a Poisson's ratio of 0.313 ± 0.001, a longitudinal speed of 2.724 ± 0.003 km/s, a transverse speed of 1.423 ± 0.004 km/s and a Debye temperature of 152.3 ± 0.4 K. These leave out the uncertainty of Hill's mean itself, which the bounds put within ±0.2 GPa for K and ±1.0 GPa for G.

### Films

A film that is held to a substrate has an equal strain e in its plane and no stress on its faces. Its energy per volume is M e², where M is the plane's biaxial modulus, and its strain along the normal is proportional to e. The tensor gives these for the low-index planes:

| plane | biaxial modulus (GPa) | normal strain over e | energy at a misfit of 2% (meV/atom) |
| --- | --- | --- | --- |
| (1 0 0) | 29.5 | -1.20 | 2.2 |
| (0 1 0) | 50.5 | -0.61 | 3.8 |
| (0 0 1) | 28.3 | -1.03 | 2.1 |
| (1 1 0) | 43.1 | -0.82 | 3.2 |
| (1 0 1) | 37.8 | -0.77 | 2.8 |
| (1 0 −1) | 32.1 | -0.92 | 2.4 |
| (0 1 1) | 34.9 | -0.93 | 2.6 |
| (1 1 1) | 39.2 | -0.82 | 2.9 |
| (1 1 −1) | 36.4 | -0.90 | 2.7 |

### How far to trust it

These are the constants of a perfect crystal at 0 K without vibrations. Warming usually softens a crystal, and pores soften a polycrystal much more. No error bar here covers the functional's own error. The cell has no centre of inversion, so a strain may polarise it. These constants are at zero electric field, and the sound speeds leave out the stiffening that such a polarisation would bring.

## Compression and biaxial strain of Cs3ReS3F, polymorph S3

The elastic constants hold for small strains. These calculations go further, to see how the crystal stiffens under pressure, which of its bonds give way, and what it would cost to hold it to a substrate. They also follow its gap.

### The set-up

The settings and the unstrained structure are those of the elastic constants: VASP with plane waves up to 600 eV and r²SCAN+rVV10, in a cell of 16 atoms with a 4×3×4 k-mesh. There is no spin polarisation or spin–orbit coupling. Normal stresses first have the finite basis's offset taken off, which the strained cells put at 0.097 GPa, with tension positive, times the unstrained volume over the cell's own. The unstrained cell keeps a stress of 0.005 0.008 -0.003 0.000 0.003 0.000 GPa, with tension positive and in the order xx, yy, zz, yz, xz, xy. All pressures, stresses and energies here are counted from the unstrained cell's. A gap is the least over the k-mesh and the two k-points at which an earlier k-mesh had its band edges, so an edge that moved elsewhere, or to another k-point that was equivalent before the strain, would be missed. The k-points are in the calculated cell's reciprocal vectors. A relaxation starts from a guess in the open learned potential PET-OMat, as far as that stays near the start, and DFT takes it to forces under 10 meV/Å, or 20 after eight points. One that doesn't get there may end by repeating its best geometry. For each point the listings have VASP's last cycle, its energy in eV and its stress, and then the largest force. The stress is in kbar, in the order xx, yy, zz, xy, yz, zx, and is positive in compression, so a tenth of the mean of the first three is a pressure in GPa. The unstrained cell's last point was:

```
DAV:  14    -0.342010539128E+03   -0.43747E-08   -0.49378E-10  1494   0.191E-04
   1 F= -.34201054E+03 E0= -.34201054E+03  d E =-.500117E-63
  in kB      -1.01726    -1.05598    -0.94346     0.00000     0.00000    -0.03349
```

The levels, in eV, are:

```
on the mesh  k = 0.5000 0.0000 0.0000  highest filled 3.1804  lowest empty 4.8149
on the mesh  k = 0.0000 0.3333 0.0000  highest filled 2.9034  lowest empty 4.5398
at an edge   k = 0.5000 0.0000 -0.5000  highest filled 3.1804  lowest empty 4.8149
at an edge   k = 0.0000 0.5000 0.0000  highest filled 2.9217  lowest empty 4.4361
```

The gap is 4.4361 − 3.1804 = 1.2557 eV.

### Under pressure

At each pressure the cell and the atoms relax to the least enthalpy, E + PV. The cell keeps its atoms and whatever symmetry it has, so a transition that needs a larger or less symmetric one would not show. Space groups are those found within 0.01 Å.

At a target of -0.50 GPa the points were:

```
point 1
DAV:  12    -0.341992707462E+03   -0.46819E-06   -0.81330E-07  2064   0.867E-03
   1 F= -.34199271E+03 E0= -.34199271E+03  d E =-.590596E-44
  in kB      -5.48035    -5.54880    -5.64667    -0.00000     0.00000    -0.01133
  largest force 38.9 meV/Å
point 2
DAV:   8    -0.341992091343E+03    0.31358E-06   -0.73280E-07  2120   0.527E-03
   1 F= -.34199209E+03 E0= -.34199209E+03  d E =-.216151E-42
  in kB      -5.92800    -5.90554    -5.86697    -0.00000     0.00000    -0.07274
  largest force 8.7 meV/Å
```

The last point's cell, positions and forces are:

```
  volume of cell :      492.83
      direct lattice vectors                 reciprocal lattice vectors
     0.000000000  7.965790596 -0.000000000     0.063543693  0.125536817  0.014556136
    -1.801139500 -0.000000000  7.862735833    -0.000013197  0.000000000  0.127179172
     7.868414550 -3.982895298  0.000816463     0.127087385 -0.000000000  0.029112273

 POSITION                                       TOTAL-FORCE (eV/Angst)
 -----------------------------------------------------------------------------------
      3.13648      1.98926      2.83586         0.001583      0.000144     -0.001361
      3.13648      5.97653      2.83586         0.001583     -0.000144     -0.001361
     -0.82358      2.27593      6.20861        -0.000065     -0.001246     -0.001541
      3.40939      1.70052      6.55051        -0.000680     -0.003265      0.001913
     -0.82358      5.68986      6.20861        -0.000065      0.001246     -0.001541
      3.40939     -1.70052      6.55051        -0.000680      0.003265      0.001913
      7.38194     -1.82666      1.70490        -0.001177      0.000008      0.000692
      7.38194      1.82666      1.70490        -0.001177     -0.000008      0.000692
      5.08088     -0.00000      3.59030        -0.001481     -0.000000      0.004517
      5.12935      3.98290      4.26134         0.001752      0.000000     -0.001032
      2.42061     -0.00000      0.59929        -0.002678     -0.000000      0.000701
      3.38876      3.98290      0.65525        -0.005090     -0.000000     -0.001105
      1.44062      3.98290      4.07563        -0.002276     -0.000000      0.002148
      1.30220     -0.00000      4.18406        -0.001029      0.000000     -0.000615
      5.32626      1.16949      7.48443         0.005740      0.006154     -0.002010
      5.32626     -1.16949      7.48443         0.005740     -0.006154     -0.002010
 -----------------------------------------------------------------------------------
    total drift:                                0.004906      0.000226     -0.008841
```

The levels, in eV, are:

```
on the mesh  k = 0.5000 0.0000 0.0000  highest filled 3.0197  lowest empty 4.6758
on the mesh  k = 0.0000 0.3333 0.0000  highest filled 2.7629  lowest empty 4.3970
at an edge   k = 0.5000 0.0000 -0.5000  highest filled 3.0198  lowest empty 4.6760
at an edge   k = 0.0000 0.5000 0.0000  highest filled 2.7798  lowest empty 4.2949
```

The gap is 4.2949 − 3.0198 = 1.2751 eV.

At a target of 0.50 GPa the points were:

```
point 1
DAV:  11    -0.341990374714E+03   -0.65627E-07   -0.25264E-06  2568   0.866E-03
   1 F= -.34199037E+03 E0= -.34199037E+03  d E =-.275114E-81
  in kB       3.86110     3.23106     3.87405     0.00000    -0.00000    -0.32534
  largest force 90.5 meV/Å
point 2
DAV:  12    -0.341992091440E+03   -0.49360E-06   -0.31487E-06  2784   0.736E-03
   1 F= -.34199209E+03 E0= -.34199209E+03  d E =-.362995E-18
  in kB       3.80610     4.33697     4.48935     0.00000    -0.00000     0.14944
  largest force 91.4 meV/Å
point 3
DAV:  11    -0.341994731544E+03   -0.63430E-06   -0.43877E-07  1904   0.531E-03
   1 F= -.34199473E+03 E0= -.34199473E+03  d E =-.107180E-18
  in kB       3.93804     3.65695     4.07706     0.00000    -0.00000    -0.13149
  largest force 26.8 meV/Å
point 4
DAV:   8    -0.341996165108E+03    0.60675E-06   -0.40924E-06  2960   0.900E-03
   1 F= -.34199617E+03 E0= -.34199617E+03  d E =-.308342E-17
  in kB       3.97099     3.89484     4.15796     0.00000    -0.00000    -0.06355
  largest force 6.7 meV/Å
```

The last point's cell, positions and forces are:

```
  volume of cell :      471.72
      direct lattice vectors                 reciprocal lattice vectors
     0.000000000  7.837260159 -0.000000000     0.064558975  0.127595611  0.014753536
    -1.776024468 -0.000000000  7.771582479     0.000036994  0.000000000  0.128682376
     7.745365367 -3.918630079 -0.002226638     0.129117950  0.000000000  0.029507071

 POSITION                                       TOTAL-FORCE (eV/Angst)
 -----------------------------------------------------------------------------------
      3.09717      1.95859      2.79448         0.000588      0.000415      0.000693
      3.09717      5.87867      2.79448         0.000588     -0.000415      0.000693
     -0.79512      2.22256      6.13791         0.002348      0.000304      0.000436
      3.32670      1.69246      6.45069        -0.002279     -0.000876      0.000310
     -0.79512      5.61470      6.13791         0.002348     -0.000304      0.000436
      3.32670     -1.69246      6.45069        -0.002279      0.000876      0.000310
      7.25324     -1.83798      1.71000        -0.002026     -0.000383      0.001476
      7.25324      1.83798      1.71000        -0.002026      0.000383      0.001476
      5.00980     -0.00000      3.56780         0.000435     -0.000000      0.001114
      5.07488      3.91863      4.15521         0.001081      0.000000     -0.006626
      2.41925     -0.00000      0.59833        -0.001497     -0.000000      0.000519
      3.31881      3.91863      0.64006         0.005951      0.000000     -0.001287
      1.42561      3.91863      4.04784         0.001817      0.000000      0.000330
      1.25374     -0.00000      4.12799         0.000571      0.000000     -0.002234
      5.23074      1.16852      7.40387        -0.002811     -0.003997      0.001177
      5.23074     -1.16852      7.40387        -0.002811      0.003997      0.001177
 -----------------------------------------------------------------------------------
    total drift:                               -0.003988      0.000255      0.002746
```

The levels, in eV, are:

```
on the mesh  k = 0.5000 0.0000 0.0000  highest filled 3.3288  lowest empty 4.9408
on the mesh  k = 0.0000 0.3333 0.0000  highest filled 3.0315  lowest empty 4.6679
at an edge   k = 0.5000 0.0000 -0.5000  highest filled 3.3289  lowest empty 4.9408
at an edge   k = 0.0000 0.5000 0.0000  highest filled 3.0513  lowest empty 4.5631
```

The gap is 4.5631 − 3.3289 = 1.2342 eV.

At a target of 1.00 GPa the points were:

```
point 1
DAV:  11    -0.341951117817E+03    0.50222E-08   -0.33689E-06  2680   0.120E-02
   1 F= -.34195112E+03 E0= -.34195112E+03  d E =-.956493E-20
  in kB       8.73277     8.15877     8.63854     0.00000    -0.00000    -0.30117
  largest force 102.6 meV/Å
point 2
DAV:  10    -0.341953572414E+03    0.34210E-07   -0.15965E-06  2296   0.890E-03
   1 F= -.34195357E+03 E0= -.34195357E+03  d E =-.218192E-16
  in kB       8.96409     9.31519     9.39402    -0.00000     0.00000     0.24511
  largest force 85.0 meV/Å
point 3
DAV:  10    -0.341958688919E+03    0.23227E-06   -0.31460E-06  2624   0.775E-03
   1 F= -.34195869E+03 E0= -.34195869E+03  d E =-.385178E-13
  in kB       8.67695     8.73675     9.10020    -0.00000     0.00000    -0.00601
  largest force 14.8 meV/Å
point 4
DAV:   8    -0.341957187112E+03   -0.34563E-06   -0.51897E-07  1896   0.632E-03
   1 F= -.34195719E+03 E0= -.34195719E+03  d E =-.241298E-12
  in kB       8.89610     8.83051     9.06949     0.00000     0.00000    -0.04973
  largest force 8.3 meV/Å
point 5
DAV:   8    -0.341956019415E+03   -0.75687E-06   -0.72326E-07  2022   0.583E-03
   1 F= -.34195602E+03 E0= -.34195602E+03  d E =-.126917E-11
  in kB       8.97987     8.90740     9.14111     0.00000    -0.00000    -0.08647
  largest force 8.0 meV/Å
point 6
DAV:   9    -0.341955934938E+03    0.32866E-07   -0.53675E-07  1904   0.455E-03
   1 F= -.34195593E+03 E0= -.34195593E+03  d E =-.111692E-10
  in kB       8.95703     8.96002     9.00986    -0.00000    -0.00000    -0.09373
  largest force 4.1 meV/Å
point 7
DAV:   9    -0.341955799120E+03   -0.55810E-07   -0.46627E-07  1904   0.516E-03
   1 F= -.34195580E+03 E0= -.34195580E+03  d E =-.571236E-22
  in kB       8.89335     8.88001     8.94694    -0.00000    -0.00000    -0.06356
  largest force 4.3 meV/Å
```

The last point's cell, positions and forces are:

```
  volume of cell :      462.86
      direct lattice vectors                 reciprocal lattice vectors
    -0.000000025  7.786103933 -0.000000006     0.065429852  0.128433940  0.014882095
    -1.769401326 -0.000000000  7.779258589     0.000305977  0.000000000  0.128616549
     7.645909076 -3.893051942 -0.018189513     0.130859704  0.000000000  0.029764190

 POSITION                                       TOTAL-FORCE (eV/Angst)
 -----------------------------------------------------------------------------------
      3.05595      1.94739      2.79412        -0.000376      0.000268     -0.000521
      3.05595      5.83871      2.79412        -0.000376     -0.000268     -0.000521
     -0.76972      2.20678      6.17129        -0.000459      0.000611     -0.000493
      3.25535      1.68394      6.40771         0.001056     -0.001307      0.002179
     -0.76972      5.57933      6.17129        -0.000459     -0.000611     -0.000493
      3.25535     -1.68394      6.40771         0.001056      0.001307      0.002179
      7.10907     -1.85939      1.69333        -0.000473      0.001616     -0.003925
      7.10907      1.85939      1.69333        -0.000473     -0.001616     -0.003925
      4.94748      0.00000      3.58876        -0.000008      0.000000      0.001069
      5.00224      3.89305      4.16320         0.001363      0.000000     -0.002422
      2.41994      0.00000      0.60586         0.000466      0.000000      0.000403
      3.35773      3.89305      0.64633        -0.001276     -0.000000      0.001820
      1.37178      3.89305      4.01332         0.000955      0.000000      0.001131
      1.20671      0.00000      4.10743        -0.000264     -0.000000     -0.000367
      5.13996      1.16777      7.39737        -0.000366      0.001932      0.001942
      5.13996     -1.16777      7.39737        -0.000366     -0.001932      0.001942
 -----------------------------------------------------------------------------------
    total drift:                                0.000445      0.000373      0.002225
```

The levels, in eV, are:

```
on the mesh  k = 0.5000 0.0000 0.0000  highest filled 3.4782  lowest empty 5.0659
on the mesh  k = 0.0000 0.3333 0.0000  highest filled 3.1510  lowest empty 4.7844
at an edge   k = 0.5000 0.0000 -0.5000  highest filled 3.4782  lowest empty 5.0659
at an edge   k = 0.0000 0.5000 0.0000  highest filled 3.1713  lowest empty 4.6808
```

The gap is 4.6808 − 3.4782 = 1.2026 eV.

At a target of 2.00 GPa the points were:

```
point 1
DAV:  11    -0.341815152658E+03   -0.16128E-06   -0.60217E-06  3104   0.104E-02
   1 F= -.34181515E+03 E0= -.34181515E+03  d E =-.574781E-47
  in kB      18.51804    18.34606    18.46760     0.00000    -0.00000    -0.26835
  largest force 109.8 meV/Å
point 2
DAV:  12    -0.341817011294E+03   -0.35291E-06   -0.10979E-06  1904   0.629E-03
   1 F= -.34181701E+03 E0= -.34181701E+03  d E =-.128098E-35
  in kB      18.87347    19.68604    18.90559    -0.00000     0.00000     0.45614
  largest force 171.9 meV/Å
point 3
DAV:  10    -0.341822502983E+03   -0.74883E-06   -0.33828E-06  3080   0.835E-03
   1 F= -.34182250E+03 E0= -.34182250E+03  d E =-.795970E-31
  in kB      18.62884    18.76539    19.13987    -0.00000    -0.00000    -0.24917
  largest force 34.1 meV/Å
point 4
DAV:   9    -0.341825678119E+03   -0.41593E-07   -0.21596E-06  2224   0.868E-03
   1 F= -.34182568E+03 E0= -.34182568E+03  d E =-.338441E-25
  in kB      18.77135    18.76104    19.21861     0.00000     0.00000    -0.04079
  largest force 32.6 meV/Å
point 5
DAV:   9    -0.341826646789E+03    0.39159E-07   -0.57331E-07  1904   0.481E-03
   1 F= -.34182665E+03 E0= -.34182665E+03  d E =-.552305E-22
  in kB      18.67294    18.68467    19.21936    -0.00000     0.00000    -0.03911
  largest force 30.9 meV/Å
point 6
DAV:  11    -0.341820785985E+03   -0.37749E-06   -0.12751E-06  2040   0.579E-03
   1 F= -.34182079E+03 E0= -.34182079E+03  d E =-.398241E-11
  in kB      18.80615    18.55789    18.53754     0.00000    -0.00000    -0.05668
  largest force 42.1 meV/Å
point 7
DAV:  10    -0.341818493115E+03    0.56321E-07   -0.54028E-07  1904   0.669E-03
   1 F= -.34181849E+03 E0= -.34181849E+03  d E =-.523111E-22
  in kB      18.84944    18.70765    18.99655     0.00000    -0.00000    -0.07938
  largest force 13.4 meV/Å
point 8
DAV:   9    -0.341814368835E+03    0.22774E-06   -0.63024E-07  1904   0.637E-03
   1 F= -.34181437E+03 E0= -.34181437E+03  d E =-.987111E-19
  in kB      18.87163    18.85649    18.91498     0.00000    -0.00000    -0.06329
  largest force 5.2 meV/Å
```

The last point's cell, positions and forces are:

```
  volume of cell :      447.56
      direct lattice vectors                 reciprocal lattice vectors
    -0.000000025  7.695950757 -0.000000006     0.066920614  0.129938462  0.015103073
    -1.756655114  0.000000000  7.783610629     0.000732987  0.000000000  0.128640505
     7.481159659 -3.847975354 -0.042627266     0.133841230  0.000000000  0.030206146

 POSITION                                       TOTAL-FORCE (eV/Angst)
 -----------------------------------------------------------------------------------
      2.98529      1.92651      2.79278        -0.000031     -0.000484      0.000330
      2.98529      5.76944      2.79278        -0.000031      0.000484      0.000330
     -0.72857      2.17635      6.21017        -0.003116      0.001083      0.001441
      3.13768      1.67271      6.34169         0.003168     -0.001924      0.003574
     -0.72857      5.51960      6.21017        -0.003116     -0.001083      0.001441
      3.13768     -1.67271      6.34169         0.003168      0.001924      0.003574
      6.88199     -1.88784      1.66329         0.001357      0.001586     -0.003804
      6.88199      1.88784      1.66329         0.001357     -0.001586     -0.003804
      4.84932      0.00000      3.61500        -0.001836     -0.000000     -0.000404
      4.88113      3.84798      4.17189         0.001934      0.000000     -0.001266
      2.42619      0.00000      0.61603        -0.002771     -0.000000      0.001855
      3.38900      3.84798      0.66189        -0.001470     -0.000000     -0.000573
      1.28571      3.84798      3.96132         0.000992      0.000000      0.000636
      1.13713      0.00000      4.07104        -0.000467     -0.000000     -0.000280
      4.99435      1.16654      7.37809         0.000430      0.002292     -0.001524
      4.99435     -1.16654      7.37809         0.000430     -0.002292     -0.001524
 -----------------------------------------------------------------------------------
    total drift:                                0.002462     -0.000034     -0.000253
```

The levels, in eV, are:

```
on the mesh  k = 0.5000 0.3333 0.2500  highest filled 3.7547  lowest empty 5.1843
on the mesh  k = 0.0000 0.3333 0.0000  highest filled 3.3739  lowest empty 5.0074
at an edge   k = 0.5000 0.0000 -0.5000  highest filled 3.7520  lowest empty 5.2961
at an edge   k = 0.0000 0.5000 0.0000  highest filled 3.3963  lowest empty 4.9063
```

The gap is 4.9063 − 3.7547 = 1.1516 eV.

At a target of 3.00 GPa the points were:

```
point 1
DAV:  12    -0.341624031534E+03   -0.20438E-06   -0.39886E-07  1904   0.670E-03
   1 F= -.34162403E+03 E0= -.34162403E+03  d E =-.510553E-47
  in kB      28.36665    28.18938    28.57142     0.00000     0.00000    -0.19009
  largest force 117.1 meV/Å
point 2
DAV:  10    -0.341639250150E+03    0.12295E-06   -0.14180E-06  2158   0.681E-03
   1 F= -.34163925E+03 E0= -.34163925E+03  d E =-.358991E-44
  in kB      28.54052    28.82351    29.10791     0.00000     0.00000    -0.27435
  largest force 62.6 meV/Å
point 3
DAV:   9    -0.341642117080E+03   -0.20384E-06   -0.15632E-06  2190   0.669E-03
   1 F= -.34164212E+03 E0= -.34164212E+03  d E =-.131460E-36
  in kB      28.49934    28.52897    29.27622     0.00000     0.00000    -0.14542
  largest force 57.7 meV/Å
point 4
DAV:  10    -0.341636584039E+03    0.76963E-06   -0.62369E-06  3088   0.111E-02
   1 F= -.34163658E+03 E0= -.34163658E+03  d E =-.744083E-21
  in kB      28.58075    28.18229    28.94527     0.00000     0.00000    -0.00053
  largest force 30.9 meV/Å
point 5
DAV:  11    -0.341623823354E+03   -0.35546E-06   -0.92538E-07  1904   0.572E-03
   1 F= -.34162382E+03 E0= -.34162382E+03  d E =-.242374E-20
  in kB      28.59403    28.23190    28.35331     0.00000     0.00000     0.06442
  largest force 47.4 meV/Å
point 6
DAV:   9    -0.341627214507E+03   -0.67201E-07   -0.22929E-06  2256   0.804E-03
   1 F= -.34162721E+03 E0= -.34162721E+03  d E =-.463150E-84
  in kB      28.88333    28.69352    29.64031     0.00000     0.00000     0.02447
  largest force 30.7 meV/Å
point 7
DAV:   8    -0.341625482820E+03   -0.66210E-06   -0.44940E-07  1904   0.578E-03
   1 F= -.34162548E+03 E0= -.34162548E+03  d E =-.962131E-83
  in kB      28.76420    28.79669    29.14791    -0.00000    -0.00000    -0.05507
  largest force 7.2 meV/Å
```

The last point's cell, positions and forces are:

```
  volume of cell :      435.36
      direct lattice vectors                 reciprocal lattice vectors
    -0.000000000  7.618589885  0.000000000     0.067835519  0.131257886  0.015240793
    -1.741833867  0.000000000  7.752759703     0.000878161  0.000000000  0.129183626
     7.382044271 -3.809294943 -0.050181456     0.135671038  0.000000000  0.030481586

 POSITION                                       TOTAL-FORCE (eV/Angst)
 -----------------------------------------------------------------------------------
      2.94573      1.90684      2.78069         0.001042     -0.000718      0.001375
      2.94573      5.71175      2.78069         0.001042      0.000718      0.001375
     -0.70334      2.14729      6.19401         0.001981      0.000546     -0.001707
      3.07146      1.66688      6.28982        -0.004931     -0.000556      0.002146
     -0.70334      5.47130      6.19401         0.001981     -0.000546     -0.001707
      3.07146     -1.66688      6.28982        -0.004931      0.000556      0.002146
      6.76742     -1.89796      1.65276         0.002051     -0.001324      0.003533
      6.76742      1.89796      1.65276         0.002051      0.001324      0.003533
      4.79569     -0.00000      3.60988        -0.001041     -0.000000      0.005708
      4.81635      3.80929      4.14928         0.004190     -0.000000     -0.002091
      2.41866     -0.00000      0.62071         0.002792     -0.000000      0.000114
      3.36233      3.80929      0.66471        -0.000904      0.000000     -0.003142
      1.24932      3.80929      3.93031        -0.001890      0.000000      0.001064
      1.10668     -0.00000      4.04357        -0.001780      0.000000     -0.001608
      4.91536      1.16536      7.34274        -0.000827     -0.004804     -0.005370
      4.91536     -1.16536      7.34274        -0.000827      0.004804     -0.005370
 -----------------------------------------------------------------------------------
    total drift:                               -0.003372      0.000093      0.001559
```

The levels, in eV, are:

```
on the mesh  k = 0.5000 0.3333 0.2500  highest filled 3.9923  lowest empty 5.3818
on the mesh  k = 0.0000 0.3333 0.0000  highest filled 3.5681  lowest empty 5.2060
at an edge   k = 0.5000 0.0000 -0.5000  highest filled 3.9849  lowest empty 5.4927
at an edge   k = 0.0000 0.5000 0.0000  highest filled 3.5929  lowest empty 5.1056
```

The gap is 5.1056 − 3.9923 = 1.1133 eV.

Together, the points are:

| pressure (GPa) | volume (Å³/atom) | energy (meV/atom) | a, b, c (Å) | space group | gap (eV) | Cs–F (Å) | Cs–S (Å) | Re–S (Å) |
| --- | --- | --- | --- | --- | --- | --- | --- | --- |
| -0.492 | 30.802 | 1.15 | 15.7368, 7.9658, 8.0664 | Cm | 1.275 | 3.0005 | 3.6635 | 2.2010 |
| 0.000 | 30.090 | 0.00 | 15.6094, 7.8969, 8.0135 | Cm | 1.256 | 2.9780 | 3.6318 | 2.1989 |
| 0.503 | 29.483 | 0.90 | 15.4907, 7.8373, 7.9719 | Cm | 1.234 | 2.9586 | 3.6041 | 2.1968 |
| 0.995 | 28.929 | 3.42 | 15.2919, 7.7861, 7.9779 | Cm | 1.203 | 2.9418 | 3.5811 | 2.1950 |
| 1.996 | 27.973 | 12.26 | 14.9626, 7.6960, 7.9794 | Cm | 1.152 | 2.9119 | 3.5428 | 2.1914 |
| 3.001 | 27.210 | 24.07 | 14.7644, 7.6186, 7.9460 | Cm | 1.113 | 2.8863 | 3.5092 | 2.1876 |

By 3.00 GPa the crystal's lengths have changed by -3.30% on average, and its mean bond lengths by -3.08% for Cs–F, -3.37% for Cs–S and -0.51% for Re–S. The columns of bonds follow the same pairs of atoms at every pressure, those that at rest are within 1.2 times an atom's nearest distance and under 1 Å longer than the sum of the covalent radii, or else under 1.1 times that sum, counting only a cation's distances to anions.

The Birch–Murnaghan equation of third order is P = (3K/2)(x⁷ − x⁵)[1 + (3/4)(K′ − 4)(x² − 1)], with x = (V₀/V)^(1/3). With V₀ held at 30.090 Å³/atom, a fit to 6 points gives K = 22.5 ± 0.3 GPa and K′ = 5.53 ± 0.33, where the error bars are the standard errors of the fit. It returns the pressures -0.494 0.000 0.486 0.989 2.012 2.995 GPa, and misses none by more than 0.017. The same equation fitted to the energies, with V₀ free, gives V₀ = 30.086 Å³/atom, K = 22.7 GPa and K′ = 5.29. A single crystal under pressure has the same stress everywhere, so K should equal Reuss's bound from the elastic tensor, which is 22.6 GPa.

The parabola through the three points nearest to zero pressure gives the gap a slope of -41.1 ± 9.5 meV/GPa. Against the logarithm of the volume the slope, which is the gap's deformation potential, is +0.95 ± 0.16 eV. The error bar is the largest change as further points join the fit.

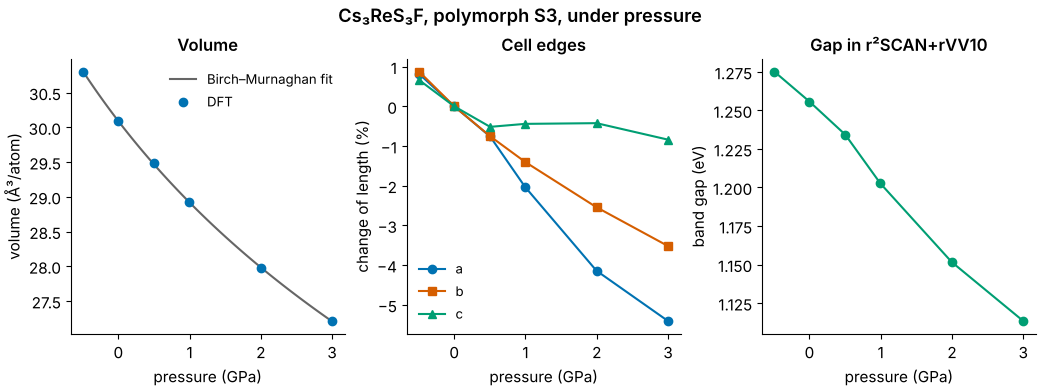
The volume of polymorph S3 against pressure (left), and the change in its cell's edges (middle) and its gap in DFT (right). That is the conventional Cm cell of these runs, whose a, b and c at rest are 15.61, 7.90 and 8.01 Å. At 3.00 GPa the volume is 9.6% smaller than at rest.

### As a strained film

The (0 0 1) planes are the lattice's most widely spaced, with the normal (0.00, 0.00, 1.00), and are the one orientation tried for a film. That plane is stretched or squeezed equally in all directions, as a substrate would hold it, with a positive misfit for a stretch, while the atoms, the thickness and the tilt of the cell's third axis relax. The cell is bulk crystal, with no surface or interface.

At a misfit of -3.0% the points were:

```
point 1
DAV:  12    -0.341921351282E+03    0.77439E-06   -0.12477E-06  2056   0.639E-03
   1 F= -.34192135E+03 E0= -.34192135E+03  d E =-.117071E-66
  in kB       5.76583    10.79490    -1.61582     0.00000    -0.00000     0.05916
  largest force 114.5 meV/Å
point 2
DAV:  10    -0.341930998233E+03   -0.75405E-06   -0.21340E-06  2336   0.646E-03
   1 F= -.34193100E+03 E0= -.34193100E+03  d E =-.420623E-54
  in kB       5.11899    11.94482    -1.07376     0.00000    -0.00000    -0.12774
  largest force 19.3 meV/Å
point 3
DAV:   9    -0.341931828721E+03    0.21174E-06   -0.34730E-06  2768   0.804E-03
   1 F= -.34193183E+03 E0= -.34193183E+03  d E =-.123806E-43
  in kB       4.88844    11.69564    -0.95630     0.00000    -0.00000    -0.05002
  largest force 6.2 meV/Å
```

The last point's cell, positions and forces are:

```
  volume of cell :      466.75
      direct lattice vectors                 reciprocal lattice vectors
    -0.000000000  7.659949600 -0.000000000     0.066136012  0.130549162  0.014627051
    -1.782579266 -0.000000000  8.059907720     0.000772640  0.000000000  0.124241781
     7.570590275 -3.829974800 -0.047080281     0.132272023  0.000000000  0.029254102

 POSITION                                       TOTAL-FORCE (eV/Angst)
 -----------------------------------------------------------------------------------
      3.01685      1.91759      2.91903         0.000830      0.001336      0.000282
      3.01685      5.74236      2.91903         0.000830     -0.001336      0.000282
     -0.75255      2.15527      6.44904        -0.001765      0.001230     -0.001660
      3.18767      1.67023      6.57457         0.000652      0.000539      0.001343
     -0.75255      5.50468      6.44904        -0.001765     -0.001230     -0.001660
      3.18767     -1.67023      6.57457         0.000652     -0.000539      0.001343
      6.95790     -1.83337      1.64392         0.004929      0.000553     -0.003689
      6.95790      1.83337      1.64392         0.004929     -0.000553     -0.003689
      4.91615     -0.00000      3.76110        -0.001517     -0.000000      0.001785
      4.91479      3.82997      4.35356        -0.000194      0.000000     -0.000612
      2.44840      0.00000      0.65821        -0.005696     -0.000000     -0.000083
      3.45655      3.82997      0.71241         0.000038     -0.000000      0.002595
      1.27212      3.82997      4.09075         0.000021     -0.000000      0.000351
      1.16386     -0.00000      4.21097        -0.003013     -0.000000      0.001033
      5.05206      1.16658      7.61037         0.000535      0.001230      0.001189
      5.05206     -1.16658      7.61037         0.000535     -0.001230      0.001189
 -----------------------------------------------------------------------------------
    total drift:                               -0.000394     -0.000043     -0.001068
```

The levels, in eV, are:

```
on the mesh  k = 0.5000 0.3333 0.2500  highest filled 3.4561  lowest empty 4.9420
on the mesh  k = 0.0000 0.3333 0.0000  highest filled 3.0996  lowest empty 4.7428
at an edge   k = 0.5000 0.0000 -0.5000  highest filled 3.4550  lowest empty 5.0763
at an edge   k = 0.0000 0.5000 0.0000  highest filled 3.1180  lowest empty 4.6492
```

The gap is 4.6492 − 3.4561 = 1.1931 eV.

At a misfit of -1.5% the points were:

```
point 1
DAV:  12    -0.341986784558E+03   -0.17702E-06   -0.74746E-07  2028   0.777E-03
   1 F= -.34198678E+03 E0= -.34198678E+03  d E =-.101845E-52
  in kB       1.91719     4.21939    -1.70690    -0.00000    -0.00000     0.34754
  largest force 77.9 meV/Å
point 2
DAV:  11    -0.341990822079E+03    0.11558E-06   -0.80194E-07  1902   0.591E-03
   1 F= -.34199082E+03 E0= -.34199082E+03  d E =-.122014E-53
  in kB       2.29052     5.25892    -1.05771    -0.00000    -0.00000    -0.04931
  largest force 14.2 meV/Å
point 3
DAV:   8    -0.341991728742E+03    0.41037E-06   -0.26507E-06  2840   0.716E-03
   1 F= -.34199173E+03 E0= -.34199173E+03  d E =-.322554E-50
  in kB       2.10917     5.17250    -0.71100    -0.00000    -0.00000    -0.03168
  largest force 14.9 meV/Å
point 4
DAV:   9    -0.341992073575E+03   -0.64550E-06   -0.46356E-06  2960   0.827E-03
   1 F= -.34199207E+03 E0= -.34199207E+03  d E =-.566687E-48
  in kB       1.73191     5.05318    -0.85155    -0.00000    -0.00000    -0.05880
  largest force 5.5 meV/Å
```

The last point's cell, positions and forces are:

```
  volume of cell :      474.28
      direct lattice vectors                 reciprocal lattice vectors
    -0.000000025  7.778402500 -0.000000006     0.065083482  0.128561103  0.014628368
    -1.783895961 -0.000000000  7.936781240     0.000377105  0.000000000  0.126080421
     7.687608917 -3.889201225 -0.022993554     0.130166965  0.000000000  0.029256737

 POSITION                                       TOTAL-FORCE (eV/Angst)
 -----------------------------------------------------------------------------------
      3.06858      1.94519      2.86587         0.001177      0.000269      0.001472
      3.06858      5.83321      2.86587         0.001177     -0.000269      0.001472
     -0.77761      2.20151      6.31132        -0.000968      0.000251     -0.001658
      3.27962      1.68303      6.53434        -0.001360     -0.001145      0.000737
     -0.77761      5.57690      6.31132        -0.000968     -0.000251     -0.001658
      3.27962     -1.68303      6.53434        -0.001360      0.001145      0.000737
      7.13666     -1.83750      1.67694         0.000376      0.001258     -0.000354
      7.13666      1.83750      1.67694         0.000376     -0.001258     -0.000354
      4.98040      0.00000      3.67159         0.001316      0.000000     -0.000107
      5.00884      3.88920      4.27929         0.000708      0.000000     -0.002684
      2.42919      0.00000      0.63067         0.001017      0.000000      0.000978
      3.40323      3.88920      0.67783         0.005409      0.000000      0.001098
      1.35236      3.88920      4.07261        -0.001557     -0.000000     -0.000795
      1.21890      0.00000      4.18673        -0.000398     -0.000000     -0.003104
      5.16616      1.16795      7.52720        -0.002472     -0.002516      0.002109
      5.16616     -1.16795      7.52720        -0.002472      0.002516      0.002109
 -----------------------------------------------------------------------------------
    total drift:                               -0.000020      0.000232     -0.002493
```

The levels, in eV, are:

```
on the mesh  k = 0.5000 0.0000 0.0000  highest filled 3.3141  lowest empty 4.9369
on the mesh  k = 0.0000 0.3333 0.0000  highest filled 2.9955  lowest empty 4.6322
at an edge   k = 0.5000 0.0000 -0.5000  highest filled 3.3140  lowest empty 4.9368
at an edge   k = 0.0000 0.5000 0.0000  highest filled 3.0136  lowest empty 4.5333
```

The gap is 4.5333 − 3.3141 = 1.2192 eV.

At a misfit of +1.5% the points were:

```
point 1
DAV:  11    -0.341950604515E+03   -0.14775E-06   -0.31311E-06  2800   0.851E-03
   1 F= -.34195060E+03 E0= -.34195060E+03  d E =-.121497E-11
  in kB      -2.34282    -6.61804    -2.85470     0.00000     0.00000     0.51924
  largest force 121.7 meV/Å
point 2
DAV:  11    -0.341973776462E+03   -0.43767E-06   -0.21088E-06  2456   0.751E-03
   1 F= -.34197378E+03 E0= -.34197378E+03  d E =-.665858E-84
  in kB      -1.88000    -6.70384    -0.89219     0.00000     0.00000    -0.34570
  largest force 70.6 meV/Å
point 3
DAV:  10    -0.341983155876E+03   -0.67626E-06   -0.48949E-06  3004   0.129E-02
   1 F= -.34198316E+03 E0= -.34198316E+03  d E =-.157608E-18
  in kB      -2.55424    -6.49895    -0.50548     0.00000     0.00000    -0.87230
  largest force 68.7 meV/Å
point 4
DAV:  10    -0.341987817981E+03   -0.20903E-06   -0.18271E-06  2214   0.773E-03
   1 F= -.34198782E+03 E0= -.34198782E+03  d E =-.832426E-14
  in kB      -2.47661    -6.33267    -0.41974     0.00000     0.00000    -0.24345
  largest force 38.9 meV/Å
point 5
DAV:  11    -0.341989791635E+03   -0.55417E-06   -0.54353E-07  1904   0.571E-03
   1 F= -.34198979E+03 E0= -.34198979E+03  d E =-.783583E-64
  in kB      -4.19921    -6.77402    -1.40916     0.00000     0.00000    -0.14725
  largest force 30.0 meV/Å
point 6
DAV:   9    -0.341990061452E+03    0.36534E-06   -0.61951E-07  1904   0.551E-03
   1 F= -.34199006E+03 E0= -.34199006E+03  d E =-.716921E-63
  in kB      -3.98782    -6.81383    -0.95358     0.00000     0.00000     0.01282
  largest force 5.2 meV/Å
```

The last point's cell, positions and forces are:

```
  volume of cell :      488.67
      direct lattice vectors                 reciprocal lattice vectors
    -0.000000025  8.015308100 -0.000000006     0.063082657  0.124761268  0.014725380
    -1.795542955 -0.000000000  7.691999752    -0.000307968  0.000000000  0.129933316
     7.921725776 -4.007654025  0.018776060     0.126165316  0.000000000  0.029450761

 POSITION                                       TOTAL-FORCE (eV/Angst)
 -----------------------------------------------------------------------------------
      3.15804      2.00123      2.76331         0.001300      0.000071      0.000174
      3.15804      6.01408      2.76331         0.001300     -0.000071      0.000174
     -0.84063      2.29275      6.02745         0.000415     -0.000747     -0.002594
      3.45042      1.70658      6.46393         0.000178      0.003309     -0.003991
     -0.84063      5.72256      6.02745         0.000415      0.000747     -0.002594
      3.45042     -1.70658      6.46393         0.000178     -0.003309     -0.003991
      7.49285     -1.82346      1.73254        -0.002890      0.000272      0.002784
      7.49285      1.82346      1.73254        -0.002890     -0.000272      0.002784
      5.10432      0.00000      3.47881         0.001550      0.000000     -0.002874
      5.19637      4.00765      4.12084        -0.001225     -0.000000     -0.000422
      2.40093      0.00000      0.57125        -0.001137     -0.000000     -0.000726
      3.30875      4.00765      0.61914        -0.000158     -0.000000     -0.000022
      1.51334      4.00765      4.05350         0.001946      0.000000      0.001708
      1.33197      0.00000      4.12512         0.001040      0.000000      0.001464
      5.38737      1.17002      7.35001        -0.000011     -0.000510      0.004062
      5.38737     -1.17002      7.35001        -0.000011      0.000510      0.004062
 -----------------------------------------------------------------------------------
    total drift:                               -0.001146     -0.000215     -0.001771
```

The levels, in eV, are:

```
on the mesh  k = 0.5000 0.0000 0.0000  highest filled 3.0562  lowest empty 4.7035
on the mesh  k = 0.0000 0.0000 0.5000  highest filled 2.9381  lowest empty 4.4231
at an edge   k = 0.5000 0.0000 -0.5000  highest filled 3.0561  lowest empty 4.7034
at an edge   k = 0.0000 0.5000 0.0000  highest filled 2.8384  lowest empty 4.3551
```

The gap is 4.3551 − 3.0562 = 1.2989 eV.

At a misfit of +3.0% the points were:

```
point 1
DAV:  10    -0.341733702345E+03    0.13202E-06   -0.57986E-06  3064   0.122E-02
   1 F= -.34173370E+03 E0= -.34173370E+03  d E =-.263582E-32
  in kB     -31.64943   -27.22453   -17.17121     0.00000     0.00000    -0.61764
  largest force 1030.0 meV/Å
point 2
DAV:  15    -0.341910059639E+03   -0.44361E-06   -0.49086E-06  3104   0.122E-02
   1 F= -.34191006E+03 E0= -.34191006E+03  d E =-.300153E-36
  in kB      -8.41074   -10.30815    -1.20056    -0.00000     0.00000     0.71363
  largest force 297.0 meV/Å
point 3
DAV:  12    -0.341921026590E+03    0.44586E-06   -0.46594E-07  1904   0.533E-03
   1 F= -.34192103E+03 E0= -.34192103E+03  d E =-.149588E-32
  in kB      -8.16006   -13.03720    -1.04835    -0.00000     0.00000     0.25857
  largest force 121.1 meV/Å
point 4
DAV:  11    -0.341922973797E+03    0.35613E-06   -0.57568E-07  1904   0.611E-03
   1 F= -.34192297E+03 E0= -.34192297E+03  d E =-.217554E-39
  in kB      -9.07599   -12.80352    -0.90787    -0.00000     0.00000    -0.39108
  largest force 84.6 meV/Å
point 5
DAV:  10    -0.341926389436E+03    0.29875E-06   -0.42297E-06  3288   0.116E-02
   1 F= -.34192639E+03 E0= -.34192639E+03  d E =-.513497E-44
  in kB      -8.78795   -11.78016    -1.35613    -0.00000     0.00000     0.02052
  largest force 88.7 meV/Å
point 6
DAV:  10    -0.341928368471E+03    0.27776E-06   -0.70001E-07  1904   0.679E-03
   1 F= -.34192837E+03 E0= -.34192837E+03  d E =-.368819E-44
  in kB      -7.61736   -11.88858    -1.10931    -0.00000     0.00000    -0.09421
  largest force 57.4 meV/Å
point 7
DAV:   9    -0.341929357123E+03   -0.47415E-06   -0.16147E-06  2176   0.664E-03
   1 F= -.34192936E+03 E0= -.34192936E+03  d E =-.236156E-46
  in kB      -7.57632   -12.25439    -0.99515    -0.00000     0.00000    -0.15282
  largest force 14.9 meV/Å
point 8
DAV:   9    -0.341929958902E+03   -0.56290E-06   -0.53715E-06  3200   0.844E-03
   1 F= -.34192996E+03 E0= -.34192996E+03  d E =-.270383E-53
  in kB      -7.44974   -12.34006    -0.94039    -0.00000     0.00000    -0.08095
  largest force 16.2 meV/Å
point 9
DAV:   8    -0.341930026327E+03    0.16578E-06   -0.88744E-07  1904   0.723E-03
   1 F= -.34193003E+03 E0= -.34193003E+03  d E =-.197029E-51
  in kB      -7.30419   -12.27042    -0.81105    -0.00000     0.00000    -0.06812
  largest force 2.3 meV/Å
```

The last point's cell, positions and forces are:

```
  volume of cell :      496.04
      direct lattice vectors                 reciprocal lattice vectors
     0.000000000  8.133761000 -0.000000000     0.062134017  0.122944355  0.014816990
    -1.807239847 -0.000000000  7.578534528    -0.000569619  0.000000000  0.131815796
     8.038837672 -4.066880500  0.034738463     0.124268035  0.000000000  0.029633981

 POSITION                                       TOTAL-FORCE (eV/Angst)
 -----------------------------------------------------------------------------------
      3.19236      2.02712      2.71441         0.000711      0.000165      0.000220
      3.19236      6.10664      2.71441         0.000711     -0.000165      0.000220
     -0.86921      2.34171      5.90034        -0.000987      0.000064      0.000323
      3.53754      1.71746      6.42165         0.000582     -0.000378      0.000352
     -0.86921      5.79205      5.90034        -0.000987     -0.000064      0.000323
      3.53754     -1.71746      6.42165         0.000582      0.000378      0.000352
     -0.38848      2.24838      1.71837         0.000251     -0.000023      0.000238
     -0.38848      5.88538      1.71837         0.000251      0.000023      0.000238
      5.16324      0.00000      3.38160         0.000306      0.000000      0.000094
      5.28273      4.06688      4.06347         0.000461      0.000000     -0.001056
      2.38631      0.00000      0.54473        -0.001317      0.000000     -0.000297
      3.30059      4.06688      0.59908        -0.001313      0.000000     -0.000699
      1.57850      4.06688      4.03278         0.001054     -0.000000      0.000771
      1.38643     -0.00000      4.09597         0.000759      0.000000      0.000339
      5.49420      1.17107      7.26231        -0.000532     -0.002089     -0.000709
      5.49420     -1.17107      7.26231        -0.000532      0.002089     -0.000709
 -----------------------------------------------------------------------------------
    total drift:                               -0.002541     -0.000013     -0.001791
```

The levels, in eV, are:

```
on the mesh  k = 0.5000 0.0000 0.0000  highest filled 2.9456  lowest empty 4.5985
on the mesh  k = 0.0000 0.0000 0.5000  highest filled 2.8574  lowest empty 4.3084
at an edge   k = 0.5000 0.0000 -0.5000  highest filled 2.9456  lowest empty 4.5985
at an edge   k = 0.0000 0.5000 0.0000  highest filled 2.7616  lowest empty 4.2798
```

The gap is 4.2798 − 2.9456 = 1.3342 eV.

The stress that the unstrained cell keeps does work on any strain, which would favour one sign. So the strain energy is the energy less V₀ σ₀:ε, where ε is the whole strain of the relaxed cell. Together, the points are:

| misfit (%) | energy (meV/atom) | strain energy (meV/atom) | from the elastic tensor (meV/atom) | mean tension in the plane (GPa) | strain along the normal (%) | space group | gap (eV) |
| --- | --- | --- | --- | --- | --- | --- | --- |
| -3.0 | 4.92 | 5.02 | 4.78 | -0.936 | 3.04 | Cm | 1.193 |
| -1.5 | 1.15 | 1.20 | 1.19 | -0.444 | 1.53 | Cm | 1.219 |
| 0.0 | 0.00 | 0.00 | 0.00 | 0.000 | 0.00 | Cm | 1.256 |
| 1.5 | 1.28 | 1.23 | 1.19 | 0.438 | -1.48 | Cm | 1.299 |
| 3.0 | 5.03 | 4.94 | 4.78 | 0.878 | -2.88 | Cm | 1.334 |

The elastic tensor gives this plane a biaxial modulus M of 28.3 GPa, an energy of M e² per volume, and a strain along the normal of -1.03 e. The strain energies depart from that as the response stops being linear.

A strain can split a band edge or change which band it is, so the gap's slope is given for each side, from the unstrained point and the nearest other. For each 1% by which the misfit rises it is +24 ± 3 meV when squeezed and +29 ± 3 meV when stretched. The error bar is the change when the further point is used instead.

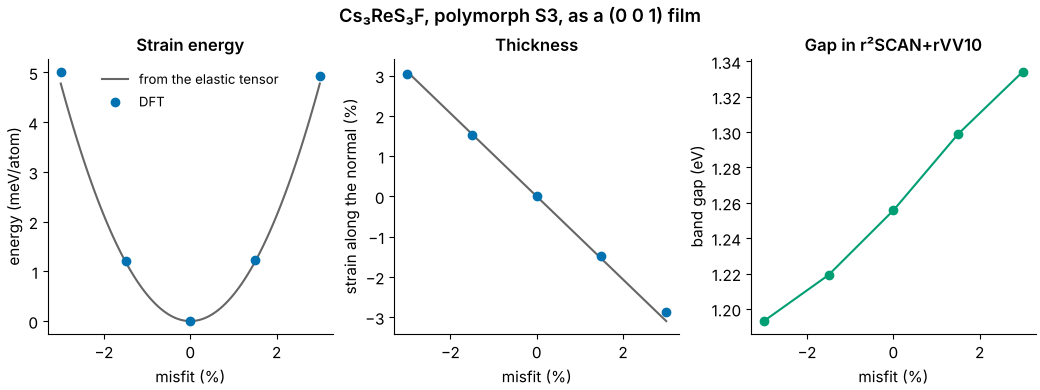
The strain energy of polymorph S3 when its (0 0 1) plane is stretched or squeezed equally in all directions (left), and its strain along the normal (middle) and its gap in DFT (right). The grey lines are what the elastic tensor predicts.

### How far to trust it

The error bars are those of the fits, and leave out the functional's error and the effect of temperature. These runs follow this polymorph alone, in its own cell and symmetry, so they would miss most transitions. These gaps are those of r²SCAN+rVV10, which are usually too small, so their changes mean more than their sizes.

## Ideal strength of Cs3ReS3F, polymorph S3

The ideal strength is the highest stress that a perfect crystal bears before it gives way. A real one fails at its flaws far sooner, but the ideal strength sets the limit, and shows which bonds go first and whether shear or tension is the easier way to fail.

The settings and the unstrained structure are those of the elastic constants: VASP with plane waves up to 600 eV and r²SCAN+rVV10, in a cell of 16 atoms with a 4×3×4 k-mesh. There is no spin polarisation or spin–orbit coupling. A load is applied in steps, each to the last one's relaxed cell. One strain is imposed, and the other five and the atoms relax until those stresses match the unstrained cell's, to forces under 10 meV/Å, or 20 after eight points. A relaxation starts from a guess in the open learned potential PET-OMat, where that stays near the start. That guess could break a bond too soon, so where the stress falls by over 3% straight after its highest, the step is done again without it. A load ends once its stress has fallen by about 2% from its highest, or after twelve steps, or at a step that doesn't settle. So only the first peak is found, which may be a slip or a change of structure rather than a fracture. The first pull is across the most widely spaced planes. The shear slides the most widely spaced planes along their shortest repeat, in one sense only. The cell keeps whatever symmetry the load leaves it, so a weaker way of failing that breaks that symmetry, or needs a larger cell, would be missed. The numbers of k-points and of points in the Fourier grids stay as they were, so along a stretch the k-mesh gets finer and the grids coarser.

For each point the listings have VASP's last cycle, its energy in eV and its stress, and then the largest force. The stress is in kbar, in the order xx, yy, zz, xy, yz, zx, and is positive in compression. In the tables it is multiplied by −0.1 and resolved on the load. It is the true stress, and the strain is the engineering one. Normal stresses first have the finite basis's offset taken off, which is 0.097 GPa, with tension positive, times the unstrained volume over the cell's own. The unstrained cell keeps a stress of 0.005 0.008 -0.003 0.000 0.003 0.000 GPa, with tension positive and in the order xx, yy, zz, yz, xz, xy. Indices are the conventional cell's, and Cartesian directions refer to the frame that has x along a and y along b. The unstrained cell's last point was:

```
DAV:  14    -0.342010539128E+03   -0.43747E-08   -0.49378E-10  1494   0.191E-04
   1 F= -.34201054E+03 E0= -.34201054E+03  d E =-.500117E-63
  in kB      -1.01726    -1.05598    -0.94346     0.00000     0.00000    -0.03349
```

Gaps are followed on the k-mesh alone, whose points are in the calculated cell's reciprocal vectors, so the true one may be smaller.

The levels, in eV, are:

```
on the mesh  k = 0.5000 0.0000 0.0000  highest filled 3.1804  lowest empty 4.8149
on the mesh  k = 0.0000 0.3333 0.0000  highest filled 2.9034  lowest empty 4.5398
```

The gap is 4.5398 − 3.1804 = 1.3594 eV.

### The pull across (0 0 1)

In Cartesian axes the pull is along (0.00, 0.00, 1.00). Each step adds a strain of 3% to the last cell. At step 6 the stress fell when the relaxation started from the guess, so that run is set aside, and from that step on the listings are of runs without one.

Step 1:

```
point 1
DAV:  11    -0.341980582007E+03    0.67915E-06   -0.30279E-06  2776   0.851E-03
   1 F= -.34198058E+03 E0= -.34198058E+03  d E =-.147824E-51
  in kB      -0.88461    -1.08993    -6.61117     0.00000    -0.00000     0.37828
  largest force 74.6 meV/Å
point 2
DAV:  11    -0.341986589095E+03   -0.18336E-06   -0.89911E-07  1912   0.634E-03
   1 F= -.34198659E+03 E0= -.34198659E+03  d E =-.470121E-38
  in kB      -1.10289    -1.14672    -7.34090     0.00000    -0.00000    -0.08156
  largest force 26.5 meV/Å
point 3
DAV:  10    -0.341988150875E+03    0.13966E-06   -0.32118E-06  2736   0.672E-03
   1 F= -.34198815E+03 E0= -.34198815E+03  d E =-.251973E-33
  in kB      -1.14096    -1.17355    -6.71390     0.00000    -0.00000    -0.11336
  largest force 16.1 meV/Å
point 4
DAV:  10    -0.341988447941E+03    0.66523E-06   -0.74404E-07  1952   0.546E-03
   1 F= -.34198845E+03 E0= -.34198845E+03  d E =-.185584E-32
  in kB      -1.08256    -1.12424    -6.57385     0.00000    -0.00000    -0.08262
  largest force 5.8 meV/Å
```

The last point's cell, positions and forces are:

```
  volume of cell :      483.84
      direct lattice vectors                 reciprocal lattice vectors
    -0.000000026  7.869691057 -0.000000006     0.065495076  0.127069792  0.014511169
    -1.784350237  0.000000000  8.053531618     0.000546285  0.000000000  0.124290164
     7.641603107 -3.934845503 -0.033586688     0.130990154  0.000000000  0.029022337

 POSITION                                       TOTAL-FORCE (eV/Angst)
 -----------------------------------------------------------------------------------
      3.04727      1.97002      2.92125        -0.000599     -0.000383      0.001049
      3.04727      5.89967      2.92125        -0.000599      0.000383      0.001049
     -0.76369      2.24118      6.42435        -0.002188     -0.000194      0.000259
      3.24312      1.68414      6.60828         0.001651      0.001484     -0.000890
     -0.76369      5.62851      6.42435        -0.002188      0.000194      0.000259
      3.24312     -1.68414      6.60828         0.001651     -0.001484     -0.000890
      7.05748     -1.84566      1.65197         0.001842      0.002129     -0.002299
      7.05748      1.84566      1.65197         0.001842     -0.002129     -0.002299
      4.94619      0.00000      3.73403         0.003402      0.000000     -0.002914
      4.95306      3.93485      4.40402        -0.001284     -0.000000      0.001837
      2.40981      0.00000      0.64435         0.001143      0.000000      0.001136
      3.48996      3.93485      0.71524         0.000614      0.000000      0.000368
      1.30633      3.93485      4.07981        -0.003059     -0.000000     -0.004869
      1.20091      0.00000      4.22837        -0.001013     -0.000000     -0.002266
      5.12321      1.16835      7.61539        -0.000608     -0.000311      0.005236
      5.12321     -1.16835      7.61539        -0.000608      0.000311      0.005236
 -----------------------------------------------------------------------------------
    total drift:                               -0.001427      0.000048      0.000561
```

The levels, in eV, are:

```
on the mesh  k = 0.5000 0.0000 0.0000  highest filled 3.1663  lowest empty 4.8206
on the mesh  k = 0.0000 0.3333 0.0000  highest filled 2.8746  lowest empty 4.4991
```

The gap is 4.4991 − 3.1663 = 1.3328 eV.

Step 2:

```
point 1
DAV:  11    -0.341904667524E+03    0.60252E-06   -0.34762E-06  2904   0.100E-02
   1 F= -.34190467E+03 E0= -.34190467E+03  d E =-.835015E-44
  in kB      -0.69825    -1.24570   -13.62638     0.00000    -0.00000     0.32443
  largest force 45.9 meV/Å
point 2
DAV:  10    -0.341906813943E+03   -0.69346E-06   -0.32907E-06  2784   0.829E-03
   1 F= -.34190681E+03 E0= -.34190681E+03  d E =-.428077E-27
  in kB      -0.72625    -1.13592   -13.93311     0.00000    -0.00000    -0.14638
  largest force 15.9 meV/Å
point 3
DAV:   7    -0.341907018800E+03    0.64113E-06   -0.22070E-06  2636   0.866E-03
   1 F= -.34190702E+03 E0= -.34190702E+03  d E =-.519854E-19
  in kB      -0.94579    -1.06027   -13.86270     0.00000    -0.00000    -0.08830
  largest force 2.4 meV/Å
```

The last point's cell, positions and forces are:

```
  volume of cell :      488.48
      direct lattice vectors                 reciprocal lattice vectors
    -0.000000026  7.836076327 -0.000000006     0.066559087  0.127614888  0.014206890
    -1.771248301  0.000000000  8.298274484     0.000777299  0.000000000  0.120672893
     7.522464807 -3.918038139 -0.048454966     0.133118176  0.000000000  0.028413780

 POSITION                                       TOTAL-FORCE (eV/Angst)
 -----------------------------------------------------------------------------------
      3.00106      1.96300      3.04729        -0.000663     -0.000316     -0.000645
      3.00106      5.87308      3.04729        -0.000663      0.000316     -0.000645
     -0.73240      2.22718      6.64597         0.000555     -0.000631     -0.001028
      3.15379      1.67943      6.77728         0.000244      0.002184     -0.000836
     -0.73240      5.60890      6.64597         0.000555      0.000631     -0.001028
      3.15379     -1.67943      6.77728         0.000244     -0.002184     -0.000836
      6.90257     -1.82696      1.60923         0.000522     -0.000961      0.000959
      6.90257      1.82696      1.60923         0.000522      0.000961      0.000959
      4.88630      0.00000      3.87507        -0.000447     -0.000000     -0.000330
      4.83835      3.91804      4.61454        -0.000929     -0.000000      0.002111
      2.39131      0.00000      0.68373        -0.001296     -0.000000      0.000946
      3.55778      3.91804      0.78662        -0.000970     -0.000000      0.002009
      1.22387      3.91804      4.13480         0.000607      0.000000     -0.001002
      1.16347      0.00000      4.33181         0.001041      0.000000      0.001196
      5.02353      1.16720      7.80567         0.000339      0.000267     -0.000915
      5.02353     -1.16720      7.80567         0.000339     -0.000267     -0.000915
 -----------------------------------------------------------------------------------
    total drift:                               -0.001778     -0.001456      0.002888
```

The levels, in eV, are:

```
on the mesh  k = 0.5000 0.3333 0.2500  highest filled 3.1160  lowest empty 4.6626
on the mesh  k = 0.0000 0.3333 0.0000  highest filled 2.8289  lowest empty 4.4500
```

The gap is 4.4500 − 3.1160 = 1.3340 eV.

Step 3:

```
point 1
DAV:  10    -0.341751502216E+03    0.75463E-06   -0.54588E-06  2968   0.165E-02
   1 F= -.34175150E+03 E0= -.34175150E+03  d E =-.253077E-24
  in kB      -0.23642    -0.67975   -21.22876     0.00000    -0.00000     0.13281
  largest force 43.9 meV/Å
point 2
DAV:  11    -0.341754144805E+03   -0.78244E-06   -0.27330E-07  1904   0.383E-03
   1 F= -.34175414E+03 E0= -.34175414E+03  d E =-.377407E-18
  in kB      -1.03407    -1.02060   -21.36194    -0.00000    -0.00000    -0.04997
  largest force 5.9 meV/Å
```

The last point's cell, positions and forces are:

```
  volume of cell :      496.30
      direct lattice vectors                 reciprocal lattice vectors
    -0.000000026  7.810658074 -0.000000005     0.067240885  0.128030185  0.013715775
    -1.743049973  0.000000000  8.545213419     0.000651438  0.000000000  0.117157459
     7.444395486 -3.905329012 -0.041393568     0.134481771  0.000000000  0.027431550

 POSITION                                       TOTAL-FORCE (eV/Angst)
 -----------------------------------------------------------------------------------
      2.97908      1.95553      3.18862        -0.001529      0.000161     -0.001848
      2.97908      5.85513      3.18862        -0.001529     -0.000161     -0.001848
     -0.70036      2.21466      6.84345         0.001399     -0.000494      0.001975
      3.10706      1.67764      6.99027        -0.001457      0.001450     -0.003311
     -0.70036      5.59600      6.84345         0.001399      0.000494      0.001975
      3.10706     -1.67764      6.99027        -0.001457     -0.001450     -0.003311
      6.82372     -1.80090      1.58175        -0.001069      0.001295     -0.000122
      6.82372      1.80090      1.58175        -0.001069     -0.001295     -0.000122
      4.85631      0.00000      4.00522        -0.000443      0.000000      0.004666
      4.76047      3.90533      4.85040        -0.000347      0.000000      0.002491
      2.35089      0.00000      0.72208         0.000775      0.000000     -0.001435
      3.60709      3.90533      0.86367        -0.005082     -0.000000     -0.001373
      1.17902      3.90533      4.19473         0.001384      0.000000     -0.000793
      1.16125      0.00000      4.49099         0.001135      0.000000      0.002636
      4.98009      1.16610      8.01389         0.003945     -0.004378      0.000211
      4.98009     -1.16610      8.01389         0.003945      0.004378      0.000211
 -----------------------------------------------------------------------------------
    total drift:                               -0.002578     -0.000188      0.001432
```

The levels, in eV, are:

```
on the mesh  k = 0.5000 0.0000 0.2500  highest filled 3.0260  lowest empty 4.6985
on the mesh  k = 0.0000 0.3333 0.0000  highest filled 2.7495  lowest empty 4.3686
```

The gap is 4.3686 − 3.0260 = 1.3426 eV.

Step 4:

```
point 1
DAV:  11    -0.341532720622E+03   -0.16733E-06   -0.27630E-06  2806   0.916E-03
   1 F= -.34153272E+03 E0= -.34153272E+03  d E =-.112816E-16
  in kB       0.23465    -0.44567   -26.13886     0.00000    -0.00000     0.30235
  largest force 34.2 meV/Å
point 2
DAV:  11    -0.341534598004E+03   -0.51485E-06   -0.42327E-07  1904   0.487E-03
   1 F= -.34153460E+03 E0= -.34153460E+03  d E =-.353242E-12
  in kB      -1.28584    -0.84213   -27.34862     0.00000    -0.00000    -0.00475
  largest force 18.1 meV/Å
point 3
DAV:   9    -0.341535008537E+03   -0.56752E-08   -0.14657E-06  1974   0.641E-03
   1 F= -.34153501E+03 E0= -.34153501E+03  d E =-.190741E-68
  in kB      -0.99079    -0.98995   -26.78578     0.00000    -0.00000     0.07285
  largest force 11.3 meV/Å
point 4
DAV:   6    -0.341535035252E+03    0.23188E-06   -0.52005E-06  3200   0.108E-02
   1 F= -.34153504E+03 E0= -.34153504E+03  d E =-.318492E-68
  in kB      -0.92619    -1.05097   -26.78685     0.00000    -0.00000     0.03276
  largest force 7.7 meV/Å
```

The last point's cell, positions and forces are:

```
  volume of cell :      507.35
      direct lattice vectors                 reciprocal lattice vectors
     0.000000000  7.809235824  0.000000000     0.067679147  0.128053503  0.013020876
    -1.691883121  0.000000000  8.793971312     0.000157037 -0.000000000  0.113744479
     7.389762815 -3.904617912 -0.010202403     0.135358294 -0.000000000  0.026041751

 POSITION                                       TOTAL-FORCE (eV/Angst)
 -----------------------------------------------------------------------------------
      2.97731      1.95125      3.34566        -0.000980      0.000248      0.000355
      2.97731      5.85799      3.34566        -0.000980     -0.000248      0.000355
     -0.65464      2.21086      7.02372         0.000653     -0.000106      0.001266
      3.09761      1.67714      7.24342        -0.001668     -0.000421     -0.001762
     -0.65464      5.59838      7.02372         0.000653      0.000106      0.001266
      3.09761     -1.67714      7.24342        -0.001668      0.000421     -0.001762
      6.78798     -1.77535      1.56948        -0.003688     -0.000932      0.003641
      6.78798      1.77535      1.56948        -0.003688      0.000932      0.003641
      4.84627      0.00000      4.13514        -0.000502      0.000000      0.000288
      4.69980      3.90462      5.12640         0.004302     -0.000000     -0.006332
      2.30239     -0.00000      0.75664        -0.000319     -0.000000     -0.001583
      3.65411      3.90462      0.94503         0.004118      0.000000     -0.000466
      1.15862      3.90462      4.22329        -0.000252     -0.000000     -0.000466
      1.19082     -0.00000      4.72577        -0.000791     -0.000000     -0.000027
      4.98428      1.16472      8.24245         0.002404     -0.001710      0.000793
      4.98428     -1.16472      8.24245         0.002404      0.001710      0.000793
 -----------------------------------------------------------------------------------
    total drift:                                0.000261     -0.000188     -0.005220
```

The levels, in eV, are:

```
on the mesh  k = 0.5000 0.0000 0.2500  highest filled 2.8974  lowest empty 4.5888
on the mesh  k = 0.0000 0.3333 0.0000  highest filled 2.6348  lowest empty 4.2501
```

The gap is 4.2501 − 2.8974 = 1.3527 eV.

Step 5:

```
point 1
DAV:  13    -0.341263458114E+03   -0.43710E-06   -0.16584E-07  1896   0.308E-03
   1 F= -.34126346E+03 E0= -.34126346E+03  d E =-.147968E-51
  in kB       0.79061    -0.42945   -29.89332    -0.00000     0.00000    -0.20539
  largest force 69.7 meV/Å
point 2
DAV:  11    -0.341269888280E+03   -0.56930E-06   -0.53146E-07  1928   0.529E-03
   1 F= -.34126989E+03 E0= -.34126989E+03  d E =-.136819E-49
  in kB      -0.91328    -0.52283   -30.97997     0.00000     0.00000    -0.50094
  largest force 82.3 meV/Å
point 3
DAV:  11    -0.341273205416E+03   -0.71935E-06   -0.43955E-07  1904   0.651E-03
   1 F= -.34127321E+03 E0= -.34127321E+03  d E =-.267989E-45
  in kB      -1.13468    -0.85338   -30.11369     0.00000     0.00000    -0.54758
  largest force 64.9 meV/Å
point 4
DAV:  11    -0.341276630435E+03   -0.33651E-06   -0.20715E-06  2384   0.898E-03
   1 F= -.34127663E+03 E0= -.34127663E+03  d E =-.118824E-42
  in kB      -1.23925    -1.13877   -28.16625     0.00000     0.00000    -0.39143
  largest force 19.5 meV/Å
point 5
DAV:   7    -0.341277160444E+03   -0.73951E-07   -0.60862E-06  3384   0.125E-02
   1 F= -.34127716E+03 E0= -.34127716E+03  d E =-.222463E-39
  in kB      -1.03789    -0.98343   -27.91085     0.00000     0.00000    -0.23250
  largest force 10.1 meV/Å
point 6
DAV:   8    -0.341277290664E+03   -0.56256E-06   -0.63485E-07  1896   0.563E-03
   1 F= -.34127729E+03 E0= -.34127729E+03  d E =-.149578E-37
  in kB      -0.96872    -0.93096   -27.85230     0.00000     0.00000    -0.12429
  largest force 6.2 meV/Å
point 7
DAV:  11    -0.341277399383E+03   -0.10780E-06   -0.27332E-07  1880   0.544E-03
   1 F= -.34127740E+03 E0= -.34127740E+03  d E =-.641214E-37
  in kB      -0.86234    -0.90043   -27.95528    -0.00000     0.00000    -0.00898
  largest force 6.1 meV/Å
```

The last point's cell, positions and forces are:

```
  volume of cell :      524.54
      direct lattice vectors                 reciprocal lattice vectors
     0.000000027  7.824403256  0.000000005     0.067390886  0.127805274  0.011740645
    -1.574148889 -0.000000000  9.035558805    -0.001306847 -0.000000000  0.110446166
     7.404137951 -3.912201653  0.087608949     0.134781771 -0.000000000  0.023481290

 POSITION                                       TOTAL-FORCE (eV/Angst)
 -----------------------------------------------------------------------------------
      3.05271      1.96913      3.56442         0.000611     -0.001523     -0.000721
      3.05271      5.85527      3.56442         0.000611      0.001523     -0.000721
     -0.59249      2.21190      7.14653         0.002131     -0.001322     -0.002211
      3.18112      1.67959      7.59009        -0.004379      0.000533     -0.004158
     -0.59249      5.61250      7.14653         0.002131      0.001322     -0.002211
      3.18112     -1.67959      7.59009        -0.004379     -0.000533     -0.004158
      6.84432     -1.75378      1.60463         0.001270      0.000333      0.003620
      6.84432      1.75378      1.60463         0.001270     -0.000333      0.003620
      4.91393     -0.00000      4.25279         0.000664     -0.000000      0.001588
      4.69032      3.91220      5.44076         0.001440     -0.000000      0.002289
      2.23832     -0.00000      0.73941         0.003936     -0.000000     -0.001619
      3.85462      3.91220      1.13983        -0.002117      0.000000     -0.000217
      1.17658      3.91220      4.21272        -0.003009      0.000000      0.003431
      1.31716     -0.00000      5.07084        -0.003273      0.000000     -0.001967
      5.10331      1.16294      8.51621         0.001547     -0.003502      0.001717
      5.10331     -1.16294      8.51621         0.001547      0.003502      0.001717
 -----------------------------------------------------------------------------------
    total drift:                                0.004331      0.000083     -0.020589
```

The levels, in eV, are:

```
on the mesh  k = 0.5000 0.0000 0.2500  highest filled 2.6850  lowest empty 4.4094
on the mesh  k = 0.0000 0.3333 0.0000  highest filled 2.4327  lowest empty 4.0715
```

The gap is 4.0715 − 2.6850 = 1.3865 eV.

Step 6:

```
point 1
DAV:  11    -0.340893406443E+03    0.55820E-06   -0.51499E-06  2944   0.146E-02
   1 F= -.34089341E+03 E0= -.34089341E+03  d E =-.122636E-43
  in kB     -10.17979    -5.00529   -51.16064     0.00000     0.00000     0.58733
  largest force 997.7 meV/Å
point 2
DAV:  16    -0.341005497606E+03   -0.25545E-06   -0.71187E-06  3224   0.110E-02
   1 F= -.34100550E+03 E0= -.34100550E+03  d E =-.933938E-18
  in kB       0.64903    -0.36064   -26.03489    -0.00000     0.00000     0.44807
  largest force 193.9 meV/Å
point 3
DAV:  12    -0.341026109068E+03    0.71005E-06   -0.20224E-06  2400   0.880E-03
   1 F= -.34102611E+03 E0= -.34102611E+03  d E =-.509358E-27
  in kB       0.18892    -0.35410   -25.84422    -0.00000     0.00000     0.14333
  largest force 67.7 meV/Å
point 4
DAV:  13    -0.341033248439E+03   -0.61180E-06   -0.53864E-07  1944   0.670E-03
   1 F= -.34103325E+03 E0= -.34103325E+03  d E =-.101533E-33
  in kB      -0.91292    -0.91191   -26.18527     0.00000     0.00000    -0.61975
  largest force 228.5 meV/Å
point 5
DAV:  10    -0.341038558232E+03   -0.38178E-06   -0.71416E-07  2024   0.776E-03
   1 F= -.34103856E+03 E0= -.34103856E+03  d E =-.103285E-25
  in kB      -1.30941    -1.18074   -24.09716     0.00000     0.00000    -0.43210
  largest force 61.5 meV/Å
point 6
DAV:  11    -0.341040270444E+03   -0.52807E-07   -0.72287E-07  2056   0.669E-03
   1 F= -.34104027E+03 E0= -.34104027E+03  d E =-.155146E-23
  in kB      -0.90596    -1.07298   -21.70179    -0.00000     0.00000    -0.16288
  largest force 43.8 meV/Å
point 7
DAV:  11    -0.341041178729E+03   -0.74838E-06   -0.83527E-07  2024   0.582E-03
   1 F= -.34104118E+03 E0= -.34104118E+03  d E =-.932887E-32
  in kB      -0.71824    -0.81742   -20.78979    -0.00000     0.00000    -0.39319
  largest force 28.6 meV/Å
point 8
DAV:  11    -0.341040021351E+03    0.67914E-06   -0.46475E-07  1904   0.600E-03
   1 F= -.34104002E+03 E0= -.34104002E+03  d E =-.228646E-36
  in kB      -0.90354    -0.83476   -20.82009     0.00000     0.00000    -0.45484
  largest force 16.1 meV/Å
point 9
DAV:  12    -0.341040291712E+03   -0.24858E-07   -0.49264E-07  1856   0.546E-03
   1 F= -.34104029E+03 E0= -.34104029E+03  d E =-.128270E-46
  in kB      -0.61454    -0.75880   -19.64933    -0.00000     0.00000    -0.25036
  largest force 46.4 meV/Å
point 10
DAV:  11    -0.341040522757E+03    0.29557E-06   -0.95866E-07  2004   0.596E-03
   1 F= -.34104052E+03 E0= -.34104052E+03  d E =-.236203E-35
  in kB      -0.73643    -0.85325   -20.68497    -0.00000     0.00000    -0.31840
  largest force 15.9 meV/Å
point 11
DAV:  10    -0.341041390966E+03   -0.34883E-06   -0.32437E-06  2688   0.808E-03
   1 F= -.34104139E+03 E0= -.34104139E+03  d E =-.343556E-37
  in kB      -0.64726    -0.83057   -20.12389    -0.00000     0.00000    -0.15572
  largest force 14.1 meV/Å
```

The last point's cell, positions and forces are:

```
  volume of cell :      559.31
      direct lattice vectors                 reciprocal lattice vectors
     0.000000027  7.909618529  0.000000005     0.065448175  0.126428347  0.009294090
    -1.314414944 -0.000000001  9.255996286    -0.004643182 -0.000000000  0.107378709
     7.593007300 -3.954809290  0.328330584     0.130896349 -0.000000000  0.018588179

 POSITION                                       TOTAL-FORCE (eV/Angst)
 -----------------------------------------------------------------------------------
      3.32092      2.06330      4.03265         0.004757     -0.001964     -0.007061
      3.32092      5.84632      4.03265         0.004757      0.001964     -0.007061
     -0.51828      2.24195      7.11269         0.004058     -0.003981     -0.002760
      3.48819      1.70123      8.13879        -0.008080      0.004925     -0.000010
     -0.51828      5.66767      7.11269         0.004058      0.003981     -0.002760
      3.48819     -1.70123      8.13879        -0.008080     -0.004925     -0.000010
      7.15336     -1.71994      1.71727         0.008871     -0.002648      0.010587
      7.15337      1.71994      1.71727         0.008871      0.002648      0.010587
      5.19703     -0.00000      4.29279         0.004375     -0.000000      0.002129
      4.79866      3.95481      5.87880         0.002895     -0.000000      0.006571
      2.08183     -0.00000      0.46951         0.000667     -0.000000     -0.001557
      4.32978      3.95481      1.58576         0.001881     -0.000000     -0.002810
      1.29712      3.95481      4.23248        -0.013123      0.000000      0.000839
      1.71624     -0.00000      5.55475         0.000515     -0.000000     -0.002759
      5.48689      1.16026      8.86516        -0.008212     -0.006055     -0.001962
      5.48689     -1.16026      8.86516        -0.008212      0.006055     -0.001962
 -----------------------------------------------------------------------------------
    total drift:                                0.009085     -0.000098      0.040249
```

The levels, in eV, are:

```
on the mesh  k = 0.5000 0.0000 0.2500  highest filled 2.2216  lowest empty 4.0323
on the mesh  k = 0.0000 0.3333 0.0000  highest filled 1.9989  lowest empty 3.7560
```

The gap is 3.7560 − 2.2216 = 1.5344 eV.

The table follows the longest of each kind of bond that the unstrained crystal has, which are the contacts within 1.2 times an atom's nearest distance and under 1 Å longer than the sum of the covalent radii, or else under 1.1 times that sum, counting only a cation's distances to anions. Together, the steps are:

| strain (%) | stress (GPa) | energy (meV/atom) | volume (Å³/atom) | space group | gap on the mesh (eV) | longest Cs–F (Å) | longest Cs–S (Å) | longest Re–S (Å) |
| --- | --- | --- | --- | --- | --- | --- | --- | --- |
| 0.00 | -0.003 | 0.00 | 30.090 | Cm | 1.359 | 3.125 | 3.837 | 2.204 |
| 3.00 | 0.561 | 1.38 | 30.240 | Cm | 1.333 | 3.113 | 3.900 | 2.203 |
| 6.09 | 1.290 | 6.47 | 30.530 | Cm | 1.334 | 3.132 | 3.965 | 2.206 |
| 9.27 | 2.042 | 16.02 | 31.019 | Cm | 1.343 | 3.210 | 4.061 | 2.209 |
| 12.55 | 2.586 | 29.72 | 31.709 | Cm | 1.353 | 3.311 | 4.224 | 2.210 |
| 15.93 | 2.706 | 45.82 | 32.783 | Cm | 1.387 | 3.539 | 4.562 | 2.211 |
| 19.45 | 1.929 | 60.57 | 34.957 | Cm | 1.534 | 4.300 | 5.415 | 2.209 |

In the relaxed steps the other five stresses stay within 0.023 GPa of the unstrained cell's. The first step's rise in stress over its strain is 18.8 GPa, where the elastic tensor, calculated separately, gives 16.4 for a very small one. The work of a step is the mean of stress times volume at its two ends, times its logarithmic strain, summed over the components. Up to step 5 that comes to 45.2 meV per atom, against a rise in energy of 45.8.

The highest stress is 2.71 GPa, at step 5, so the peak lies at a strain between 12.5 and 19.5%. If the curve bends downwards, no step rises by more than the one before it, so the peak is at most 2 × 2.586 − 2.042 = 3.13 GPa. The strength is then 2.71 to 3.13 GPa. At step 6 the bond that has stretched most in proportion, which need not be the longest, is Cs–S, from 3.71 Å at rest to 5.42.

### The pull along [0 1 0]

In Cartesian axes the pull is along (0.00, 1.00, 0.00). Each step adds a strain of 3% to the last cell. Step 6, where the stress falls, started without a guess.

Step 1:

```
point 1
DAV:  12    -0.341939794926E+03   -0.30181E-06   -0.62822E-07  2038   0.714E-03
   1 F= -.34193979E+03 E0= -.34193979E+03  d E =-.689738E-17
  in kB       0.49395   -11.47609    -1.76048     0.00000    -0.00000     0.20564
  largest force 90.5 meV/Å
point 2
DAV:  11    -0.341955154856E+03    0.71531E-06   -0.79337E-07  1904   0.671E-03
   1 F= -.34195515E+03 E0= -.34195515E+03  d E =-.156805E-16
  in kB      -0.27902   -10.63807    -0.68859     0.00000    -0.00000    -0.07029
  largest force 72.2 meV/Å
point 3
DAV:  10    -0.341958101912E+03    0.38039E-06   -0.59880E-07  1904   0.533E-03
   1 F= -.34195810E+03 E0= -.34195810E+03  d E =-.185943E-11
  in kB      -1.34169   -10.73741    -0.25708     0.00000    -0.00000    -0.71913
  largest force 65.2 meV/Å
point 4
DAV:   9    -0.341960882622E+03   -0.48383E-07   -0.12692E-06  2040   0.614E-03
   1 F= -.34196088E+03 E0= -.34196088E+03  d E =-.173909E-63
  in kB      -1.05046   -10.95125    -0.52879     0.00000    -0.00000    -0.31470
  largest force 33.8 meV/Å
point 5
DAV:   9    -0.341963107446E+03    0.75834E-07   -0.84941E-07  1928   0.550E-03
   1 F= -.34196311E+03 E0= -.34196311E+03  d E =-.455263E-56
  in kB      -0.95925   -11.09036    -1.00875     0.00000    -0.00000    -0.03125
  largest force 21.8 meV/Å
point 6
DAV:   8    -0.341963993300E+03   -0.69674E-06   -0.71092E-06  3376   0.980E-03
   1 F= -.34196399E+03 E0= -.34196399E+03  d E =-.763805E-51
  in kB      -1.11779   -11.16248    -1.11587     0.00000    -0.00000    -0.03275
  largest force 14.0 meV/Å
point 7
DAV:   8    -0.341964170341E+03   -0.64821E-06   -0.59433E-07  1904   0.529E-03
   1 F= -.34196417E+03 E0= -.34196417E+03  d E =-.115705E-49
  in kB      -1.12042   -11.09763    -0.96055     0.00000    -0.00000    -0.04385
  largest force 5.0 meV/Å
```

The last point's cell, positions and forces are:

```
  volume of cell :      489.87
      direct lattice vectors                 reciprocal lattice vectors
     0.000000000  8.133761000  0.000000000     0.064401897  0.122944355  0.014792878
    -1.781845104  0.000000000  7.757395671     0.000061832 -0.000000000  0.128923445
     7.764601792 -4.066880500 -0.003723945     0.128803795 -0.000000000  0.029585755

 POSITION                                       TOTAL-FORCE (eV/Angst)
 -----------------------------------------------------------------------------------
      3.09757      2.03425      2.78595         0.000975      0.000209     -0.000011
      3.09757      6.09951      2.78595         0.000975     -0.000209     -0.000011
     -0.79804      2.34663      6.11830         0.000162      0.000169     -0.000162
      3.33890      1.70784      6.45509         0.002574     -0.001180      0.001055
     -0.79804      5.78713      6.11830         0.000162     -0.000169     -0.000162
      3.33890     -1.70784      6.45509         0.002574      0.001180      0.001055
      7.27964     -1.86350      1.70338        -0.003156      0.003118     -0.002389
      7.27964      1.86350      1.70338        -0.003156     -0.003118     -0.002389
      4.99622      0.00000      3.52840        -0.000410     -0.000000      0.000120
      5.07165      4.06688      4.22223         0.000365     -0.000000     -0.001401
      2.37263     -0.00000      0.57717         0.000138     -0.000000      0.000164
      3.37713      4.06688      0.64045         0.001408     -0.000000      0.004197
      1.42928      4.06688      4.00809         0.002238     -0.000000      0.001928
      1.26419      0.00000      4.11848         0.000693     -0.000000      0.000318
      5.25212      1.17074      7.38831        -0.002773      0.002220     -0.001156
      5.25212     -1.17074      7.38831        -0.002773     -0.002220     -0.001156
 -----------------------------------------------------------------------------------
    total drift:                                0.003082      0.000133     -0.001778
```

The levels, in eV, are:

```
on the mesh  k = 0.5000 0.0000 0.0000  highest filled 3.0316  lowest empty 4.6788
on the mesh  k = 0.0000 0.3333 0.0000  highest filled 2.8044  lowest empty 4.4166
```

The gap is 4.4166 − 3.0316 = 1.3850 eV.

Step 2:

```
point 1
DAV:  11    -0.341824557543E+03    0.48671E-06   -0.16693E-06  2372   0.785E-03
   1 F= -.34182456E+03 E0= -.34182456E+03  d E =-.561680E-42
  in kB      -0.38008   -20.69260    -0.60233    -0.00000     0.00000     0.34368
  largest force 69.2 meV/Å
point 2
DAV:  10    -0.341827898329E+03   -0.70740E-07   -0.76325E-07  2040   0.492E-03
   1 F= -.34182790E+03 E0= -.34182790E+03  d E =-.321091E-37
  in kB      -0.84844   -20.40898    -0.99244    -0.00000     0.00000    -0.05233
  largest force 19.3 meV/Å
point 3
DAV:   8    -0.341828369794E+03    0.26706E-06   -0.38143E-06  2902   0.102E-02
   1 F= -.34182837E+03 E0= -.34182837E+03  d E =-.161860E-36
  in kB      -1.10113   -20.19852    -0.76552     0.00000     0.00000    -0.22397
  largest force 20.3 meV/Å
point 4
DAV:   7    -0.341828679442E+03   -0.21239E-06   -0.12094E-06  2252   0.666E-03
   1 F= -.34182868E+03 E0= -.34182868E+03  d E =-.127699E-35
  in kB      -0.91396   -20.23029    -0.77184     0.00000     0.00000    -0.07110
  largest force 13.7 meV/Å
point 5
DAV:   8    -0.341828887627E+03   -0.49811E-06   -0.49813E-07  1904   0.450E-03
   1 F= -.34182889E+03 E0= -.34182889E+03  d E =-.136423E-34
  in kB      -0.84891   -20.38792    -0.85448    -0.00000     0.00000    -0.03418
  largest force 7.2 meV/Å
point 6
DAV:   7    -0.341829122817E+03    0.79599E-07   -0.20515E-06  2632   0.651E-03
   1 F= -.34182912E+03 E0= -.34182912E+03  d E =-.158414E-33
  in kB      -0.91368   -20.37737    -0.95897     0.00000     0.00000    -0.02031
  largest force 4.9 meV/Å
```

The last point's cell, positions and forces are:

```
  volume of cell :      498.40
      direct lattice vectors                 reciprocal lattice vectors
     0.000000000  8.377773800 -0.000000000     0.064865943  0.119363452  0.014923935
    -1.775655891 -0.000000000  7.717776470     0.000167746  0.000000000  0.129609592
     7.710501212 -4.188886900 -0.009979234     0.129731885  0.000000000  0.029847870

 POSITION                                       TOTAL-FORCE (eV/Angst)
 -----------------------------------------------------------------------------------
      3.07372      2.09790      2.76694        -0.001192      0.000161     -0.001153
      3.07372      6.27987      2.76694        -0.001192     -0.000161     -0.001153
     -0.78277      2.45017      6.08592         0.001254      0.000903      0.001570
      3.30063      1.71876      6.41491         0.000949     -0.000566      0.002172
     -0.78277      5.92761      6.08592         0.001254     -0.000903      0.001570
      3.30063     -1.71876      6.41491         0.000949      0.000566      0.002172
      7.21743     -1.89410      1.69269        -0.000296     -0.001924     -0.004219
      7.21743      1.89410      1.69269        -0.000296      0.001924     -0.004219
      4.94017     -0.00000      3.49066         0.002179      0.000000     -0.001771
      5.02611      4.18889      4.27159        -0.000004     -0.000000      0.001084
      2.32793     -0.00000      0.55250         0.003339     -0.000000     -0.000015
      3.42135      4.18889      0.64329         0.002153      0.000000     -0.000818
      1.41152      4.18889      3.95004        -0.000990     -0.000000      0.000145
      1.24537      0.00000      4.08407        -0.001822      0.000000     -0.002555
      5.21293      1.17268      7.34509        -0.003143     -0.000869      0.003596
      5.21293     -1.17268      7.34509        -0.003143      0.000869      0.003596
 -----------------------------------------------------------------------------------
    total drift:                                0.000775     -0.000074      0.000600
```

The levels, in eV, are:

```
on the mesh  k = 0.5000 0.0000 0.0000  highest filled 2.8983  lowest empty 4.5566
on the mesh  k = 0.0000 0.3333 0.0000  highest filled 2.7119  lowest empty 4.3026
```

The gap is 4.3026 − 2.8983 = 1.4043 eV.

Step 3:

```
point 1
DAV:  12    -0.341550230477E+03   -0.12873E-06   -0.15619E-06  2256   0.103E-02
   1 F= -.34155023E+03 E0= -.34155023E+03  d E =-.205313E-20
  in kB      -5.64591   -40.42512    -6.88498     0.00000    -0.00000    -0.27577
  largest force 1082.2 meV/Å
point 2
DAV:  20    -0.341600307958E+03    0.11059E-06   -0.13544E-06  2208   0.592E-03
   1 F= -.34160031E+03 E0= -.34160031E+03  d E =-.220490E-21
  in kB      -0.96462   -26.25789    -0.38101     0.00000    -0.00000     0.39024
  largest force 281.1 meV/Å
point 3
DAV:  11    -0.341603203623E+03   -0.22553E-06   -0.53269E-07  1904   0.615E-03
   1 F= -.34160320E+03 E0= -.34160320E+03  d E =-.580882E-16
  in kB      -0.40232   -28.97054    -0.91690     0.00000    -0.00000    -0.16872
  largest force 73.6 meV/Å
point 4
DAV:  12    -0.341606154434E+03   -0.51322E-06   -0.80636E-07  2040   0.592E-03
   1 F= -.34160615E+03 E0= -.34160615E+03  d E =-.659597E-14
  in kB      -1.13756   -30.21298    -0.93952     0.00000    -0.00000    -0.08451
  largest force 126.1 meV/Å
point 5
DAV:  10    -0.341606788880E+03    0.37051E-06   -0.13140E-06  1904   0.692E-03
   1 F= -.34160679E+03 E0= -.34160679E+03  d E =-.655197E-16
  in kB      -0.99809   -29.09682    -0.89985     0.00000    -0.00000    -0.00263
  largest force 22.4 meV/Å
point 6
DAV:   7    -0.341606911951E+03   -0.26443E-06   -0.10295E-06  2016   0.660E-03
   1 F= -.34160691E+03 E0= -.34160691E+03  d E =-.737532E-16
  in kB      -0.98538   -29.12408    -0.83707     0.00000    -0.00000    -0.03552
  largest force 12.1 meV/Å
point 7
DAV:   8    -0.341606988812E+03   -0.26740E-06   -0.15047E-07  1888   0.365E-03
   1 F= -.34160699E+03 E0= -.34160699E+03  d E =-.204870E-15
  in kB      -0.94924   -29.30090    -0.85662     0.00000    -0.00000    -0.04749
  largest force 9.9 meV/Å
```

The last point's cell, positions and forces are:

```
  volume of cell :      507.86
      direct lattice vectors                 reciprocal lattice vectors
     0.000000000  8.629107000  0.000000000     0.065175858  0.115886847  0.015039288
    -1.770252798  0.000000000  7.671756026     0.000217539 -0.000000000  0.130398451
     7.674506522 -4.314553500 -0.012803108     0.130351717 -0.000000000  0.030078575

 POSITION                                       TOTAL-FORCE (eV/Angst)
 -----------------------------------------------------------------------------------
      3.05548      2.16199      2.74686         0.000119     -0.000045     -0.000403
      3.05548      6.46712      2.74686         0.000119      0.000045     -0.000403
     -0.77525      2.55516      6.03988         0.000161      0.000891      0.000631
      3.27309      1.73167      6.38353        -0.001660     -0.000630     -0.000930
     -0.77525      6.07395      6.03988         0.000161     -0.000891      0.000631
      3.27309     -1.73167      6.38353        -0.001660      0.000630     -0.000930
      7.19084     -1.91925      1.68420        -0.001638     -0.001005      0.000688
      7.19084      1.91925      1.68420        -0.001638      0.001005      0.000688
      4.90240      0.00000      3.44269        -0.000002      0.000000      0.001426
      4.99430      4.31455      4.32318        -0.000086      0.000000      0.000281
      2.29062     -0.00000      0.52007         0.001144      0.000000      0.000147
      3.43954      4.31455      0.64182         0.000330      0.000000      0.001283
      1.40418      4.31455      3.90376        -0.001696      0.000000     -0.002697
      1.23847     -0.00000      4.04765        -0.001391      0.000000     -0.001415
      5.18995      1.17497      7.29897         0.003868     -0.009054      0.000503
      5.18995     -1.17497      7.29897         0.003868      0.009054      0.000503
 -----------------------------------------------------------------------------------
    total drift:                                0.000772     -0.000056     -0.002334
```

The levels, in eV, are:

```
on the mesh  k = 0.5000 0.0000 0.0000  highest filled 2.7711  lowest empty 4.4333
on the mesh  k = 0.0000 0.3333 0.0000  highest filled 2.6199  lowest empty 4.1933
```

The gap is 4.1933 − 2.7711 = 1.4222 eV.

Step 4:

```
point 1
DAV:  12    -0.341242884167E+03   -0.35637E-06   -0.78174E-07  2032   0.754E-03
   1 F= -.34124288E+03 E0= -.34124288E+03  d E =-.980765E-65
  in kB      -5.40170   -48.26865    -6.47005     0.00000     0.00000    -0.29134
  largest force 1045.9 meV/Å
point 2
DAV:  20    -0.341296220701E+03   -0.67781E-07   -0.57179E-06  3368   0.114E-02
   1 F= -.34129622E+03 E0= -.34129622E+03  d E =-.132419E-10
  in kB      -0.97970   -35.20732    -0.56670     0.00000     0.00000     0.14859
  largest force 208.9 meV/Å
point 3
DAV:   9    -0.341299022893E+03    0.59329E-06   -0.46330E-06  2864   0.886E-03
   1 F= -.34129902E+03 E0= -.34129902E+03  d E =-.233425E-17
  in kB      -0.64116   -37.68842    -0.81520     0.00000     0.00000    -0.07158
  largest force 22.5 meV/Å
point 4
DAV:   7    -0.341299053094E+03   -0.50867E-06   -0.43651E-06  3208   0.121E-02
   1 F= -.34129905E+03 E0= -.34129905E+03  d E =-.332238E-17
  in kB      -0.65292   -37.47770    -0.59521     0.00000     0.00000    -0.08352
  largest force 35.4 meV/Å
point 5
DAV:  10    -0.341299090800E+03   -0.39606E-06   -0.27194E-07  1880   0.380E-03
   1 F= -.34129909E+03 E0= -.34129909E+03  d E =-.770904E-17
  in kB      -1.29096   -37.37558    -1.02169     0.00000     0.00000     0.02642
  largest force 11.2 meV/Å
point 6
DAV:  10    -0.341299111718E+03    0.29402E-06   -0.57197E-07  1904   0.516E-03
   1 F= -.34129911E+03 E0= -.34129911E+03  d E =-.308108E-17
  in kB      -1.06123   -37.28103    -1.00470     0.00000     0.00000    -0.00725
  largest force 32.8 meV/Å
point 7
DAV:   8    -0.341299196681E+03   -0.50205E-06   -0.40120E-07  1896   0.572E-03
   1 F= -.34129920E+03 E0= -.34129920E+03  d E =-.615255E-17
  in kB      -0.98984   -37.49516    -0.93061     0.00000     0.00000    -0.00702
  largest force 2.9 meV/Å
```

The last point's cell, positions and forces are:

```
  volume of cell :      518.42
      direct lattice vectors                 reciprocal lattice vectors
    -0.000000000  8.887980200 -0.000000000     0.065558500  0.112511502  0.015164435
    -1.769045285 -0.000000000  7.647891581     0.000367323  0.000000000  0.130839958
     7.631732024 -4.443990100 -0.021425509     0.131117000  0.000000000  0.030328870

 POSITION                                       TOTAL-FORCE (eV/Angst)
 -----------------------------------------------------------------------------------
      3.03609      2.23395      2.73804         0.000120     -0.000185     -0.000180
      3.03609      6.65403      2.73804         0.000120      0.000185     -0.000180
     -0.76794      2.66371      6.01608         0.000043     -0.000226     -0.001014
      3.23763      1.74266      6.35926        -0.000781      0.000552     -0.000008
     -0.76794      6.22427      6.01608         0.000043      0.000226     -0.001014
      3.23763     -1.74266      6.35926        -0.000781     -0.000552     -0.000008
      7.14978     -1.94120      1.66761         0.001278     -0.000507      0.000064
      7.14978      1.94120      1.66761         0.001278      0.000507      0.000064
      4.86188     -0.00000      3.41014         0.000749     -0.000000     -0.000532
      4.94745      4.44399      4.40214         0.000080     -0.000000      0.000415
      2.26339      0.00000      0.48468         0.001379     -0.000000     -0.000510
      3.45519      4.44399      0.64375         0.000765     -0.000000     -0.000211
      1.38399      4.44399      3.85921         0.000055     -0.000000      0.000195
      1.22496      0.00000      4.01309        -0.000951      0.000000     -0.000976
      5.15716      1.17674      7.26510        -0.001698      0.001355      0.001947
      5.15716     -1.17674      7.26510        -0.001698     -0.001355      0.001947
 -----------------------------------------------------------------------------------
    total drift:                               -0.001280     -0.000014      0.003204
```

The levels, in eV, are:

```
on the mesh  k = 0.5000 0.0000 0.0000  highest filled 2.6460  lowest empty 4.3140
on the mesh  k = 0.0000 0.3333 0.0000  highest filled 2.5223  lowest empty 4.0808
```

The gap is 4.0808 − 2.6460 = 1.4348 eV.

Step 5:

```
point 1
DAV:  11    -0.340897965505E+03    0.61875E-06   -0.22308E-06  2440   0.886E-03
   1 F= -.34089797E+03 E0= -.34089797E+03  d E =-.640522E-67
  in kB      -0.17822   -43.30837     0.10301    -0.00000    -0.00000     0.07775
  largest force 75.1 meV/Å
point 2
DAV:  13    -0.340908903194E+03   -0.52870E-06   -0.71089E-07  1952   0.656E-03
   1 F= -.34090890E+03 E0= -.34090890E+03  d E =-.155353E-55
  in kB      -0.86849   -44.59573    -1.22893     0.00000    -0.00000     0.04578
  largest force 32.2 meV/Å
point 3
DAV:  12    -0.340910678543E+03   -0.42104E-06   -0.95768E-07  2094   0.752E-03
   1 F= -.34091068E+03 E0= -.34091068E+03  d E =-.205167E-49
  in kB      -0.91936   -44.09867    -1.16415     0.00000    -0.00000     0.01297
  largest force 24.4 meV/Å
point 4
DAV:   9    -0.340911452386E+03    0.59241E-06   -0.93373E-07  2024   0.642E-03
   1 F= -.34091145E+03 E0= -.34091145E+03  d E =-.448504E-50
  in kB      -0.90046   -43.82365    -0.94583    -0.00000    -0.00000    -0.05690
  largest force 20.4 meV/Å
point 5
DAV:   9    -0.340911753778E+03    0.60589E-07   -0.24483E-06  2584   0.683E-03
   1 F= -.34091175E+03 E0= -.34091175E+03  d E =-.479302E-52
  in kB      -0.96617   -43.64490    -0.97002    -0.00000    -0.00000    -0.07549
  largest force 16.1 meV/Å
point 6
DAV:  10    -0.340911837428E+03   -0.50248E-06   -0.76195E-07  1904   0.571E-03
   1 F= -.34091184E+03 E0= -.34091184E+03  d E =-.770299E-51
  in kB      -0.92710   -43.61584    -0.82835     0.00000    -0.00000    -0.01512
  largest force 5.5 meV/Å
```

The last point's cell, positions and forces are:

```
  volume of cell :      533.20
      direct lattice vectors                 reciprocal lattice vectors
     0.000000000  9.154619600  0.000000000     0.065562599  0.109234468  0.015074252
    -1.755972636  0.000000000  7.637269853     0.000157487 -0.000000000  0.130973052
     7.628408301 -4.577309800 -0.009172668     0.131125197 -0.000000000  0.030148504

 POSITION                                       TOTAL-FORCE (eV/Angst)
 -----------------------------------------------------------------------------------
      2.96535      2.20393      2.70833         0.000607     -0.005432     -0.000064
      2.96535      6.95069      2.70833         0.000607      0.005432     -0.000064
     -0.74770      2.77171      5.97995        -0.001783      0.001347      0.001168
      3.24990      1.76830      6.36976         0.000455     -0.000153      0.003149
     -0.74770      6.38291      5.97995        -0.001783     -0.001347      0.001168
      3.24990     -1.76830      6.36976         0.000455      0.000153      0.003149
      7.18846     -1.90928      1.66034         0.001186     -0.000581     -0.000516
      7.18846      1.90928      1.66034         0.001186      0.000581     -0.000516
      4.86293      0.00000      3.39393         0.000764     -0.000000     -0.001271
      4.97373      4.57731      4.62233        -0.001739     -0.000000     -0.001210
      2.28151      0.00000      0.46935         0.001110      0.000000      0.000370
      3.38612      4.57731      0.65666         0.001900      0.000000      0.001590
      1.41856      4.57731      3.86260         0.000733     -0.000000     -0.000382
      1.24749      0.00000      3.99411        -0.000709      0.000000      0.000940
      5.18061      1.17688      7.24475        -0.001495     -0.000626     -0.003755
      5.18061     -1.17688      7.24475        -0.001495      0.000626     -0.003755
 -----------------------------------------------------------------------------------
    total drift:                                0.001173      0.000021     -0.001179
```

The levels, in eV, are:

```
on the mesh  k = 0.0000 0.0000 0.5000  highest filled 2.4809  lowest empty 3.9552
on the mesh  k = 0.0000 0.3333 0.0000  highest filled 2.3884  lowest empty 3.9453
```

The gap is 3.9453 − 2.4809 = 1.4644 eV.

Step 6:

```
point 1
DAV:  11    -0.340398379887E+03   -0.38034E-06   -0.13706E-06  2184   0.605E-03
   1 F= -.34039838E+03 E0= -.34039838E+03  d E =-.256317E-16
  in kB      -4.92588   -60.61558    -5.56643    -0.00000     0.00000    -0.25606
  largest force 1003.0 meV/Å
point 2
DAV:  15    -0.340459495466E+03    0.68323E-06   -0.36404E-07  1912   0.480E-03
   1 F= -.34045950E+03 E0= -.34045950E+03  d E =-.737162E-33
  in kB      -0.22935   -47.30574    -0.30099    -0.00000     0.00000     0.01502
  largest force 221.6 meV/Å
point 3
DAV:  13    -0.340471363141E+03   -0.32171E-06   -0.29017E-07  1912   0.566E-03
   1 F= -.34047136E+03 E0= -.34047136E+03  d E =-.657094E-41
  in kB      -0.59986   -46.55033    -0.06870    -0.00000     0.00000    -0.01240
  largest force 54.4 meV/Å
point 4
DAV:  13    -0.340478942803E+03   -0.37223E-06   -0.55657E-07  1928   0.715E-03
   1 F= -.34047894E+03 E0= -.34047894E+03  d E =-.663197E-40
  in kB      -0.80402   -44.14851    -0.10402     0.00000     0.00000     0.08134
  largest force 82.4 meV/Å
point 5
DAV:  11    -0.340481031572E+03   -0.76554E-06   -0.12333E-06  2160   0.845E-03
   1 F= -.34048103E+03 E0= -.34048103E+03  d E =-.418793E-37
  in kB      -1.26995   -43.35605    -1.11329    -0.00000     0.00000     0.04881
  largest force 46.1 meV/Å
point 6
DAV:  13    -0.340478981355E+03    0.21838E-06   -0.24005E-07  1920   0.513E-03
   1 F= -.34047898E+03 E0= -.34047898E+03  d E =-.205306E-40
  in kB      -1.11453   -41.47378    -1.06319     0.00000     0.00000    -0.11697
  largest force 60.5 meV/Å
point 7
DAV:  13    -0.340481858382E+03    0.24435E-06   -0.20808E-07  1912   0.492E-03
   1 F= -.34048186E+03 E0= -.34048186E+03  d E =-.447769E-36
  in kB      -0.86020   -42.83042    -0.69292    -0.00000     0.00000     0.04055
  largest force 13.1 meV/Å
point 8
DAV:   9    -0.340481956456E+03   -0.95908E-07   -0.72328E-07  1920   0.555E-03
   1 F= -.34048196E+03 E0= -.34048196E+03  d E =-.196506E-34
  in kB      -0.84809   -42.95434    -0.74953    -0.00000     0.00000    -0.06296
  largest force 8.5 meV/Å
```

The last point's cell, positions and forces are:

```
  volume of cell :      555.79
      direct lattice vectors                 reciprocal lattice vectors
    -0.000000000  9.429258200 -0.000000000     0.065743033  0.106052881  0.014354729
    -1.692231431 -0.000000000  7.750228248    -0.000792562  0.000000000  0.128855405
     7.595168329 -4.714629100  0.046716258     0.131486066  0.000000000  0.028709458

 POSITION                                       TOTAL-FORCE (eV/Angst)
 -----------------------------------------------------------------------------------
      2.85044      2.06680      2.73757        -0.002900      0.001764      0.002386
      2.85044     -2.06680      2.73757        -0.002900     -0.001764      0.002386
     -0.66954      2.89644      6.01662         0.000255     -0.002112     -0.001369
      3.28422      1.79384      6.51994        -0.002677      0.000290     -0.000029
     -0.66954      6.53281      6.01662         0.000255      0.002112     -0.001369
      3.28422     -1.79384      6.51994        -0.002677     -0.000290     -0.000029
      7.23526     -1.83637      1.65550         0.000313      0.001596     -0.000400
      7.23526      1.83637      1.65550         0.000313     -0.001596     -0.000400
      4.87770     -0.00000      3.47921        -0.000265      0.000000     -0.000486
      5.01633      4.71463      5.20295         0.000480     -0.000000      0.001113
      2.31977     -0.00000      0.54525         0.001261      0.000000     -0.001604
      3.24705      4.71463      0.61503        -0.001601     -0.000000     -0.001018
      1.49791      4.71463      3.89621         0.000672      0.000000     -0.000925
      1.25965     -0.00000      4.10061         0.002266      0.000000     -0.003251
      5.23362      1.17419      7.34611         0.003603     -0.007298      0.002498
      5.23362     -1.17419      7.34611         0.003603      0.007298      0.002498
 -----------------------------------------------------------------------------------
    total drift:                               -0.000402     -0.000149      0.002728
```

The levels, in eV, are:

```
on the mesh  k = 0.0000 0.0000 0.5000  highest filled 2.2316  lowest empty 3.7580
```

The gap is 3.7580 − 2.2316 = 1.5264 eV.

Step 7:

```
point 1
DAV:  12    -0.339957220712E+03    0.31282E-06   -0.29699E-07  1968   0.565E-03
   1 F= -.33995722E+03 E0= -.33995722E+03  d E =-.150096E-14
  in kB      -4.78103   -59.28868    -4.80514    -0.00000    -0.00000    -0.25936
  largest force 1035.2 meV/Å
point 2
DAV:  16    -0.340037013551E+03    0.67563E-06   -0.54722E-07  1976   0.571E-03
   1 F= -.34003701E+03 E0= -.34003701E+03  d E =-.110620E-20
  in kB      -0.35694   -44.71482     0.10046    -0.00000    -0.00000     0.03305
  largest force 213.8 meV/Å
point 3
DAV:  13    -0.340058101567E+03   -0.77407E-06   -0.29211E-07  2056   0.496E-03
   1 F= -.34005810E+03 E0= -.34005810E+03  d E =-.105882E-20
  in kB      -0.71840   -42.60265     0.04169    -0.00000    -0.00000     0.11115
  largest force 78.8 meV/Å
point 4
DAV:  13    -0.340055947859E+03    0.15697E-06   -0.81758E-07  2192   0.605E-03
   1 F= -.34005595E+03 E0= -.34005595E+03  d E =-.210838E-20
  in kB      -1.09774   -40.09603     0.17241    -0.00000    -0.00000     0.16270
  largest force 291.5 meV/Å
point 5
DAV:  14    -0.340067308275E+03   -0.57359E-06   -0.26148E-07  1936   0.495E-03
   1 F= -.34006731E+03 E0= -.34006731E+03  d E =-.262485E-33
  in kB      -1.04781   -36.85901    -0.55760    -0.00000    -0.00000     0.24031
  largest force 101.1 meV/Å
point 6
DAV:  14    -0.340043675538E+03    0.43733E-06   -0.12191E-06  2328   0.740E-03
   1 F= -.34004368E+03 E0= -.34004368E+03  d E =-.806208E-39
  in kB      -0.53236   -35.62396    -0.61962    -0.00000    -0.00000     0.21095
  largest force 575.2 meV/Å
point 7
DAV:  12    -0.340075790907E+03   -0.23178E-06   -0.45080E-06  2808   0.125E-02
   1 F= -.34007579E+03 E0= -.34007579E+03  d E =-.142661E-32
  in kB      -0.86693   -37.69734    -0.73955    -0.00000    -0.00000     0.09599
  largest force 132.4 meV/Å
point 8
DAV:  11    -0.340078338558E+03   -0.13112E-06   -0.13210E-06  2160   0.685E-03
   1 F= -.34007834E+03 E0= -.34007834E+03  d E =-.201572E-27
  in kB      -0.86518   -38.13717    -0.58113    -0.00000    -0.00000     0.04142
  largest force 19.7 meV/Å
point 9
DAV:  12    -0.340079510197E+03   -0.35433E-06   -0.39692E-07  2072   0.529E-03
   1 F= -.34007951E+03 E0= -.34007951E+03  d E =-.253586E-30
  in kB      -0.73974   -37.52938    -0.96995    -0.00000    -0.00000     0.03944
  largest force 41.5 meV/Å
point 10
DAV:  11    -0.340080165798E+03   -0.67040E-06   -0.45189E-07  2048   0.631E-03
   1 F= -.34008017E+03 E0= -.34008017E+03  d E =-.132320E-29
  in kB      -0.89025   -37.27426    -0.97461    -0.00000    -0.00000     0.00597
  largest force 30.7 meV/Å
point 11
DAV:   8    -0.340080437133E+03    0.47188E-06   -0.29007E-06  2872   0.106E-02
   1 F= -.34008044E+03 E0= -.34008044E+03  d E =-.179212E-28
  in kB      -0.78716   -37.10582    -0.71266    -0.00000    -0.00000    -0.02560
  largest force 23.1 meV/Å
point 12
DAV:  10    -0.340080459071E+03    0.29706E-06   -0.68752E-07  1896   0.623E-03
   1 F= -.34008046E+03 E0= -.34008046E+03  d E =-.706643E-29
  in kB      -0.95954   -37.24547    -0.88143    -0.00000    -0.00000    -0.06854
  largest force 26.1 meV/Å
point 13
DAV:   9    -0.340080522687E+03   -0.18467E-06   -0.67100E-07  1936   0.551E-03
   1 F= -.34008052E+03 E0= -.34008052E+03  d E =-.156552E-29
  in kB      -0.89903   -37.12477    -0.83730    -0.00000    -0.00000    -0.07383
  largest force 8.5 meV/Å
```

The last point's cell, positions and forces are:

```
  volume of cell :      586.28
      direct lattice vectors                 reciprocal lattice vectors
     0.000000032  9.712135900  0.000000007     0.066280233  0.102963963  0.012567971
    -1.517359999 -0.000000001  8.002164720    -0.003314630 -0.000000000  0.124337670
     7.505786239 -4.856067975  0.200091414     0.132560465 -0.000000000  0.025135942

 POSITION                                       TOTAL-FORCE (eV/Angst)
 -----------------------------------------------------------------------------------
      2.78975      1.92476      3.00940        -0.000644     -0.002231     -0.001031
      2.78975     -1.92476      3.00940        -0.000644      0.002231     -0.001031
     -0.56643      3.04449      6.03192         0.000512      0.002336      0.002620
      3.32458      1.81461      6.95419         0.001750     -0.001064     -0.000645
     -0.56643      6.66765      6.03192         0.000512     -0.002336      0.002620
      3.32458     -1.81461      6.95419         0.001750      0.001064     -0.000645
     -0.17061      3.08639      1.45769        -0.002360      0.000580     -0.003301
     -0.17061      6.62575      1.45769        -0.002360     -0.000580     -0.003301
      4.95443     -0.00000      3.64987        -0.000226      0.000000      0.000612
      5.06114      4.85607      6.02543        -0.000010      0.000000     -0.000936
      2.26871     -0.00000      0.84178         0.000958     -0.000000      0.003016
      3.04244      4.85607      0.41327         0.000189      0.000000     -0.001096
      1.66528      4.85607      3.91183         0.002172     -0.000000      0.000461
      1.35058     -0.00000      4.53513        -0.002308      0.000000      0.000178
      5.33008      1.17139      7.61720         0.000355     -0.008422      0.001240
      5.33008     -1.17139      7.61720         0.000355      0.008422      0.001240
 -----------------------------------------------------------------------------------
    total drift:                                0.006515     -0.000398      0.003225
```

The levels, in eV, are:

```
on the mesh  k = 0.0000 0.0000 0.5000  highest filled 1.8801  lowest empty 3.3997
```

The gap is 3.3997 − 1.8801 = 1.5196 eV.

The table follows the longest of each kind of bond that the unstrained crystal has, which are the contacts within 1.2 times an atom's nearest distance and under 1 Å longer than the sum of the covalent radii, or else under 1.1 times that sum, counting only a cation's distances to anions. Together, the steps are:

| strain (%) | stress (GPa) | energy (meV/atom) | volume (Å³/atom) | space group | gap on the mesh (eV) | longest Cs–F (Å) | longest Cs–S (Å) | longest Re–S (Å) |
| --- | --- | --- | --- | --- | --- | --- | --- | --- |
| 0.00 | 0.008 | 0.00 | 30.090 | Cm | 1.359 | 3.125 | 3.837 | 2.204 |
| 3.00 | 1.014 | 2.90 | 30.617 | Cm | 1.385 | 3.177 | 3.899 | 2.205 |
| 6.09 | 1.944 | 11.34 | 31.150 | Cm | 1.404 | 3.232 | 3.968 | 2.207 |
| 9.27 | 2.838 | 25.22 | 31.741 | Cm | 1.422 | 3.298 | 4.039 | 2.209 |
| 12.55 | 3.659 | 44.46 | 32.402 | Cm | 1.435 | 3.363 | 4.121 | 2.212 |
| 15.93 | 4.274 | 68.67 | 33.325 | Cm | 1.464 | 3.651 | 4.187 | 2.216 |
| 19.41 | 4.211 | 95.54 | 34.737 | Cm | 1.526 | 4.217 | 4.313 | 2.219 |
| 22.99 | 3.633 | 120.63 | 36.643 | Cm | 1.520 | 4.780 | 4.616 | 2.218 |

In the relaxed steps the other five stresses stay within 0.012 GPa of the unstrained cell's. The first step's rise in stress over its strain is 33.5 GPa, where the elastic tensor, calculated separately, gives 35.5 for a very small one. The work of a step is the mean of stress times volume at its two ends, times its logarithmic strain, summed over the components. Up to step 5 that comes to 68.5 meV per atom, against a rise in energy of 68.7.

The highest stress is 4.27 GPa, at step 5, so the peak lies at a strain between 12.6 and 19.4%. If the curve bends downwards, no step rises by more than the one before it, so the peak is at most 2 × 4.274 − 3.659 = 4.89 GPa. The strength is then 4.27 to 4.89 GPa. At step 6 the bond that has stretched most in proportion, which need not be the longest, is Cs–F, from 3.12 Å at rest to 4.22.

### The pull along [1 0 0]

In Cartesian axes the pull is along (1.00, 0.00, 0.00). Each step adds a strain of 3% to the last cell. Step 6, where the stress falls, started without a guess.

Step 1:

```
point 1
DAV:  11    -0.341982939652E+03    0.89562E-07   -0.24558E-06  2648   0.746E-03
   1 F= -.34198294E+03 E0= -.34198294E+03  d E =-.271628E-18
  in kB      -6.42522    -1.14732    -1.90221    -0.00000     0.00000     0.62883
  largest force 81.8 meV/Å
point 2
DAV:  12    -0.341987379348E+03   -0.17347E-06   -0.12640E-06  2088   0.595E-03
   1 F= -.34198738E+03 E0= -.34198738E+03  d E =-.807813E-56
  in kB      -5.64095    -0.81380    -0.74991     0.00000     0.00000    -0.00909
  largest force 47.5 meV/Å
point 3
DAV:   9    -0.341988794184E+03    0.56912E-06   -0.12477E-06  2376   0.595E-03
   1 F= -.34198879E+03 E0= -.34198879E+03  d E =-.630998E-63
  in kB      -6.09547    -1.15478    -0.95187     0.00000     0.00000    -0.15140
  largest force 12.1 meV/Å
point 4
DAV:   8    -0.341988920054E+03    0.33613E-06   -0.30291E-06  2536   0.877E-03
   1 F= -.34198892E+03 E0= -.34198892E+03  d E =-.107188E-62
  in kB      -5.82208    -1.05466    -0.90883     0.00000     0.00000     0.01786
  largest force 12.1 meV/Å
point 5
DAV:   9    -0.341988967806E+03   -0.28738E-06   -0.40299E-07  1904   0.616E-03
   1 F= -.34198897E+03 E0= -.34198897E+03  d E =-.238164E-62
  in kB      -5.89229    -1.08310    -0.97052     0.00000     0.00000    -0.01081
  largest force 2.9 meV/Å
```

The last point's cell, positions and forces are:

```
  volume of cell :      484.91
      direct lattice vectors                 reciprocal lattice vectors
    -0.000000000  7.871807056 -0.000000000     0.062129105  0.127035634  0.014646331
    -1.804449085 -0.000000000  7.654395164    -0.000612221  0.000000000  0.130499570
     8.038867446 -3.935903528  0.037713243     0.124258210  0.000000000  0.029292662

 POSITION                                       TOTAL-FORCE (eV/Angst)
 -----------------------------------------------------------------------------------
      3.20511      1.96339      2.75492         0.000747      0.000195     -0.000930
      3.20511      5.90841      2.75492         0.000747     -0.000195     -0.000930
     -0.87212      2.23160      5.97183         0.000958      0.000306      0.000584
      3.53631      1.70427      6.47847        -0.000852     -0.001240     -0.000278
     -0.87212      5.64021      5.97183         0.000958     -0.000306      0.000584
      3.53631     -1.70427      6.47847        -0.000852      0.001240     -0.000278
     -0.39319      2.14073      1.71856        -0.000895      0.000262      0.000631
     -0.39319      5.73108      1.71856        -0.000895     -0.000262      0.000631
      5.19270     -0.00000      3.45079         0.000520      0.000000     -0.000754
      5.28736      3.93590      4.04240        -0.001065     -0.000000      0.002647
      2.42708     -0.00000      0.57095         0.000199     -0.000000      0.000409
      3.26345      3.93590      0.60667        -0.000917     -0.000000      0.000717
      1.57144      3.93590      4.09151         0.000087     -0.000000      0.001777
      1.38504     -0.00000      4.13788        -0.000399     -0.000000      0.000030
      5.48766      1.16936      7.33532         0.000829      0.000405     -0.002420
      5.48766     -1.16936      7.33532         0.000829     -0.000405     -0.002420
 -----------------------------------------------------------------------------------
    total drift:                                0.001528      0.000045     -0.001739
```

The levels, in eV, are:

```
on the mesh  k = 0.5000 0.0000 0.0000  highest filled 3.1301  lowest empty 4.7630
on the mesh  k = 0.0000 0.0000 0.5000  highest filled 2.9862  lowest empty 4.4653
```

The gap is 4.4653 − 3.1301 = 1.3352 eV.

Step 2:

```
point 1
DAV:  12    -0.341815772662E+03   -0.51947E-06   -0.33871E-07  1928   0.553E-03
   1 F= -.34181577E+03 E0= -.34181577E+03  d E =-.364842E-48
  in kB     -33.22809    -5.97811   -11.80309    -0.00000    -0.00000    -0.41027
  largest force 931.8 meV/Å
point 2
DAV:  14    -0.341887475642E+03   -0.29851E-06   -0.27549E-07  1904   0.497E-03
   1 F= -.34188748E+03 E0= -.34188748E+03  d E =-.256073E-20
  in kB      -5.82561     1.50908    -0.05627    -0.00000    -0.00000    -0.02903
  largest force 301.4 meV/Å
point 3
DAV:  14    -0.341912432043E+03   -0.72913E-06   -0.48430E-07  1904   0.507E-03
   1 F= -.34191243E+03 E0= -.34191243E+03  d E =-.149513E-31
  in kB     -10.73931    -0.66662     0.18941    -0.00000     0.00000    -0.20477
  largest force 113.4 meV/Å
point 4
DAV:  11    -0.341906862813E+03    0.52418E-06   -0.34207E-06  2936   0.985E-03
   1 F= -.34190686E+03 E0= -.34190686E+03  d E =-.296539E-42
  in kB     -15.82082    -1.38750    -2.75795    -0.00000    -0.00000     0.14829
  largest force 199.5 meV/Å
point 5
DAV:  12    -0.341916250826E+03   -0.46776E-06   -0.44603E-07  1896   0.495E-03
   1 F= -.34191625E+03 E0= -.34191625E+03  d E =-.166508E-32
  in kB     -12.83089    -1.27969    -1.17044    -0.00000    -0.00000    -0.07537
  largest force 24.1 meV/Å
point 6
DAV:   8    -0.341916577851E+03   -0.19239E-06   -0.56228E-07  1928   0.491E-03
   1 F= -.34191658E+03 E0= -.34191658E+03  d E =-.323968E-34
  in kB     -12.31188    -1.01761    -0.94317    -0.00000    -0.00000    -0.03471
  largest force 8.8 meV/Å
```

The last point's cell, positions and forces are:

```
  volume of cell :      488.69
      direct lattice vectors                 reciprocal lattice vectors
    -0.000000024  7.839167584 -0.000000006     0.060276558  0.127564565  0.014727990
    -1.836257832 -0.000000000  7.515166841    -0.000981789  0.000000000  0.132824354
     8.280144205 -3.919583767  0.061203794     0.120553116  0.000000000  0.029455980

 POSITION                                       TOTAL-FORCE (eV/Angst)
 -----------------------------------------------------------------------------------
      3.28120      1.94997      2.70053        -0.000583     -0.000026     -0.000729
      3.28120      5.88920      2.70053        -0.000583      0.000026     -0.000729
     -0.93086      2.22112      5.81124        -0.000715     -0.002474     -0.003705
      3.71154      1.70737      6.44192        -0.001252      0.002698      0.000911
     -0.93086      5.61805      5.81124        -0.000715      0.002474     -0.003705
      3.71154     -1.70737      6.44192        -0.001252     -0.002698      0.000911
     -0.33730      2.14670      1.72520        -0.001042     -0.000399     -0.003485
     -0.33730      5.69247      1.72520        -0.001042      0.000399     -0.003485
      5.34139      0.00000      3.32296        -0.001000     -0.000000     -0.002587
      5.44965      3.91958      3.92951        -0.001060     -0.000000      0.000169
      2.43285      0.00000      0.54990         0.005213      0.000000      0.001088
      3.26050      3.91958      0.57334         0.001124      0.000000      0.001561
      1.67000      3.91958      4.08019        -0.000336     -0.000000     -0.000916
      1.48723      0.00000      4.12123        -0.001752     -0.000000     -0.001478
      5.69313      1.16965      7.23161         0.002497     -0.002460      0.008091
      5.69313     -1.16965      7.23161         0.002497      0.002460      0.008091
 -----------------------------------------------------------------------------------
    total drift:                               -0.003837      0.000312      0.004413
```

The levels, in eV, are:

```
on the mesh  k = 0.5000 0.0000 0.0000  highest filled 3.0979  lowest empty 4.7183
on the mesh  k = 0.0000 0.0000 0.5000  highest filled 2.9495  lowest empty 4.4051
```

The gap is 4.4051 − 3.0979 = 1.3072 eV.

Step 3:

```
point 1
DAV:  10    -0.341778279376E+03    0.59529E-06   -0.29598E-06  2712   0.134E-02
   1 F= -.34177828E+03 E0= -.34177828E+03  d E =-.507277E-30
  in kB     -19.33909    -1.08416    -1.12491    -0.00000    -0.00000    -0.28609
  largest force 35.6 meV/Å
point 2
DAV:  11    -0.341780878164E+03    0.55082E-06   -0.59853E-07  1904   0.523E-03
   1 F= -.34178088E+03 E0= -.34178088E+03  d E =-.205681E-16
  in kB     -18.73196    -0.98216    -0.24874     0.00000    -0.00000     0.07786
  largest force 34.8 meV/Å
point 3
DAV:  11    -0.341781503322E+03   -0.16760E-06   -0.19295E-07  1832   0.436E-03
   1 F= -.34178150E+03 E0= -.34178150E+03  d E =-.142643E-16
  in kB     -18.86435    -1.03263    -0.65074     0.00000    -0.00000     0.07791
  largest force 21.9 meV/Å
point 4
DAV:  10    -0.341781713015E+03   -0.83846E-07   -0.32612E-07  1880   0.522E-03
   1 F= -.34178171E+03 E0= -.34178171E+03  d E =-.316491E-16
  in kB     -18.95616    -1.03140    -0.84437     0.00000    -0.00000     0.02168
  largest force 15.6 meV/Å
point 5
DAV:   9    -0.341781769250E+03   -0.31970E-06   -0.30443E-06  2792   0.767E-03
   1 F= -.34178177E+03 E0= -.34178177E+03  d E =-.129583E-15
  in kB     -18.96038    -1.04682    -0.91232     0.00000    -0.00000     0.00553
  largest force 9.2 meV/Å
```

The last point's cell, positions and forces are:

```
  volume of cell :      493.80
      direct lattice vectors                 reciprocal lattice vectors
    -0.000000000  7.809839067  0.000000000     0.058511803  0.128043612  0.014919739
    -1.886673946  0.000000000  7.399103655    -0.001036073 -0.000000000  0.134887321
     8.528580659 -3.904919534  0.065508268     0.117023607 -0.000000000  0.029839478

 POSITION                                       TOTAL-FORCE (eV/Angst)
 -----------------------------------------------------------------------------------
      3.34971      1.93637      2.65284        -0.000245      0.000147     -0.001484
      3.34971      5.87347      2.65284        -0.000245     -0.000147     -0.001484
     -0.99926      2.21419      5.67534        -0.000021     -0.000550     -0.000064
      3.88401      1.71343      6.40225        -0.001571      0.001918     -0.001516
     -0.99926      5.59565      5.67534        -0.000021      0.000550     -0.000064
      3.88401     -1.71343      6.40225        -0.001571     -0.001918     -0.001516
     -0.29388      2.14652      1.72688        -0.001680     -0.001667     -0.001651
     -0.29388      5.66331      1.72688        -0.001680      0.001667     -0.001651
      5.49569      0.00000      3.16935         0.000858      0.000000      0.008181
      5.58506      3.90492      3.85278         0.008525     -0.000000     -0.003465
      2.40876     -0.00000      0.53948         0.002051      0.000000     -0.000249
      3.29923      3.90492      0.54430        -0.000146     -0.000000     -0.000640
      1.73543      3.90492      4.04350        -0.003661      0.000000      0.001132
      1.60290      0.00000      4.12106        -0.007941      0.000000     -0.002920
      5.89155      1.16962      7.12766         0.003675      0.002752      0.003694
      5.89155     -1.16962      7.12766         0.003675     -0.002752      0.003694
 -----------------------------------------------------------------------------------
    total drift:                               -0.004993     -0.000075     -0.001078
```

The levels, in eV, are:

```
on the mesh  k = 0.5000 0.0000 0.0000  highest filled 3.0640  lowest empty 4.6617
on the mesh  k = 0.0000 0.0000 0.5000  highest filled 2.9038  lowest empty 4.3460
```

The gap is 4.3460 − 3.0640 = 1.2820 eV.

Step 4:

```
point 1
DAV:  13    -0.341574403146E+03    0.20372E-06   -0.28563E-07  1920   0.377E-03
   1 F= -.34157440E+03 E0= -.34157440E+03  d E =-.106744E-18
  in kB     -23.43296    -0.58722     0.05871     0.00000     0.00000     0.06436
  largest force 62.2 meV/Å
point 2
DAV:  10    -0.341581345017E+03    0.49234E-06   -0.34001E-06  2838   0.972E-03
   1 F= -.34158135E+03 E0= -.34158135E+03  d E =-.478997E-20
  in kB     -26.67892    -0.78217    -1.96732     0.00000     0.00000     0.16923
  largest force 46.2 meV/Å
point 3
DAV:   9    -0.341583371960E+03    0.90646E-07   -0.15667E-06  2248   0.665E-03
   1 F= -.34158337E+03 E0= -.34158337E+03  d E =-.138374E-18
  in kB     -25.65170    -1.15119    -1.34333     0.00000     0.00000    -0.18204
  largest force 30.7 meV/Å
point 4
DAV:   8    -0.341583902554E+03    0.64652E-07   -0.12427E-06  2184   0.655E-03
   1 F= -.34158390E+03 E0= -.34158390E+03  d E =-.692290E-18
  in kB     -25.41048    -1.09875    -1.10200     0.00000     0.00000    -0.09896
  largest force 25.3 meV/Å
point 5
DAV:   9    -0.341584432052E+03    0.59037E-06   -0.16613E-06  2336   0.726E-03
   1 F= -.34158443E+03 E0= -.34158443E+03  d E =-.145746E-18
  in kB     -25.07160    -0.87658    -0.73370     0.00000     0.00000    -0.01616
  largest force 12.6 meV/Å
point 6
DAV:   9    -0.341584704594E+03   -0.68590E-06   -0.42244E-07  1944   0.502E-03
   1 F= -.34158470E+03 E0= -.34158470E+03  d E =-.108793E-18
  in kB     -25.14855    -0.93956    -0.84797     0.00000     0.00000    -0.05182
  largest force 9.4 meV/Å
```

The last point's cell, positions and forces are:

```
  volume of cell :      500.34
      direct lattice vectors                 reciprocal lattice vectors
    -0.000000000  7.783174365  0.000000000     0.056806336  0.128482282  0.015108735
    -1.942536951  0.000000000  7.303616495    -0.001017669 -0.000000000  0.136647802
     8.784435011 -3.891587183  0.065421063     0.113612673  0.000000000  0.030217470

 POSITION                                       TOTAL-FORCE (eV/Angst)
 -----------------------------------------------------------------------------------
      3.41551      1.92325      2.60286         0.000145      0.000716     -0.000599
      3.41551      5.85992      2.60286         0.000145     -0.000716     -0.000599
     -1.05417      2.21145      5.58416        -0.003478      0.001964      0.004090
      4.07463      1.71901      6.33760         0.009214     -0.000992      0.001838
     -1.05417      5.57173      5.58416        -0.003478     -0.001964      0.004090
      4.07463     -1.71901      6.33760         0.009214      0.000992      0.001838
     -0.29255      2.13768      1.73642        -0.004242      0.001230     -0.005671
     -0.29255      5.64549      1.73642        -0.004242     -0.001230     -0.005671
      5.64121     -0.00000      3.05197        -0.000900      0.000000      0.000799
      5.74306      3.89159      3.80403         0.000919      0.000000     -0.003163
      2.35363     -0.00000      0.54987         0.002297     -0.000000      0.001365
      3.40203      3.89159      0.50792         0.000115      0.000000      0.001875
      1.77825      3.89159      3.97002         0.001027      0.000000     -0.000206
      1.72278     -0.00000      4.13909        -0.002192     -0.000000     -0.002663
      6.09178      1.16952      7.04103        -0.002272     -0.000175      0.001338
      6.09178     -1.16952      7.04103        -0.002272      0.000175      0.001338
 -----------------------------------------------------------------------------------
    total drift:                               -0.002769     -0.000047      0.004818
```

The levels, in eV, are:

```
on the mesh  k = 0.5000 0.0000 0.0000  highest filled 3.0252  lowest empty 4.5973
on the mesh  k = 0.0000 0.0000 0.5000  highest filled 2.8463  lowest empty 4.2854
```

The gap is 4.2854 − 3.0252 = 1.2602 eV.

Step 5:

```
point 1
DAV:  12    -0.341327980309E+03    0.54060E-07   -0.64721E-07  1966   0.988E-03
   1 F= -.34132798E+03 E0= -.34132798E+03  d E =-.699723E-44
  in kB     -25.75348    -0.56588     0.76783     0.00000     0.00000    -0.04992
  largest force 68.4 meV/Å
point 2
DAV:  12    -0.341335921287E+03   -0.38013E-06   -0.24622E-07  1904   0.416E-03
   1 F= -.34133592E+03 E0= -.34133592E+03  d E =-.471616E-34
  in kB     -29.44899    -0.70733    -1.31233     0.00000    -0.00000     0.02890
  largest force 23.7 meV/Å
point 3
DAV:   8    -0.341337046507E+03    0.12344E-06   -0.38266E-06  3014   0.780E-03
   1 F= -.34133705E+03 E0= -.34133705E+03  d E =-.202553E-33
  in kB     -28.73640    -1.05775    -0.98379     0.00000    -0.00000    -0.00805
  largest force 6.2 meV/Å
point 4
DAV:   8    -0.341337220962E+03    0.33513E-06   -0.10706E-06  2126   0.692E-03
   1 F= -.34133722E+03 E0= -.34133722E+03  d E =-.839193E-34
  in kB     -28.72000    -1.06517    -0.92032     0.00000    -0.00000    -0.00595
  largest force 5.1 meV/Å
```

The last point's cell, positions and forces are:

```
  volume of cell :      509.94
      direct lattice vectors                 reciprocal lattice vectors
     0.000000000  7.779668403  0.000000000     0.055117256  0.128540183  0.015126228
    -1.982979900  0.000000000  7.225622171    -0.001318816 -0.000000000  0.138034454
     9.047845263 -3.889834202  0.086445423     0.110234513 -0.000000000  0.030252457

 POSITION                                       TOTAL-FORCE (eV/Angst)
 -----------------------------------------------------------------------------------
      3.47868      1.91367      2.55550        -0.001680     -0.002114     -0.001063
      3.47868      5.86600      2.55550        -0.001680      0.002114     -0.001063
     -1.07721      2.22107      5.53756         0.001925      0.001549      0.001773
      4.30285      1.72604      6.26322         0.001969     -0.002828     -0.000503
     -1.07721      5.55860      5.53756         0.001925     -0.001549      0.001773
      4.30285     -1.72604      6.26322         0.001969      0.002828     -0.000503
     -0.34576      2.13109      1.75344        -0.001232      0.001890     -0.003237
     -0.34576      5.64858      1.75344        -0.001232     -0.001890     -0.003237
      5.77764     -0.00000      2.98065        -0.000966      0.000000      0.001382
      5.95754      3.88983      3.80083         0.000305     -0.000000     -0.001226
      2.25689      0.00000      0.59417         0.001524     -0.000000     -0.002725
      3.59592      3.88983      0.47497         0.001989      0.000000      0.002611
      1.79413      3.88983      3.85449         0.003097     -0.000000      0.000717
      1.89502      0.00000      4.20163        -0.002927     -0.000000     -0.003440
      6.31067      1.16884      6.99225        -0.002494      0.001060      0.004373
      6.31067     -1.16884      6.99225        -0.002494     -0.001060      0.004373
 -----------------------------------------------------------------------------------
    total drift:                               -0.015585      0.000150     -0.000765
```

The levels, in eV, are:

```
on the mesh  k = 0.5000 0.0000 0.0000  highest filled 2.9563  lowest empty 4.5109
on the mesh  k = 0.0000 0.0000 0.5000  highest filled 2.7598  lowest empty 4.2044
```

The gap is 4.2044 − 2.9563 = 1.2481 eV.

Step 6:

```
point 1
DAV:  11    -0.340948354480E+03   -0.51969E-08   -0.36307E-06  2932   0.122E-02
   1 F= -.34094835E+03 E0= -.34094835E+03  d E =-.726590E-23
  in kB     -53.22408    -4.93449   -10.48019    -0.00000    -0.00000    -0.34476
  largest force 930.8 meV/Å
point 2
DAV:  13    -0.341055338766E+03    0.11352E-06   -0.23701E-06  2344   0.752E-03
   1 F= -.34105534E+03 E0= -.34105534E+03  d E =-.292724E-13
  in kB     -30.21227    -0.72994     0.01497    -0.00000    -0.00000     0.46627
  largest force 112.8 meV/Å
point 3
DAV:  14    -0.341061065343E+03   -0.72992E-07   -0.11741E-07  1880   0.396E-03
   1 F= -.34106107E+03 E0= -.34106107E+03  d E =-.176849E-20
  in kB     -28.64890    -0.72791    -0.80600    -0.00000    -0.00000     0.26039
  largest force 78.2 meV/Å
point 4
DAV:  11    -0.341066861121E+03   -0.76705E-06   -0.14168E-06  2424   0.638E-03
   1 F= -.34106686E+03 E0= -.34106686E+03  d E =-.540359E-12
  in kB     -28.68490    -0.74449    -1.15167    -0.00000    -0.00000    -0.73007
  largest force 124.8 meV/Å
point 5
DAV:  11    -0.341072748304E+03   -0.57204E-07   -0.53426E-07  1896   0.658E-03
   1 F= -.34107275E+03 E0= -.34107275E+03  d E =-.601630E-81
  in kB     -28.17902    -1.07499    -1.35186    -0.00000    -0.00000    -0.15367
  largest force 43.4 meV/Å
point 6
DAV:  11    -0.341074580149E+03   -0.79858E-06   -0.93668E-07  1976   0.570E-03
   1 F= -.34107458E+03 E0= -.34107458E+03  d E =-.166628E-82
  in kB     -26.24945    -1.15804    -1.10729    -0.00000    -0.00000    -0.17799
  largest force 38.3 meV/Å
point 7
DAV:  10    -0.341075363450E+03   -0.43775E-06   -0.26304E-06  2784   0.763E-03
   1 F= -.34107536E+03 E0= -.34107536E+03  d E =-.111745E-80
  in kB     -24.99058    -0.82845    -0.59932    -0.00000    -0.00000    -0.43297
  largest force 24.7 meV/Å
point 8
DAV:   8    -0.341075642128E+03    0.54829E-06   -0.62691E-06  3736   0.122E-02
   1 F= -.34107564E+03 E0= -.34107564E+03  d E =-.153062E-80
  in kB     -25.33035    -0.86624    -0.92273    -0.00000    -0.00000    -0.34834
  largest force 9.3 meV/Å
```

The last point's cell, positions and forces are:

```
  volume of cell :      525.76
      direct lattice vectors                 reciprocal lattice vectors
     0.000000000  7.816441390  0.000000000     0.053178815  0.127935457  0.013895372
    -1.869287771  0.000000000  7.153929489    -0.004601897 -0.000000000  0.138580864
     9.321359773 -3.908220695  0.309537225     0.106357630 -0.000000000  0.027790743

 POSITION                                       TOTAL-FORCE (eV/Angst)
 -----------------------------------------------------------------------------------
      3.52549      1.87267      2.57717         0.002052      0.001829      0.000090
      3.52549      5.94377      2.57717         0.002052     -0.001829      0.000090
     -0.88842      2.24010      5.56303         0.002001     -0.001714      0.001823
      4.73155      1.72154      6.26033         0.000260     -0.000122      0.000767
     -0.88842      5.57634      5.56303         0.002001      0.001714      0.001823
      4.73155     -1.72154      6.26033         0.000260      0.000122      0.000767
      8.80390     -1.75997      2.06624         0.002632     -0.002835     -0.003448
      8.80390      1.75997      2.06624         0.002632      0.002835     -0.003448
      5.87138      0.00000      3.06334        -0.003526      0.000000      0.007451
      6.47708      3.90822      4.00828         0.002193     -0.000000     -0.005998
      2.09217     -0.00000      0.77078        -0.003108     -0.000000     -0.003381
      4.04338      3.90822      0.56502         0.000569      0.000000      0.000229
      1.75194      3.90822      3.66995        -0.003756      0.000000      0.000419
      2.18944      0.00000      4.42957         0.005893      0.000000      0.002928
      6.68753      1.16661      7.12230        -0.006077      0.007083     -0.000055
      6.68753     -1.16661      7.12230        -0.006077     -0.007083     -0.000055
 -----------------------------------------------------------------------------------
    total drift:                               -0.003286     -0.000467      0.001059
```

The levels, in eV, are:

```
on the mesh  k = 0.5000 0.0000 0.0000  highest filled 2.7593  lowest empty 4.3540
on the mesh  k = 0.0000 0.0000 0.5000  highest filled 2.5587  lowest empty 4.0614
```

The gap is 4.0614 − 2.7593 = 1.3021 eV.

The table follows the longest of each kind of bond that the unstrained crystal has, which are the contacts within 1.2 times an atom's nearest distance and under 1 Å longer than the sum of the covalent radii, or else under 1.1 times that sum, counting only a cation's distances to anions. Together, the steps are:

| strain (%) | stress (GPa) | energy (meV/atom) | volume (Å³/atom) | space group | gap on the mesh (eV) | longest Cs–F (Å) | longest Cs–S (Å) | longest Re–S (Å) |
| --- | --- | --- | --- | --- | --- | --- | --- | --- |
| 0.00 | 0.005 | 0.00 | 30.090 | Cm | 1.359 | 3.125 | 3.837 | 2.204 |
| 3.00 | 0.493 | 1.35 | 30.307 | Cm | 1.335 | 3.144 | 3.849 | 2.205 |
| 6.09 | 1.135 | 5.87 | 30.543 | Cm | 1.307 | 3.177 | 3.911 | 2.207 |
| 9.27 | 1.801 | 14.30 | 30.862 | Cm | 1.282 | 3.211 | 4.074 | 2.208 |
| 12.55 | 2.421 | 26.61 | 31.271 | Cm | 1.260 | 3.276 | 4.321 | 2.209 |
| 15.93 | 2.780 | 42.08 | 31.871 | Cm | 1.248 | 3.406 | 4.651 | 2.209 |
| 19.43 | 2.444 | 58.43 | 32.860 | Cm | 1.302 | 3.860 | 5.105 | 2.208 |

In the relaxed steps the other five stresses stay within 0.032 GPa of the unstrained cell's. The first step's rise in stress over its strain is 16.3 GPa, where the elastic tensor, calculated separately, gives 13.9 for a very small one. The work of a step is the mean of stress times volume at its two ends, times its logarithmic strain, summed over the components. Up to step 5 that comes to 41.6 meV per atom, against a rise in energy of 42.1.

The highest stress is 2.78 GPa, at step 5, so the peak lies at a strain between 12.6 and 19.4%. If the curve bends downwards, no step rises by more than the one before it, so the peak is at most 2 × 2.780 − 2.421 = 3.14 GPa. The strength is then 2.78 to 3.14 GPa. At step 6 the bond that has stretched most in proportion, which need not be the longest, is Cs–S, from 3.75 Å at rest to 5.11.

### The shear on (0 0 1) along [0 1 0]

In Cartesian axes the plane's normal is (0.00, 0.00, 1.00), and the side that it faces slides along (0.00, 1.00, 0.00). Each step adds a strain of 4% to the last cell. At step 4 the stress fell when the relaxation started from the guess, so that run is set aside, and from that step on the listings are of runs without one.

Step 1:

```
point 1
DAV:  13    -0.341979321871E+03   -0.22775E-06   -0.73490E-07  2960   0.875E-03
   1 F= -.34197932E+03 E0= -.34197932E+03  d E =-.987242E-13
  in kB      -0.73367    -1.20536    -0.95896     0.80240    -4.21049    -0.14214
  largest force 78.4 meV/Å
point 2
DAV:  13    -0.341983652564E+03   -0.42045E-06   -0.73048E-07  2912   0.725E-03
   1 F= -.34198365E+03 E0= -.34198365E+03  d E =-.238043E-61
  in kB      -0.96883    -0.94360    -0.81426    -0.44928    -4.23610     0.02040
  largest force 37.3 meV/Å
point 3
DAV:  10    -0.341985127180E+03   -0.31530E-06   -0.23090E-06  3624   0.813E-03
   1 F= -.34198513E+03 E0= -.34198513E+03  d E =-.395312E-60
  in kB      -1.15931    -1.07853    -0.88587     0.01825    -4.08724    -0.06308
  largest force 6.4 meV/Å
```

The last point's cell, positions and forces are:

```
  volume of cell :      483.04
      direct lattice vectors                 reciprocal lattice vectors
    -0.004970113  7.906103845  0.000014948     0.064049791  0.126524798  0.009582877
    -1.789723914  0.313965355  7.816759247    -0.000007085 -0.000000246  0.127928642
     7.818525373 -3.957951319  0.000425407     0.127940450  0.000080373  0.029289996

 POSITION                                       TOTAL-FORCE (eV/Angst)
 -----------------------------------------------------------------------------------
      3.09762      2.07976      2.81281        -0.000167     -0.000305      0.000419
      3.13325      6.04057      2.82275         0.000537      0.000684      0.000404
     -0.82369      2.51108      6.20609         0.002628      0.001379     -0.003824
      3.37010      1.97076      6.48424        -0.002184     -0.001326      0.000525
     -0.80451      5.91174      6.13507         0.002258      0.000428     -0.003846
      3.37791     -1.42077      6.52746        -0.003963      0.000473      0.001787
      7.31150     -1.78822      1.75539         0.002245     -0.001616      0.001308
      7.35104      1.86686      1.65948         0.000282      0.001814      0.002049
      5.05257      0.17456      3.57479        -0.001053     -0.002645      0.005725
      5.10586      4.19463      4.21435         0.002416     -0.001425     -0.003720
      2.41989     -0.02199      0.59440         0.000230      0.002612      0.001373
      3.34459      3.95151      0.64423         0.004467      0.004208      0.000415
      1.43582      4.08949      4.06539        -0.002363     -0.000463     -0.001007
      1.28488      0.15424      4.15468        -0.001509     -0.000565      0.001231
      5.29115      1.46127      7.41881        -0.000652     -0.004576     -0.003600
      5.28292     -0.87585      7.46980        -0.003173      0.001322      0.000761
 -----------------------------------------------------------------------------------
    total drift:                                0.002650     -0.000885     -0.002819
```

The levels, in eV, are:

```
on the mesh  k = 0.5000 0.0000 0.5000  highest filled 3.1624  lowest empty 4.7957
on the mesh  k = 0.0000 0.3333 0.0000  highest filled 2.8851  lowest empty 4.5223
```

The gap is 4.5223 − 3.1624 = 1.3599 eV.

Step 2:

```
point 1
DAV:  13    -0.341907428100E+03   -0.22074E-06   -0.17703E-06  3608   0.996E-03
   1 F= -.34190743E+03 E0= -.34190743E+03  d E =-.485140E-67
  in kB      -1.04346    -0.98378    -0.25661     0.67341    -7.17568    -0.10762
  largest force 66.9 meV/Å
point 2
DAV:  11    -0.341912067743E+03   -0.73906E-06   -0.19096E-06  3704   0.924E-03
   1 F= -.34191207E+03 E0= -.34191207E+03  d E =-.370618E-55
  in kB      -1.03896    -1.02587    -0.91081    -0.26546    -7.72111     0.08857
  largest force 39.2 meV/Å
point 3
DAV:  10    -0.341913412705E+03    0.30129E-06   -0.30115E-06  4024   0.945E-03
   1 F= -.34191341E+03 E0= -.34191341E+03  d E =-.125279E-50
  in kB      -1.13058    -1.07660    -0.86205     0.00906    -7.54625    -0.07514
  largest force 11.4 meV/Å
point 4
DAV:  10    -0.341913603177E+03    0.14054E-06   -0.36410E-07  2912   0.569E-03
   1 F= -.34191360E+03 E0= -.34191360E+03  d E =-.641088E-49
  in kB      -1.11045    -1.07300    -0.85081    -0.02738    -7.55329    -0.08113
  largest force 8.3 meV/Å
point 5
DAV:  10    -0.341913804991E+03    0.16471E-06   -0.55752E-07  2912   0.771E-03
   1 F= -.34191380E+03 E0= -.34191380E+03  d E =-.740536E-48
  in kB      -1.00540    -1.02445    -0.87997    -0.03752    -7.54618    -0.06525
  largest force 6.6 meV/Å
point 6
DAV:   9    -0.341913998781E+03   -0.42350E-06   -0.56915E-07  2920   0.519E-03
   1 F= -.34191400E+03 E0= -.34191400E+03  d E =-.195044E-46
  in kB      -0.96877    -1.04283    -0.95952    -0.04642    -7.51428    -0.05191
  largest force 4.6 meV/Å
```

The last point's cell, positions and forces are:

```
  volume of cell :      486.70
      direct lattice vectors                 reciprocal lattice vectors
     0.001047223  7.939716014 -0.000034842     0.064196514  0.125940642  0.004545175
    -1.789262302  0.627927552  7.872700966     0.000101272  0.000000544  0.127044183
     7.787266500 -3.969228814 -0.006190532     0.128429401 -0.000016811  0.029190038

 POSITION                                       TOTAL-FORCE (eV/Angst)
 -----------------------------------------------------------------------------------
      3.05494      2.18294      2.82128         0.000364      0.002526      0.001108
      3.12788      6.19554      2.87751        -0.000805     -0.000740     -0.000954
     -0.81616      2.79578      6.30558        -0.003242      0.000696      0.002751
      3.34691      2.24862      6.48563         0.002259      0.000046      0.001033
     -0.78000      6.18069      6.15903        -0.000589     -0.000182     -0.000113
      3.36274     -1.13218      6.58057         0.001742     -0.000533      0.002580
      7.23622     -1.74003      1.78997        -0.001717      0.001764     -0.001325
      7.31782      1.92055      1.59366        -0.000286     -0.000979     -0.001703
      5.03865      0.36521      3.61565        -0.000354     -0.000075     -0.001839
      5.08015      4.48340      4.30471        -0.000192     -0.001493     -0.001923
      2.43113     -0.04433      0.59259        -0.000609     -0.001172      0.000124
      3.39564      3.96684      0.64903         0.004080      0.000918      0.001834
      1.40623      4.22857      4.04630         0.000428     -0.000033      0.000440
      1.27616      0.29566      4.16224        -0.000536      0.000362     -0.001323
      5.26952      1.76313      7.43297        -0.000081     -0.000591     -0.000141
      5.25332     -0.57081      7.53910        -0.000461     -0.000515     -0.000548
 -----------------------------------------------------------------------------------
    total drift:                                0.000411     -0.001443      0.000785
```

The levels, in eV, are:

```
on the mesh  k = 0.5000 0.0000 0.5000  highest filled 3.1101  lowest empty 4.7557
on the mesh  k = 0.0000 0.3333 0.0000  highest filled 2.8416  lowest empty 4.4727
```

The gap is 4.4727 − 3.1101 = 1.3626 eV.

Step 3:

```
point 1
DAV:  12    -0.341792986475E+03    0.44119E-06   -0.40066E-06  4616   0.107E-02
   1 F= -.34179299E+03 E0= -.34179299E+03  d E =-.120099E-49
  in kB      -0.91639    -0.27916    -0.12627    -0.11827    -5.72690     0.96447
  largest force 120.6 meV/Å
point 2
DAV:  13    -0.341811965624E+03    0.11492E-06   -0.72952E-06  4208   0.205E-02
   1 F= -.34181197E+03 E0= -.34181197E+03  d E =-.219411E-45
  in kB      -0.67159    -0.99884    -1.61394     0.27559    -7.64653    -0.08541
  largest force 97.4 meV/Å
point 3
DAV:   9    -0.341815187320E+03   -0.31918E-06   -0.29893E-06  4224   0.900E-03
   1 F= -.34181519E+03 E0= -.34181519E+03  d E =-.235102E-39
  in kB      -0.99663    -1.15962    -0.89935     0.04798    -7.51044     0.02249
  largest force 29.2 meV/Å
point 4
DAV:   9    -0.341815660087E+03   -0.16519E-06   -0.36099E-07  2912   0.483E-03
   1 F= -.34181566E+03 E0= -.34181566E+03  d E =-.910953E-39
  in kB      -1.04601    -1.07223    -0.97395    -0.00346    -7.65383     0.01089
  largest force 9.1 meV/Å
point 5
DAV:   9    -0.341815887776E+03   -0.44413E-06   -0.54409E-07  2912   0.594E-03
   1 F= -.34181589E+03 E0= -.34181589E+03  d E =-.522383E-38
  in kB      -0.99676    -1.03163    -0.94836     0.00451    -7.86388    -0.02636
  largest force 4.2 meV/Å
```

The last point's cell, positions and forces are:

```
  volume of cell :      492.86
      direct lattice vectors                 reciprocal lattice vectors
    -0.024299062  8.042686934 -0.000524959     0.065337635  0.124533967  0.000120802
    -1.845321615  0.960422944  7.977275604     0.001310393  0.000012161  0.125657739
     7.712609270 -4.046397895 -0.080037563     0.130177182  0.000395262  0.030065296

 POSITION                                       TOTAL-FORCE (eV/Angst)
 -----------------------------------------------------------------------------------
      2.86822      2.19470      2.70688        -0.001102     -0.000322     -0.002255
      3.03500      6.37158      2.95829        -0.000384      0.000120     -0.000187
     -0.83236      3.17560      6.57145        -0.001705     -0.001229      0.002196
      3.24119      2.53194      6.41264         0.002748     -0.000587      0.001448
     -0.79816      6.50431      6.27566        -0.001808     -0.000856      0.001957
      3.27161     -0.81664      6.55224         0.000282     -0.000962      0.001153
      6.90228     -1.70474      1.78529        -0.000364      0.000701     -0.002589
      7.14707      2.01260      1.46273        -0.001167     -0.001702     -0.003682
      4.93468      0.61174      3.67575        -0.000166     -0.000584     -0.002099
      4.97871      4.91563      4.52565         0.001786     -0.000444      0.000454
      2.54291     -0.13193      0.54069         0.001426      0.001330      0.001647
      3.67112      3.97475      0.67136        -0.000950      0.001028     -0.000398
      1.29852      4.30243      3.95107         0.000974      0.000634     -0.000755
      1.15535      0.31741      4.03163         0.000151      0.001266     -0.001227
      5.13405      2.08296      7.43692         0.000139      0.000660      0.000237
      5.09757     -0.24382      7.61788         0.000140      0.000945      0.004101
 -----------------------------------------------------------------------------------
    total drift:                               -0.000447     -0.000201      0.000278
```

The levels, in eV, are:

```
on the mesh  k = 0.5000 0.0000 0.5000  highest filled 2.9998  lowest empty 4.6541
on the mesh  k = 0.0000 0.3333 0.0000  highest filled 2.7670  lowest empty 4.3845
```

The gap is 4.3845 − 2.9998 = 1.3847 eV.

Step 4:

```
point 1
DAV:  11    -0.341656884336E+03   -0.37307E-07   -0.54046E-06  4478   0.122E-02
   1 F= -.34165688E+03 E0= -.34165688E+03  d E =-.767007E-14
  in kB      -0.26999     0.77048     0.49002     0.11235   -17.96725    -0.40215
  largest force 605.9 meV/Å
point 2
DAV:  16    -0.341712449569E+03   -0.30159E-07   -0.16602E-06  3512   0.585E-03
   1 F= -.34171245E+03 E0= -.34171245E+03  d E =-.436412E-31
  in kB      -0.60989     0.11686    -0.03980    -0.22021    -8.42443     0.03364
  largest force 62.3 meV/Å
point 3
DAV:  10    -0.341717490384E+03    0.17294E-06   -0.25424E-06  4032   0.989E-03
   1 F= -.34171749E+03 E0= -.34171749E+03  d E =-.262156E-33
  in kB      -1.64170    -0.83532    -1.26881    -0.29173    -7.66361    -0.06631
  largest force 63.6 meV/Å
point 4
DAV:  10    -0.341719965409E+03   -0.37479E-06   -0.64982E-06  5208   0.134E-02
   1 F= -.34171997E+03 E0= -.34171997E+03  d E =-.757654E-38
  in kB      -1.29731    -1.39277    -1.66652     0.07311    -7.39996     0.16185
  largest force 59.6 meV/Å
point 5
DAV:   9    -0.341720886411E+03   -0.35360E-06   -0.34314E-07  3080   0.457E-03
   1 F= -.34172089E+03 E0= -.34172089E+03  d E =-.903354E-38
  in kB      -0.94148    -1.32012    -0.99500    -0.05021    -7.30735     0.02576
  largest force 14.8 meV/Å
point 6
DAV:   9    -0.341721061611E+03   -0.18761E-06   -0.27727E-07  2976   0.484E-03
   1 F= -.34172106E+03 E0= -.34172106E+03  d E =-.447968E-39
  in kB      -0.77116    -0.94924    -0.84479     0.08230    -7.21385    -0.00732
  largest force 12.8 meV/Å
point 7
DAV:   9    -0.341721152924E+03    0.30046E-06   -0.53385E-07  2908   0.700E-03
   1 F= -.34172115E+03 E0= -.34172115E+03  d E =-.430413E-38
  in kB      -0.90728    -0.96584    -0.85611     0.03880    -7.26735    -0.00945
  largest force 4.2 meV/Å
```

The last point's cell, positions and forces are:

```
  volume of cell :      500.40
      direct lattice vectors                 reciprocal lattice vectors
    -0.082962511  8.153379973 -0.000312787     0.066551655  0.123325537 -0.004242419
    -1.915522187  1.310589179  8.049167900     0.002427218  0.000029486  0.124809267
     7.702354466 -4.161633931 -0.148807727     0.131150895  0.001335679  0.030993505

 POSITION                                       TOTAL-FORCE (eV/Angst)
 -----------------------------------------------------------------------------------
      2.75808      2.25145      2.63019         0.000233      0.000397      0.000237
      2.92575      6.56969      3.02878        -0.000774      0.001155     -0.000267
     -0.90441      3.55676      6.78682         0.000573     -0.001330     -0.000307
      3.15047      2.80559      6.36144        -0.000003      0.000803      0.000790
     -0.87362      6.86726      6.34117        -0.000652      0.000691     -0.000558
      3.19576     -0.53253      6.54334         0.000339     -0.002271     -0.000634
      6.69674     -1.66565      1.77824        -0.000312     -0.001498      0.000969
      7.07532      2.02652      1.34567        -0.000326      0.001610      0.002731
      4.86810      0.82161      3.70012         0.001075      0.000714     -0.000480
      4.89874      5.29172      4.65829        -0.000284      0.000251      0.001171
      2.64959     -0.22310      0.49968         0.000815      0.000627     -0.000607
      3.74899      3.94324      0.61425         0.001457     -0.000395      0.000469
      1.23276      4.40518      3.88960        -0.001365     -0.000593     -0.000310
      1.06057      0.36374      3.90271         0.000521     -0.000337     -0.001099
      5.02970      2.38138      7.41854         0.001584     -0.000517      0.000836
      4.97535      0.06364      7.67077        -0.002883      0.000694     -0.002939
 -----------------------------------------------------------------------------------
    total drift:                                0.001885     -0.000729     -0.001420
```

The levels, in eV, are:

```
on the mesh  k = 0.5000 0.0000 0.5000  highest filled 2.8512  lowest empty 4.5314
on the mesh  k = 0.0000 0.3333 0.0000  highest filled 2.6755  lowest empty 4.2976
```

The gap is 4.2976 − 2.8512 = 1.4464 eV.

The table follows the longest of each kind of bond that the unstrained crystal has, which are the contacts within 1.2 times an atom's nearest distance and under 1 Å longer than the sum of the covalent radii, or else under 1.1 times that sum, counting only a cation's distances to anions. Together, the steps are:

| strain (%) | stress (GPa) | energy (meV/atom) | volume (Å³/atom) | space group | gap on the mesh (eV) | longest Cs–F (Å) | longest Cs–S (Å) | longest Re–S (Å) |
| --- | --- | --- | --- | --- | --- | --- | --- | --- |
| 0.00 | 0.000 | 0.00 | 30.090 | Cm | 1.359 | 3.125 | 3.837 | 2.204 |
| 4.00 | 0.409 | 1.59 | 30.190 | P1 | 1.360 | 3.236 | 3.944 | 2.204 |
| 8.04 | 0.751 | 6.03 | 30.419 | P1 | 1.363 | 3.405 | 4.112 | 2.204 |
| 12.22 | 0.786 | 12.17 | 30.804 | P1 | 1.385 | 3.894 | 4.372 | 2.203 |
| 16.53 | 0.727 | 18.09 | 31.275 | P1 | 1.446 | 4.235 | 4.774 | 2.205 |

In the relaxed steps the other five stresses stay within 0.015 GPa of the unstrained cell's. The first step's rise in stress over its strain is 10.2 GPa, where the elastic tensor, calculated separately, gives 10.6 for a very small one. The work of a step is the mean of stress times volume at its two ends, times its logarithmic strain, summed over the components. Up to step 3 that comes to 11.8 meV per atom, against a rise in energy of 12.2.

The highest stress is 0.79 GPa, at step 3, so the peak lies at a strain between 8.0 and 16.5%. If the curve bends downwards, no step rises by more than the one before it, so the peak is at most 2 × 0.751 − 0.409 = 1.09 GPa. The strength is then 0.79 to 1.09 GPa. At step 4 the bond that has stretched most in proportion, which need not be the longest, is Cs–F, from 3.12 Å at rest to 4.24. By the last relaxed step a new bond has formed, Cs–S, from 3.94 Å at rest to 3.56, so the structure is rearranging and not only stretching. A contact that was no bond at rest counts as a new one once it comes from beyond 1.25 to within 1.15 times its atom's nearest distance at rest, or from beyond 1.5 to within 1.2, if it is then under 1 Å longer than the sum of the covalent radii.

### All the loads

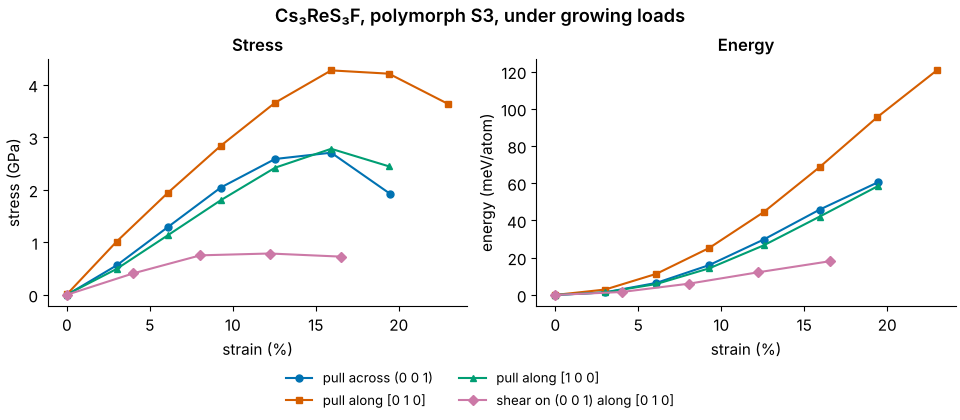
The stress (left) and the energy (right) of polymorph S3 along each load, with the other strains and the atoms relaxed at every step. A curve's peak, which lies near its highest point, is its ideal strength.

These strengths are for a perfect crystal at 0 K, with its symmetry kept, and along these loads alone. The weakest direction may be another, and vibrations and flaws would lower them all. Their ranges come from the steps' size alone, and leave out the k-mesh and the functional's error.

## Vibrations at the zone centre, in DFT: polymorph S3 of Cs3ReS3F

### The relaxed cell

Frequencies are curvatures of the energy at its minimum, and a low one moves a lot with a small error in the structure. So the cell and the atoms were relaxed again with the settings that give the forces: r²SCAN+rVV10 in our DFT code, with projector-augmented waves up to 500 eV and a mesh of 4×4×4 k-points through Γ. All the runs here are without spin polarisation or spin–orbit coupling. Our DFT code's steps follow, between which the energy can also shift slightly as the basis follows the cell. The aim was forces under 0.004 eV/Å and stresses under 0.01 GPa.

| Step | Energy above the lowest (meV/atom) | Largest force component (eV/Å) | Pressure (GPa) |
| --- | --- | --- | --- |
| 1 | 0.019 | 0.0505 | -0.041 |
| 2 | 0.005 | 0.0182 | -0.027 |
| 3 | 0.001 | 0.0055 | 0.002 |
| 4 | 0.000 | 0.0012 | 0.001 |
| 5 | 0.000 | 0.0005 | 0.000 |

The volume went from 30.095 to 30.032 Å³ per atom. The total energy at rest is -3932.9082 eV per atom, which compares only with runs of the same build and settings. The space group is Cm and the point group m. The gap on this mesh is 1.25 eV. The primitive cell that it returned, averaged over that symmetry, has these vectors, as rows in Å. They fix the Cartesian axes x, y and z of every tensor below:

```
 0.0000   7.8888   0.0000
-1.7876   0.0000   7.8161
 7.7937  -3.9444  -0.0028
```

The conventional cell, to whose axes a, b and c the modes' labels refer, is:

```
15.5874   0.0000  -0.0056
 0.0000   7.8888   0.0000
-1.7876   0.0000   7.8161
```

| Atom | Fractional coordinates in the primitive cell |
| --- | --- |
| F1 | 0.49090 0.36027 0.48197 |
| F2 | 0.99107 0.36027 0.48197 |
| S1 | 0.32335 0.78980 0.07772 |
| S2 | 0.52544 0.83125 0.62137 |
| S3 | 0.75437 0.78980 0.07772 |
| S4 | 0.09593 0.83125 0.62137 |
| S5 | 0.26137 0.21866 0.98710 |
| S6 | 0.72573 0.21866 0.98710 |
| Cs1 | 0.37561 0.45838 0.75123 |
| Cs2 | 0.88853 0.53765 0.77706 |
| Cs3 | 0.16378 0.07715 0.32757 |
| Cs4 | 0.72453 0.08310 0.44905 |
| Cs5 | 0.65143 0.51975 0.30287 |
| Cs6 | 0.14254 0.53138 0.28507 |
| Re1 | 0.59519 0.95230 0.89425 |
| Re2 | 0.29906 0.95230 0.89425 |

### Displaced cells and force constants

Each atom that symmetry doesn't relate to an earlier one was moved by 0.015 Å, in as many directions as its site's symmetry needs, and in both senses unless symmetry turns one into the other. That takes 54 cells, where there would be 96 without symmetry. Our DFT code returned these energies in eV (at zero smearing) and forces along x, y and z in eV/Å, with the shifts in Å:

```
at rest; energy -62926.530971
F1 0.00017 -0.00012 -0.00001
F2 0.00017 0.00012 -0.00001
S1 -0.00004 0.00002 0.00024
S2 -0.00046 0.00012 -0.00029
S3 -0.00004 -0.00002 0.00024
S4 -0.00046 -0.00012 -0.00029
S5 -0.00004 -0.00016 0.00045
S6 -0.00004 0.00016 0.00045
Cs1 0.00009 0.00000 0.00012
Cs2 0.00012 0.00000 0.00023
Cs3 -0.00002 0.00000 -0.00033
Cs4 0.00006 0.00000 -0.00028
Cs5 -0.00005 0.00000 0.00019
Cs6 -0.00012 0.00000 0.00041
Re1 0.00032 -0.00033 -0.00054
Re2 0.00032 0.00033 -0.00054

F1 moved by 0.00000 0.01500 0.00000; energy -62926.530715
F1 0.01076 -0.03396 0.00275
F2 0.00057 0.00642 0.00007
S1 -0.00033 0.00010 0.00009
S2 -0.00025 -0.00076 -0.00052
S3 -0.00039 0.00082 0.00058
S4 0.00047 0.00115 -0.00044
S5 -0.00079 -0.00042 0.00126
S6 -0.00046 0.00032 0.00048
Cs1 -0.00641 0.00770 -0.00254
Cs2 -0.00049 0.00114 -0.00057
Cs3 -0.00002 0.00233 0.00116
Cs4 0.00043 0.00496 -0.00500
Cs5 -0.00424 0.00731 0.00433
Cs6 0.00097 0.00235 -0.00026
Re1 0.00018 0.00022 -0.00025
Re2 -0.00003 0.00031 -0.00112

F1 moved by 0.00000 -0.01500 0.00000; energy -62926.530719
F1 -0.01042 0.03371 -0.00289
F2 -0.00023 -0.00618 -0.00010
S1 0.00024 -0.00005 0.00041
S2 -0.00070 0.00101 -0.00010
S3 0.00029 -0.00088 -0.00007
S4 -0.00137 -0.00138 -0.00013
S5 0.00074 0.00008 -0.00033
S6 0.00036 0.00001 0.00041
Cs1 0.00706 -0.00807 0.00298
Cs2 0.00087 -0.00100 0.00113
Cs3 -0.00009 -0.00252 -0.00206
Cs4 -0.00027 -0.00469 0.00407
Cs5 0.00378 -0.00696 -0.00367
Cs6 -0.00142 -0.00256 0.00123
Re1 0.00050 -0.00087 -0.00085
Re2 0.00066 0.00034 -0.00001

F1 moved by -0.00334 0.00000 0.01462; energy -62926.530782
F1 0.00624 0.00011 -0.02433
F2 0.00125 0.00013 -0.00343
S1 0.00037 0.00012 0.00151
S2 0.00131 -0.00077 0.00437
S3 0.00109 0.00047 0.00180
S4 -0.00194 -0.00059 0.00074
S5 0.00083 -0.00034 -0.00034
S6 -0.00046 0.00060 0.00043
Cs1 0.00150 -0.00150 0.00280
Cs2 0.00011 -0.00006 0.00202
Cs3 -0.00086 0.00128 0.00212
Cs4 -0.00040 -0.00377 0.00497
Cs5 -0.00484 0.00547 0.00480
Cs6 -0.00223 -0.00131 0.00308
Re1 -0.00261 0.00012 -0.00063
Re2 0.00064 0.00007 0.00010

F1 moved by 0.00334 0.00000 -0.01462; energy -62926.530782
F1 -0.00556 -0.00068 0.02458
F2 -0.00088 0.00012 0.00343
S1 -0.00046 -0.00008 -0.00105
S2 -0.00216 0.00099 -0.00490
S3 -0.00117 -0.00051 -0.00135
S4 0.00105 0.00037 -0.00133
S5 -0.00089 0.00000 0.00129
S6 0.00038 -0.00027 0.00047
Cs1 -0.00134 0.00152 -0.00257
Cs2 0.00017 0.00010 -0.00153
Cs3 0.00076 -0.00148 -0.00298
Cs4 0.00056 0.00414 -0.00588
Cs5 0.00454 -0.00519 -0.00431
Cs6 0.00185 0.00115 -0.00216
Re1 0.00319 -0.00077 -0.00048
Re2 -0.00003 0.00058 -0.00123

F1 moved by 0.01338 -0.00677 0.00000; energy -62926.530702
F1 -0.02792 0.02470 -0.00153
F2 -0.00307 -0.00308 0.00021
S1 0.00045 0.00036 0.00173
S2 -0.00075 0.00034 0.00038
S3 0.00179 -0.00007 -0.00032
S4 -0.00140 -0.00059 0.00032
S5 0.00364 -0.00123 0.00267
S6 0.00175 -0.00019 -0.00083
Cs1 0.01026 -0.00976 0.00370
Cs2 0.00182 -0.00047 -0.00040
Cs3 0.00164 -0.00083 -0.00043
Cs4 0.00149 -0.00218 0.00190
Cs5 0.00619 -0.00749 -0.00429
Cs6 0.00232 0.00008 -0.00004
Re1 0.00019 -0.00056 0.00012
Re2 0.00160 0.00098 -0.00319

F1 moved by -0.01338 0.00677 0.00000; energy -62926.530697
F1 0.02804 -0.02477 0.00082
F2 0.00340 0.00332 -0.00027
S1 -0.00051 -0.00033 -0.00122
S2 -0.00021 -0.00008 -0.00101
S3 -0.00186 0.00004 0.00083
S4 0.00046 0.00035 -0.00090
S5 -0.00375 0.00090 -0.00182
S6 -0.00182 0.00052 0.00169
Cs1 -0.00940 0.00901 -0.00314
Cs2 -0.00155 0.00054 0.00090
Cs3 -0.00169 0.00081 -0.00025
Cs4 -0.00133 0.00221 -0.00252
Cs5 -0.00672 0.00806 0.00506
Cs6 -0.00257 -0.00015 0.00089
Re1 0.00048 -0.00009 -0.00119
Re2 -0.00097 -0.00034 0.00214

S1 moved by 0.00000 0.01500 0.00000; energy -62926.530515
F1 0.00059 -0.00004 0.00018
F2 -0.00019 0.00095 -0.00060
S1 0.04653 -0.06067 -0.03133
S2 -0.00161 0.00072 -0.00100
S3 -0.00600 -0.00168 0.00468
S4 -0.00472 -0.00498 -0.00687
S5 0.00480 -0.00615 0.00701
S6 0.00047 0.00047 0.00088
Cs1 -0.00136 0.00104 -0.00185
Cs2 0.00230 0.00313 0.00246
Cs3 -0.00230 0.00398 -0.00429
Cs4 0.00176 0.00148 0.00100
Cs5 0.00337 0.00210 -0.00347
Cs6 -0.00043 0.00100 0.00136
Re1 -0.01368 0.01761 0.00972
Re2 -0.02952 0.04103 0.02213

S1 moved by 0.00000 -0.01500 0.00000; energy -62926.530513
F1 -0.00025 -0.00019 -0.00021
F2 0.00054 -0.00074 0.00058
S1 -0.04673 0.06102 0.03185
S2 0.00074 -0.00049 0.00043
S3 0.00579 0.00177 -0.00410
S4 0.00389 0.00476 0.00630
S5 -0.00487 0.00586 -0.00620
S6 -0.00055 -0.00015 -0.00002
Cs1 0.00149 -0.00104 0.00206
Cs2 -0.00216 -0.00322 -0.00212
Cs3 0.00238 -0.00409 0.00379
Cs4 -0.00160 -0.00148 -0.00153
Cs5 -0.00345 -0.00213 0.00385
Cs6 0.00025 -0.00103 -0.00060
Re1 0.01397 -0.01777 -0.01057
Re2 0.03054 -0.04107 -0.02350

S1 moved by -0.00334 0.00000 0.01462; energy -62926.529620
F1 0.00161 -0.00021 0.00147
F2 -0.00070 -0.00027 0.00107
S1 0.15486 -0.04258 -0.15063
S2 -0.00349 0.00087 -0.00243
S3 0.00690 -0.00561 -0.00445
S4 -0.01375 -0.00759 -0.01638
S5 -0.00300 -0.00449 0.01954
S6 0.00006 0.00028 0.00295
Cs1 0.00080 -0.00062 0.00175
Cs2 0.00072 0.00155 0.00221
Cs3 0.00184 -0.00410 0.00454
Cs4 0.00251 0.00242 0.00112
Cs5 -0.00361 -0.00222 0.00303
Cs6 -0.00022 0.00005 0.00089
Re1 -0.00737 0.01477 0.00401
Re2 -0.13716 0.04773 0.13130

S1 moved by 0.00334 0.00000 -0.01462; energy -62926.529643
F1 -0.00127 -0.00002 -0.00155
F2 0.00107 0.00052 -0.00116
S1 -0.14695 0.03986 0.14671
S2 0.00262 -0.00066 0.00187
S3 -0.00691 0.00558 0.00494
S4 0.01273 0.00720 0.01551
S5 0.00275 0.00418 -0.01842
S6 -0.00015 0.00004 -0.00210
Cs1 -0.00069 0.00068 -0.00158
Cs2 -0.00055 -0.00163 -0.00181
Cs3 -0.00179 0.00399 -0.00512
Cs4 -0.00232 -0.00238 -0.00164
Cs5 0.00371 0.00236 -0.00277
Cs6 0.00007 -0.00013 -0.00013
Re1 0.00797 -0.01510 -0.00515
Re2 0.12972 -0.04449 -0.12759

S1 moved by 0.01338 -0.00677 0.00000; energy -62926.529450
F1 0.00036 -0.00040 0.00037
F2 0.00204 0.00003 0.00167
S1 -0.19109 0.06796 0.10890
S2 0.00436 -0.00110 0.00133
S3 -0.00350 0.00595 0.00316
S4 0.01773 0.00490 0.00580
S5 -0.01068 0.01018 -0.01979
S6 -0.00132 -0.00015 -0.00150
Cs1 0.00229 -0.00201 0.00301
Cs2 0.00278 0.00083 0.00099
Cs3 0.00265 -0.00345 0.00318
Cs4 -0.00018 -0.00094 0.00010
Cs5 0.00041 0.00087 -0.00058
Cs6 0.00021 -0.00054 -0.00028
Re1 0.01156 -0.02178 -0.01109
Re2 0.16236 -0.06036 -0.09526

S1 moved by -0.01338 0.00677 0.00000; energy -62926.529408
F1 0.00003 0.00017 -0.00038
F2 -0.00164 0.00019 -0.00169
S1 0.19970 -0.07025 -0.11628
S2 -0.00521 0.00132 -0.00190
S3 0.00339 -0.00613 -0.00273
S4 -0.01894 -0.00518 -0.00644
S5 0.01089 -0.01074 0.02096
S6 0.00122 0.00046 0.00234
Cs1 -0.00223 0.00207 -0.00290
Cs2 -0.00254 -0.00084 -0.00054
Cs3 -0.00257 0.00326 -0.00363
Cs4 0.00034 0.00097 -0.00064
Cs5 -0.00050 -0.00084 0.00093
Cs6 -0.00035 0.00043 0.00099
Re1 -0.01118 0.02172 0.01030
Re2 -0.17042 0.06339 0.10160

S2 moved by 0.00000 0.01500 0.00000; energy -62926.530523
F1 -0.00004 -0.00102 -0.00098
F2 0.00006 0.00141 0.00046
S1 -0.00111 0.00064 0.00080
S2 0.05618 -0.05990 0.02293
S3 -0.00326 -0.00490 0.00712
S4 -0.00720 -0.00141 -0.00383
S5 0.00025 -0.00024 -0.00010
S6 0.00372 -0.00558 -0.00674
Cs1 -0.00161 0.00058 0.00150
Cs2 0.00063 0.00157 -0.00081
Cs3 0.00210 0.00149 -0.00144
Cs4 -0.00304 0.00400 0.00349
Cs5 0.00093 0.00003 0.00002
Cs6 0.00289 0.00222 0.00341
Re1 -0.03524 0.04278 -0.01829
Re2 -0.01525 0.01834 -0.00753

S2 moved by 0.00000 -0.01500 0.00000; energy -62926.530520
F1 0.00038 0.00075 0.00093
F2 0.00028 -0.00113 -0.00048
S1 0.00098 -0.00058 -0.00029
S2 -0.05691 0.05988 -0.02350
S3 0.00310 0.00483 -0.00660
S4 0.00643 0.00102 0.00331
S5 -0.00034 -0.00008 0.00098
S6 -0.00381 0.00587 0.00756
Cs1 0.00181 -0.00059 -0.00128
Cs2 -0.00035 -0.00152 0.00119
Cs3 -0.00216 -0.00148 0.00079
Cs4 0.00303 -0.00391 -0.00392
Cs5 -0.00103 -0.00003 0.00034
Cs6 -0.00313 -0.00218 -0.00259
Re1 0.03541 -0.04266 0.01696
Re2 0.01629 -0.01820 0.00661

S2 moved by -0.00334 0.00000 0.01462; energy -62926.530573
F1 0.00086 -0.00037 0.00434
F2 0.00089 0.00048 0.00153
S1 0.00029 -0.00040 -0.00112
S2 -0.03992 0.01004 -0.06325
S3 -0.00069 0.00545 -0.01282
S4 -0.00294 0.00179 -0.00109
S5 -0.00009 -0.00005 0.00190
S6 0.00873 -0.00255 0.00307
Cs1 -0.00015 0.00065 0.00052
Cs2 -0.00120 -0.00040 0.00167
Cs3 -0.00266 -0.00188 0.00135
Cs4 -0.00451 0.00556 0.00386
Cs5 -0.00057 0.00023 0.00019
Cs6 0.00189 0.00127 0.00278
Re1 0.03597 -0.01502 0.05818
Re2 0.00410 -0.00481 -0.00112

S2 moved by 0.00334 0.00000 -0.01462; energy -62926.530574
F1 -0.00053 0.00014 -0.00446
F2 -0.00055 -0.00024 -0.00156
S1 -0.00041 0.00046 0.00163
S2 0.03922 -0.01001 0.06351
S3 0.00064 -0.00547 0.01332
S4 0.00203 -0.00213 0.00052
S5 0.00003 -0.00027 -0.00104
S6 -0.00859 0.00279 -0.00226
Cs1 0.00040 -0.00073 -0.00041
Cs2 0.00152 0.00051 -0.00132
Cs3 0.00252 0.00181 -0.00195
Cs4 0.00449 -0.00537 -0.00432
Cs5 0.00047 -0.00022 0.00018
Cs6 -0.00218 -0.00131 -0.00198
Re1 -0.03556 0.01440 -0.05984
Re2 -0.00349 0.00563 -0.00002

S2 moved by 0.01338 -0.00677 0.00000; energy -62926.529083
F1 0.00012 0.00047 0.00197
F2 -0.00027 -0.00126 -0.00170
S1 0.00465 -0.00129 -0.00181
S2 -0.24403 0.07916 -0.09925
S3 0.01792 0.00605 -0.01132
S4 -0.00578 0.00660 -0.00290
S5 0.00004 -0.00052 0.00268
S6 -0.00459 0.01124 0.02443
Cs1 0.00434 -0.00126 -0.00142
Cs2 0.00421 0.00044 -0.00031
Cs3 -0.00188 -0.00156 -0.00102
Cs4 0.00285 -0.00293 -0.00378
Cs5 -0.00269 0.00150 -0.00048
Cs6 -0.00228 -0.00114 -0.00007
Re1 0.21238 -0.07180 0.08617
Re2 0.01499 -0.02372 0.00880

S2 moved by -0.01338 0.00677 0.00000; energy -62926.529161
F1 0.00027 -0.00073 -0.00198
F2 0.00065 0.00153 0.00170
S1 -0.00480 0.00136 0.00233
S2 0.23025 -0.07587 0.09103
S3 -0.01773 -0.00602 0.01161
S4 0.00487 -0.00666 0.00227
S5 -0.00015 0.00020 -0.00182
S6 0.00427 -0.01064 -0.02313
Cs1 -0.00411 0.00122 0.00158
Cs2 -0.00399 -0.00043 0.00074
Cs3 0.00179 0.00153 0.00038
Cs4 -0.00292 0.00317 0.00344
Cs5 0.00254 -0.00146 0.00081
Cs6 0.00202 0.00112 0.00087
Re1 -0.19896 0.06802 -0.08017
Re2 -0.01401 0.02365 -0.00965

S5 moved by 0.00000 0.01500 0.00000; energy -62926.530538
F1 -0.00114 -0.00037 -0.00049
F2 0.00049 0.00028 -0.00038
S1 0.00862 -0.00598 -0.00218
S2 -0.00089 0.00004 -0.00028
S3 0.00013 0.00028 0.00017
S4 -0.00980 -0.00584 0.00033
S5 0.01403 -0.05743 0.07093
S6 -0.00078 -0.00315 -0.00282
Cs1 -0.00532 0.00361 0.00541
Cs2 -0.00032 -0.00002 0.00124
Cs3 0.00022 0.00044 -0.00068
Cs4 -0.00140 -0.00040 -0.00137
Cs5 0.00327 0.00291 0.00508
Cs6 -0.00025 0.00078 0.00054
Re1 -0.00108 0.01274 -0.01796
Re2 -0.00581 0.05210 -0.05752

S5 moved by 0.00000 -0.01500 0.00000; energy -62926.530541
F1 0.00150 0.00013 0.00046
F2 -0.00015 -0.00004 0.00036
S1 -0.00873 0.00604 0.00274
S2 0.00000 0.00020 -0.00029
S3 -0.00024 -0.00034 0.00033
S4 0.00892 0.00562 -0.00087
S5 -0.01407 0.05750 -0.06954
S6 0.00068 0.00341 0.00355
Cs1 0.00540 -0.00361 -0.00508
Cs2 0.00054 0.00001 -0.00077
Cs3 -0.00020 -0.00047 0.00000
Cs4 0.00155 0.00040 0.00082
Cs5 -0.00333 -0.00292 -0.00464
Cs6 0.00005 -0.00080 0.00033
Re1 0.00168 -0.01302 0.01650
Re2 0.00641 -0.05210 0.05610

S5 moved by -0.00334 0.00000 0.01462; energy -62926.529170
F1 0.00216 0.00083 -0.00061
F2 -0.00159 0.00000 -0.00036
S1 -0.01677 0.00537 0.01592
S2 0.00170 -0.00048 0.00169
S3 -0.00167 -0.00036 0.00238
S4 0.02248 0.00760 0.00570
S5 -0.01570 0.06240 -0.24819
S6 -0.00136 0.00312 -0.01250
Cs1 -0.00466 0.00360 0.00248
Cs2 0.00049 0.00070 -0.00321
Cs3 -0.00119 0.00084 0.00410
Cs4 0.00073 0.00025 0.00326
Cs5 0.00164 0.00056 -0.00039
Cs6 -0.00023 0.00050 -0.00189
Re1 0.00176 -0.01814 0.00936
Re2 0.01221 -0.06679 0.22223

S5 moved by 0.00334 0.00000 -0.01462; energy -62926.529090
F1 -0.00185 -0.00106 0.00051
F2 0.00193 0.00025 0.00029
S1 0.01692 -0.00536 -0.01565
S2 -0.00257 0.00070 -0.00225
S3 0.00156 0.00029 -0.00188
S4 -0.02379 -0.00802 -0.00625
S5 0.01822 -0.06839 0.26329
S6 0.00132 -0.00276 0.01344
Cs1 0.00461 -0.00343 -0.00205
Cs2 -0.00029 -0.00073 0.00372
Cs3 0.00121 -0.00089 -0.00477
Cs4 -0.00060 -0.00025 -0.00384
Cs5 -0.00165 -0.00049 0.00088
Cs6 0.00004 -0.00055 0.00278
Re1 -0.00113 0.01809 -0.01038
Re2 -0.01392 0.07260 -0.23784

S5 moved by 0.01338 -0.00677 0.00000; energy -62926.530574
F1 0.00415 -0.00068 0.00177
F2 0.00163 0.00041 0.00013
S1 -0.01255 0.00703 -0.00327
S2 -0.00002 0.00042 -0.00030
S3 -0.00118 -0.00062 0.00015
S4 0.00111 -0.00086 0.00669
S5 -0.03997 0.03843 -0.05448
S6 -0.00062 0.00231 0.00042
Cs1 0.00792 -0.00573 -0.00704
Cs2 0.00061 0.00014 -0.00051
Cs3 0.00005 0.00037 -0.00074
Cs4 -0.00208 -0.00174 0.00045
Cs5 0.00115 0.00066 0.00104
Cs6 0.00044 -0.00104 0.00082
Re1 0.00047 -0.00830 0.00847
Re2 0.03890 -0.03078 0.04639

S5 moved by -0.01338 0.00677 0.00000; energy -62926.530576
F1 -0.00374 0.00045 -0.00177
F2 -0.00128 -0.00018 -0.00016
S1 0.01248 -0.00702 0.00372
S2 -0.00088 -0.00018 -0.00028
S3 0.00107 0.00057 0.00036
S4 -0.00187 0.00069 -0.00737
S5 0.03933 -0.03850 0.05499
S6 0.00051 -0.00195 0.00040
Cs1 -0.00803 0.00597 0.00759
Cs2 -0.00037 -0.00014 0.00095
Cs3 0.00009 -0.00047 0.00001
Cs4 0.00221 0.00174 -0.00099
Cs5 -0.00128 -0.00067 -0.00069
Cs6 -0.00062 0.00099 0.00007
Re1 0.00025 0.00760 -0.00963
Re2 -0.03786 0.03111 -0.04719

Cs1 moved by 0.01338 -0.00677 0.00000; energy -62926.530614
F1 0.00956 -0.00930 0.00406
F2 0.00400 0.00253 0.00146
S1 0.00242 -0.00176 0.00185
S2 0.00346 -0.00165 0.00007
S3 0.00078 0.00078 0.00082
S4 0.00251 0.00115 0.00046
S5 0.00782 -0.00671 -0.00381
S6 0.00338 0.00335 -0.00140
Cs1 -0.04375 0.01866 -0.00110
Cs2 -0.00236 -0.00683 -0.00055
Cs3 0.00335 0.00089 0.00462
Cs4 0.00008 -0.00112 0.00119
Cs5 0.00509 -0.00043 -0.00046
Cs6 0.01058 0.00104 -0.00195
Re1 -0.00359 -0.00131 -0.00342
Re2 -0.00333 0.00070 -0.00181

Cs1 moved by -0.01338 0.00677 0.00000; energy -62926.530608
F1 -0.00991 0.00984 -0.00440
F2 -0.00368 -0.00236 -0.00150
S1 -0.00240 0.00172 -0.00122
S2 -0.00443 0.00194 -0.00060
S3 -0.00086 -0.00082 -0.00033
S4 -0.00341 -0.00138 -0.00103
S5 -0.00757 0.00612 0.00441
S6 -0.00345 -0.00296 0.00227
Cs1 0.04452 -0.01910 0.00185
Cs2 0.00260 0.00684 0.00102
Cs3 -0.00341 -0.00093 -0.00535
Cs4 0.00005 0.00115 -0.00177
Cs5 -0.00514 0.00047 0.00086
Cs6 -0.01109 -0.00111 0.00284
Re1 0.00425 0.00061 0.00229
Re2 0.00394 -0.00003 0.00066

Cs1 moved by -0.00334 0.00000 0.01462; energy -62926.530696
F1 0.00084 -0.00131 0.00251
F2 0.00084 0.00131 0.00251
S1 0.00185 -0.00159 0.00220
S2 -0.00232 0.00190 -0.00009
S3 0.00185 0.00159 0.00220
S4 -0.00232 -0.00190 -0.00009
S5 -0.00672 0.00606 0.00213
S6 -0.00672 -0.00606 0.00213
Cs1 0.00926 0.00000 -0.03564
Cs2 0.00022 0.00000 -0.00167
Cs3 0.00410 0.00000 0.00308
Cs4 0.00036 0.00000 0.00069
Cs5 -0.00037 0.00000 -0.00082
Cs6 -0.00380 0.00000 -0.00077
Re1 0.00146 0.00238 0.01082
Re2 0.00146 -0.00238 0.01082

Cs1 moved by 0.00334 0.00000 -0.01462; energy -62926.530694
F1 -0.00050 0.00107 -0.00252
F2 -0.00050 -0.00107 -0.00252
S1 -0.00186 0.00158 -0.00164
S2 0.00131 -0.00157 -0.00032
S3 -0.00186 -0.00158 -0.00164
S4 0.00131 0.00157 -0.00032
S5 0.00687 -0.00656 -0.00142
S6 0.00687 0.00656 -0.00142
Cs1 -0.00955 0.00000 0.03544
Cs2 0.00000 0.00000 0.00208
Cs3 -0.00419 0.00000 -0.00375
Cs4 -0.00025 0.00000 -0.00123
Cs5 0.00029 0.00000 0.00119
Cs6 0.00358 0.00000 0.00154
Re1 -0.00075 -0.00290 -0.01173
Re2 -0.00075 0.00290 -0.01173

Cs2 moved by 0.01338 -0.00677 0.00000; energy -62926.530712
F1 0.00154 -0.00123 0.00031
F2 0.00142 0.00035 0.00017
S1 0.00246 0.00057 0.00066
S2 0.00331 -0.00014 -0.00047
S3 0.00485 -0.00355 0.00277
S4 0.00440 -0.00120 -0.00056
S5 0.00019 -0.00054 0.00052
S6 0.00035 0.00053 0.00120
Cs1 -0.00238 -0.00682 -0.00034
Cs2 -0.03252 0.01230 -0.00653
Cs3 0.00088 -0.00020 0.00083
Cs4 0.00079 0.00097 0.00338
Cs5 0.01508 0.00106 0.00014
Cs6 0.00729 -0.00006 -0.00009
Re1 -0.00362 -0.00160 0.00073
Re2 -0.00403 -0.00045 -0.00271

Cs2 moved by -0.01338 0.00677 0.00000; energy -62926.530706
F1 -0.00123 0.00096 -0.00034
F2 -0.00131 0.00011 -0.00033
S1 -0.00257 -0.00054 -0.00019
S2 -0.00420 0.00038 -0.00012
S3 -0.00478 0.00330 -0.00208
S4 -0.00540 0.00107 0.00010
S5 -0.00026 0.00021 0.00037
S6 -0.00038 -0.00024 -0.00035
Cs1 0.00257 0.00685 0.00059
Cs2 0.03322 -0.01233 0.00690
Cs3 -0.00091 0.00021 -0.00149
Cs4 -0.00065 -0.00099 -0.00396
Cs5 -0.01570 -0.00114 0.00022
Cs6 -0.00732 0.00010 0.00091
Re1 0.00424 0.00095 -0.00183
Re2 0.00468 0.00109 0.00162

Cs2 moved by -0.00334 0.00000 0.01462; energy -62926.530836
F1 -0.00131 -0.00080 0.00141
F2 -0.00131 0.00080 0.00141
S1 0.00102 0.00179 0.00237
S2 -0.00264 -0.00103 0.00109
S3 0.00102 -0.00179 0.00237
S4 -0.00264 0.00103 0.00109
S5 -0.00040 0.00092 -0.00322
S6 -0.00040 -0.00092 -0.00322
Cs1 -0.00015 0.00000 -0.00181
Cs2 0.00105 0.00000 -0.01844
Cs3 0.00069 0.00000 0.00115
Cs4 0.00299 0.00000 0.00680
Cs5 -0.00149 0.00000 -0.00273
Cs6 -0.00164 0.00000 -0.00128
Re1 0.00261 -0.00346 0.00650
Re2 0.00261 0.00346 0.00650

Cs2 moved by 0.00334 0.00000 -0.01462; energy -62926.530831
F1 0.00163 0.00055 -0.00148
F2 0.00163 -0.00055 -0.00148
S1 -0.00108 -0.00169 -0.00184
S2 0.00165 0.00114 -0.00154
S3 -0.00108 0.00169 -0.00184
S4 0.00165 -0.00114 -0.00154
S5 0.00036 -0.00122 0.00406
S6 0.00036 0.00122 0.00406
Cs1 0.00032 0.00000 0.00209
Cs2 -0.00070 0.00000 0.01869
Cs3 -0.00072 0.00000 -0.00180
Cs4 -0.00298 0.00000 -0.00747
Cs5 0.00146 0.00000 0.00309
Cs6 0.00141 0.00000 0.00211
Re1 -0.00195 0.00273 -0.00754
Re2 -0.00195 -0.00273 -0.00754

Cs3 moved by 0.01338 -0.00677 0.00000; energy -62926.530805
F1 0.00172 -0.00118 -0.00104
F2 0.00201 -0.00106 0.00036
S1 0.00223 -0.00380 0.00425
S2 -0.00086 0.00136 -0.00192
S3 0.00074 0.00025 0.00022
S4 -0.00169 -0.00274 -0.00388
S5 -0.00038 -0.00011 -0.00109
S6 0.00033 -0.00025 -0.00016
Cs1 0.00348 0.00093 0.00473
Cs2 0.00101 -0.00021 0.00108
Cs3 -0.01762 0.01389 -0.00415
Cs4 -0.00076 -0.00586 -0.00079
Cs5 -0.00081 -0.00087 0.00035
Cs6 -0.00154 0.00148 -0.00316
Re1 0.00309 0.00163 0.00154
Re2 0.00904 -0.00347 0.00367

Cs3 moved by -0.01338 0.00677 0.00000; energy -62926.530805
F1 -0.00137 0.00094 0.00101
F2 -0.00163 0.00119 -0.00026
S1 -0.00242 0.00402 -0.00389
S2 0.00000 -0.00110 0.00131
S3 -0.00081 -0.00027 0.00029
S4 0.00094 0.00241 0.00317
S5 0.00011 -0.00007 0.00202
S6 -0.00046 0.00054 0.00106
Cs1 -0.00329 -0.00090 -0.00441
Cs2 -0.00078 0.00020 -0.00063
Cs3 0.01770 -0.01406 0.00361
Cs4 0.00088 0.00577 0.00023
Cs5 0.00073 0.00087 0.00002
Cs6 0.00135 -0.00149 0.00396
Re1 -0.00244 -0.00229 -0.00264
Re2 -0.00851 0.00423 -0.00486

Cs3 moved by -0.00334 0.00000 0.01462; energy -62926.530681
F1 0.00047 0.00153 0.00288
F2 0.00047 -0.00153 0.00288
S1 0.00125 -0.00334 0.00492
S2 -0.00150 -0.00142 0.00165
S3 0.00125 0.00334 0.00492
S4 -0.00150 0.00142 0.00165
S5 -0.00065 -0.00053 0.00503
S6 -0.00065 0.00053 0.00503
Cs1 0.00472 0.00000 0.00366
Cs2 0.00116 0.00000 0.00178
Cs3 0.00016 0.00000 -0.03942
Cs4 0.00051 0.00000 -0.00358
Cs5 -0.00104 0.00000 0.00174
Cs6 -0.00582 0.00000 0.01754
Re1 0.00058 0.00043 -0.00535
Re2 0.00058 -0.00043 -0.00535

Cs3 moved by 0.00334 0.00000 -0.01462; energy -62926.530693
F1 -0.00008 -0.00160 -0.00271
F2 -0.00008 0.00160 -0.00271
S1 -0.00143 0.00350 -0.00452
S2 0.00068 0.00171 -0.00232
S3 -0.00143 -0.00350 -0.00452
S4 0.00068 -0.00171 -0.00232
S5 0.00054 0.00023 -0.00411
S6 0.00054 -0.00023 -0.00411
Cs1 -0.00447 0.00000 -0.00338
Cs2 -0.00093 0.00000 -0.00132
Cs3 -0.00016 0.00000 0.03815
Cs4 -0.00040 0.00000 0.00302
Cs5 0.00094 0.00000 -0.00135
Cs6 0.00543 0.00000 -0.01627
Re1 0.00009 -0.00108 0.00426
Re2 0.00009 0.00108 0.00426

Cs4 moved by 0.01338 -0.00677 0.00000; energy -62926.530833
F1 0.00173 -0.00200 0.00175
F2 0.00173 -0.00233 -0.00188
S1 0.00059 0.00084 0.00148
S2 0.00179 -0.00450 -0.00655
S3 0.00024 -0.00215 0.00358
S4 0.00042 0.00080 -0.00167
S5 -0.00188 -0.00130 0.00052
S6 -0.00384 0.00167 0.00031
Cs1 0.00010 -0.00114 0.00041
Cs2 0.00082 0.00099 0.00312
Cs3 -0.00083 -0.00578 -0.00010
Cs4 -0.01318 0.01473 0.00331
Cs5 0.00083 0.00137 -0.00362
Cs6 -0.00007 -0.00065 0.00018
Re1 0.00838 -0.00295 -0.00038
Re2 0.00316 0.00239 -0.00046

Cs4 moved by -0.01338 0.00677 0.00000; energy -62926.530831
F1 -0.00142 0.00173 -0.00175
F2 -0.00139 0.00266 0.00195
S1 -0.00070 -0.00081 -0.00101
S2 -0.00251 0.00450 0.00576
S3 -0.00047 0.00218 -0.00322
S4 -0.00134 -0.00104 0.00111
S5 0.00180 0.00097 0.00037
S6 0.00373 -0.00132 0.00059
Cs1 0.00007 0.00113 -0.00016
Cs2 -0.00061 -0.00097 -0.00267
Cs3 0.00081 0.00586 -0.00056
Cs4 0.01347 -0.01468 -0.00356
Cs5 -0.00090 -0.00139 0.00403
Cs6 -0.00016 0.00066 0.00064
Re1 -0.00781 0.00230 -0.00085
Re2 -0.00257 -0.00176 -0.00067

Cs4 moved by -0.00334 0.00000 0.01462; energy -62926.530664
F1 -0.00006 -0.00481 0.00565
F2 -0.00006 0.00481 0.00565
S1 0.00083 0.00087 0.00125
S2 -0.00287 0.00432 0.00419
S3 0.00083 -0.00087 0.00125
S4 -0.00287 -0.00432 0.00419
S5 0.00091 -0.00090 0.00407
S6 0.00091 0.00090 0.00407
Cs1 0.00171 0.00000 0.00139
Cs2 0.00400 0.00000 0.00761
Cs3 -0.00036 0.00000 -0.00382
Cs4 0.00705 0.00000 -0.04019
Cs5 -0.00606 0.00000 0.01168
Cs6 -0.00113 0.00000 0.00193
Re1 -0.00142 0.00059 -0.00446
Re2 -0.00142 -0.00059 -0.00446

Cs4 moved by 0.00334 0.00000 -0.01462; energy -62926.530675
F1 0.00036 0.00419 -0.00532
F2 0.00036 -0.00419 -0.00532
S1 -0.00097 -0.00085 -0.00082
S2 0.00212 -0.00426 -0.00491
S3 -0.00097 0.00085 -0.00082
S4 0.00212 0.00426 -0.00491
S5 -0.00099 0.00057 -0.00316
S6 -0.00099 -0.00057 -0.00316
Cs1 -0.00152 0.00000 -0.00114
Cs2 -0.00366 0.00000 -0.00704
Cs3 0.00034 0.00000 0.00314
Cs4 -0.00708 0.00000 0.03898
Cs5 0.00582 0.00000 -0.01113
Cs6 0.00089 0.00000 -0.00111
Re1 0.00208 -0.00128 0.00335
Re2 0.00208 0.00128 0.00335

Cs5 moved by 0.01338 -0.00677 0.00000; energy -62926.530628
F1 0.00734 -0.00720 -0.00538
F2 0.00252 0.00049 -0.00130
S1 0.00104 0.00208 -0.00180
S2 -0.00336 0.00096 -0.00153
S3 0.00278 -0.00394 -0.00338
S4 -0.00187 -0.00100 -0.00099
S5 0.00167 0.00145 0.00210
S6 0.00360 -0.00403 0.00293
Cs1 0.00518 -0.00048 0.00099
Cs2 0.01576 0.00114 0.00242
Cs3 -0.00079 -0.00088 -0.00142
Cs4 0.00092 0.00140 -0.00555
Cs5 -0.04220 0.01790 0.01127
Cs6 -0.00285 -0.00777 0.00115
Re1 0.00687 0.00125 0.00111
Re2 0.00338 -0.00138 -0.00060

Cs5 moved by -0.01338 0.00677 0.00000; energy -62926.530633
F1 -0.00656 0.00640 0.00498
F2 -0.00216 -0.00022 0.00128
S1 -0.00110 -0.00209 0.00230
S2 0.00250 -0.00076 0.00097
S3 -0.00305 0.00405 0.00411
S4 0.00097 0.00077 0.00040
S5 -0.00174 -0.00180 -0.00120
S6 -0.00382 0.00449 -0.00226
Cs1 -0.00505 0.00043 -0.00074
Cs2 -0.01501 -0.00106 -0.00192
Cs3 0.00075 0.00086 0.00075
Cs4 -0.00081 -0.00136 0.00493
Cs5 0.04152 -0.01762 -0.01060
Cs6 0.00261 0.00776 -0.00032
Re1 -0.00627 -0.00189 -0.00218
Re2 -0.00276 0.00204 -0.00048

Cs5 moved by -0.00334 0.00000 0.01462; energy -62926.530698
F1 -0.00401 0.00453 0.00456
F2 -0.00401 -0.00453 0.00456
S1 -0.00326 -0.00439 0.00333
S2 -0.00068 -0.00027 -0.00021
S3 -0.00326 0.00439 0.00333
S4 -0.00068 0.00027 -0.00021
S5 0.00258 0.00381 -0.00001
S6 0.00258 -0.00381 -0.00001
Cs1 -0.00190 0.00000 -0.00126
Cs2 -0.00380 0.00000 -0.00322
Cs3 0.00035 0.00000 0.00153
Cs4 -0.00426 0.00000 0.01140
Cs5 0.02238 0.00000 -0.03238
Cs6 0.00144 0.00000 -0.00278
Re1 -0.00173 -0.00108 0.00569
Re2 -0.00173 0.00108 0.00569

Cs5 moved by 0.00334 0.00000 -0.01462; energy -62926.530691
F1 0.00457 -0.00504 -0.00473
F2 0.00457 0.00504 -0.00473
S1 0.00300 0.00427 -0.00272
S2 -0.00020 0.00048 -0.00035
S3 0.00300 -0.00427 -0.00272
S4 -0.00020 -0.00048 -0.00035
S5 -0.00276 -0.00420 0.00079
S6 -0.00276 0.00420 0.00079
Cs1 0.00210 0.00000 0.00151
Cs2 0.00397 0.00000 0.00369
Cs3 -0.00039 0.00000 -0.00218
Cs4 0.00453 0.00000 -0.01211
Cs5 -0.02240 0.00000 0.03295
Cs6 -0.00167 0.00000 0.00358
Re1 0.00231 0.00043 -0.00671
Re2 0.00231 -0.00043 -0.00671

Cs6 moved by 0.01338 -0.00677 0.00000; energy -62926.530731
F1 0.00256 -0.00014 -0.00078
F2 0.00394 -0.00223 -0.00174
S1 0.00005 -0.00069 0.00015
S2 -0.00117 0.00182 0.00081
S3 0.00008 -0.00017 0.00017
S4 -0.00125 -0.00385 0.00206
S5 0.00072 -0.00062 0.00021
S6 0.00009 -0.00006 0.00059
Cs1 0.01107 0.00111 -0.00079
Cs2 0.00733 -0.00010 0.00051
Cs3 -0.00148 0.00150 -0.00582
Cs4 0.00011 -0.00066 -0.00120
Cs5 -0.00278 -0.00778 0.00100
Cs6 -0.02950 0.01247 0.00285
Re1 0.00312 -0.00070 0.00022
Re2 0.00711 0.00009 0.00177

Cs6 moved by -0.01338 0.00677 0.00000; energy -62926.530736
F1 -0.00218 -0.00006 0.00073
F2 -0.00327 0.00212 0.00148
S1 -0.00023 0.00084 0.00044
S2 0.00027 -0.00156 -0.00138
S3 -0.00015 0.00013 0.00030
S4 0.00047 0.00350 -0.00247
S5 -0.00086 0.00036 0.00059
S6 -0.00016 0.00038 0.00030
Cs1 -0.01061 -0.00104 0.00100
Cs2 -0.00728 0.00006 -0.00004
Cs3 0.00141 -0.00148 0.00515
Cs4 0.00002 0.00065 0.00063
Cs5 0.00268 0.00774 -0.00061
Cs6 0.02889 -0.01227 -0.00197
Re1 -0.00250 0.00004 -0.00131
Re2 -0.00649 0.00057 -0.00284

Cs6 moved by -0.00334 0.00000 0.01462; energy -62926.530745
F1 -0.00138 -0.00104 0.00264
F2 -0.00138 0.00104 0.00264
S1 -0.00032 0.00109 0.00076
S2 0.00075 0.00240 0.00191
S3 -0.00032 -0.00109 0.00076
S4 0.00075 -0.00240 0.00191
S5 0.00030 -0.00001 -0.00181
S6 0.00030 0.00001 -0.00181
Cs1 -0.00523 0.00000 -0.00138
Cs2 -0.00224 0.00000 -0.00167
Cs3 -0.00348 0.00000 0.01683
Cs4 -0.00020 0.00000 0.00141
Cs5 0.00143 0.00000 -0.00300
Cs6 0.00960 0.00000 -0.02896
Re1 0.00071 -0.00124 0.00489
Re2 0.00071 0.00124 0.00489

Cs6 moved by 0.00334 0.00000 -0.01462; energy -62926.530730
F1 0.00186 0.00094 -0.00279
F2 0.00186 -0.00094 -0.00279
S1 0.00017 -0.00097 -0.00021
S2 -0.00158 -0.00211 -0.00245
S3 0.00017 0.00097 -0.00021
S4 -0.00158 0.00211 -0.00245
S5 -0.00040 -0.00028 0.00264
S6 -0.00040 0.00028 0.00264
Cs1 0.00542 0.00000 0.00167
Cs2 0.00250 0.00000 0.00211
Cs3 0.00358 0.00000 -0.01794
Cs4 0.00033 0.00000 -0.00197
Cs5 -0.00153 0.00000 0.00339
Cs6 -0.01022 0.00000 0.03027
Re1 -0.00008 0.00057 -0.00595
Re2 -0.00008 -0.00057 -0.00595

Re1 moved by 0.00000 0.01500 0.00000; energy -62926.527565
F1 0.00019 0.00042 0.00043
F2 -0.00056 0.00011 0.00007
S1 -0.01526 0.01768 0.01189
S2 -0.05736 0.04245 -0.02843
S3 0.04869 0.04066 -0.03605
S4 0.01659 0.01811 0.00890
S5 -0.00240 0.01268 -0.01842
S6 0.00837 0.05191 0.07435
Cs1 -0.00066 0.00069 0.00265
Cs2 -0.00017 0.00227 -0.00304
Cs3 0.00326 0.00211 0.00118
Cs4 -0.00256 0.00062 0.00008
Cs5 0.00176 0.00016 -0.00014
Cs6 -0.00017 0.00067 -0.00051
Re1 -0.00129 -0.45005 -0.01527
Re2 0.00158 0.25950 0.00231

Re1 moved by 0.00000 -0.01500 0.00000; energy -62926.527462
F1 0.00016 -0.00066 -0.00048
F2 0.00092 0.00014 -0.00011
S1 0.01560 -0.01769 -0.01170
S2 0.05604 -0.04298 0.02767
S3 -0.04838 -0.04143 0.03628
S4 -0.01801 -0.01843 -0.00973
S5 0.00239 -0.01307 0.01984
S6 -0.00831 -0.05228 -0.07231
Cs1 0.00083 -0.00062 -0.00243
Cs2 0.00040 -0.00227 0.00344
Cs3 -0.00325 -0.00208 -0.00184
Cs4 0.00270 -0.00061 -0.00063
Cs5 -0.00191 -0.00014 0.00057
Cs6 -0.00002 -0.00067 0.00138
Re1 0.00179 0.47192 0.01352
Re2 -0.00095 -0.27915 -0.00346

Re1 moved by -0.00334 0.00000 0.01462; energy -62926.527085
F1 0.00111 0.00020 0.00079
F2 -0.00328 0.00059 -0.00022
S1 -0.00797 0.01280 0.00473
S2 0.03391 -0.00894 0.05858
S3 -0.13000 -0.02759 0.12695
S4 0.00438 0.00317 -0.00058
S5 0.00148 -0.01689 0.01044
S6 0.01561 0.05689 0.23822
Cs1 -0.00123 0.00162 0.01080
Cs2 0.00066 -0.00356 0.00686
Cs3 0.00202 0.00087 -0.00474
Cs4 -0.00112 0.00114 -0.00408
Cs5 -0.00037 -0.00099 0.00680
Cs6 0.00038 0.00070 0.00588
Re1 0.09599 -0.01808 -0.51031
Re2 -0.01156 -0.00195 0.04990

Re1 moved by 0.00334 0.00000 -0.01462; energy -62926.527141
F1 -0.00073 -0.00045 -0.00082
F2 0.00364 -0.00034 0.00019
S1 0.00796 -0.01314 -0.00430
S2 -0.03554 0.00968 -0.05895
S3 0.13881 0.03035 -0.13150
S4 -0.00511 -0.00358 0.00008
S5 -0.00155 0.01609 -0.00934
S6 -0.01302 -0.05129 -0.22243
Cs1 0.00135 -0.00174 -0.01065
Cs2 -0.00046 0.00366 -0.00640
Cs3 -0.00204 -0.00085 0.00405
Cs4 0.00124 -0.00116 0.00347
Cs5 0.00030 0.00095 -0.00637
Cs6 -0.00058 -0.00065 -0.00500
Re1 -0.10669 0.00934 0.49878
Re2 0.01243 0.00313 -0.05080

Re1 moved by 0.01338 -0.00677 0.00000; energy -62926.527283
F1 -0.00005 -0.00050 -0.00293
F2 0.00163 0.00041 0.00049
S1 0.01213 -0.02061 -0.01101
S2 0.20835 -0.04923 0.08483
S3 0.13304 0.00940 -0.07291
S4 -0.00109 0.00563 0.00056
S5 0.00050 -0.00729 0.01023
S6 0.03168 -0.01790 -0.01291
Cs1 -0.00333 -0.00001 -0.00089
Cs2 -0.00388 -0.00144 0.00282
Cs3 0.00427 0.00498 0.00054
Cs4 0.00675 -0.00542 -0.00076
Cs5 0.00391 -0.00350 -0.00041
Cs6 0.00470 0.00362 0.00227
Re1 -0.44565 0.20596 0.00212
Re2 0.04702 -0.12410 -0.00206

Re1 moved by -0.01338 0.00677 0.00000; energy -62926.527226
F1 0.00040 0.00028 0.00289
F2 -0.00130 -0.00021 -0.00056
S1 -0.01206 0.02004 0.01134
S2 -0.22231 0.05243 -0.09285
S3 -0.12866 -0.00718 0.06883
S4 -0.00023 -0.00601 -0.00135
S5 -0.00064 0.00678 -0.00946
S6 -0.03202 0.01829 0.01334
Cs1 0.00355 0.00003 0.00112
Cs2 0.00416 0.00145 -0.00238
Cs3 -0.00433 -0.00500 -0.00119
Cs4 -0.00658 0.00546 0.00026
Cs5 -0.00407 0.00355 0.00077
Cs6 -0.00497 -0.00366 -0.00149
Re1 0.45573 -0.20749 0.00987
Re2 -0.04668 0.12123 0.00085
```

The force constants are Φ(iα, jβ) = −ΔF(jβ)/Δu(iα), with the forces at rest taken off. In the first cell the force on F1 changes by -0.03383 eV/Å along its shift, so its spring that way is 0.03383/0.015 = 2.256 eV/Å² from this one sense. The two senses are averaged, and symmetry supplies the other atoms.

An exact Φ is symmetric, and each row sums to zero over the atoms, since moving the whole crystal costs nothing. The raw one is asymmetric by 0.00073 eV/Å² in root mean square and 0.0059 at most, and its sums miss zero by up to 0.0002. Both faults were taken out. That repair, weighted by the masses and applied to a mode's eigenvector, measures the mode's noise, which is taken as no less than the root-mean-square asymmetry divided by the mode's mean mass, weighted by the squared displacements. For the lowest mode its size is 1.42e-05 eV/Å²/amu, which is worth 521.47 × √1.42e-05 = 2.0 cm⁻¹. A mode whose frequency is under its own noise can't be told from zero.

Each site's own block of Φ gives the springs that hold it when all other atoms stand still, and the frequencies at which it would rattle alone:

| Site | Atoms | Principal springs (eV/Å²) | Lone frequencies (cm⁻¹) |
| --- | --- | --- | --- |
| F1 | 2 | 1.21 1.68 2.77 | 132 155 199 |
| S1 | 2 | 2.95 3.25 19.36 | 158 166 405 |
| S2 | 2 | 2.57 3.10 19.91 | 148 162 411 |
| S5 | 2 | 1.94 2.74 19.52 | 128 152 407 |
| Cs1 | 1 | 2.44 2.79 3.31 | 71 76 82 |
| Cs2 | 1 | 1.19 1.82 2.65 | 49 61 74 |
| Cs3 | 1 | 1.26 2.06 2.78 | 51 65 75 |
| Cs4 | 1 | 0.96 2.17 2.69 | 44 67 74 |
| Cs5 | 1 | 1.61 2.62 3.57 | 57 73 85 |
| Cs6 | 1 | 1.83 1.88 2.29 | 61 62 68 |
| Re1 | 2 | 30.51 33.33 35.30 | 211 221 227 |

### The modes

Dividing Φ by the square roots of the two masses gives the dynamical matrix, whose eigenvalues are the squared frequencies. Three are the crystal's rigid translations, which leaves 45 optical modes. The matrix was first split by the point group's representations, so that each mode has a label however close two frequencies lie. By symmetry the optical modes are 25A′ + 20A″, allowed in both Raman and infrared spectra.

For the highest mode the eigenvalue is 0.7687 eV/Å²/amu, and 521.47 × √0.7687 = 457.2 cm⁻¹. These are transverse frequencies, without the field of a long polar wave. The number of atoms that take part is the inverse of the sum of the squares of their shares of the kinetic energy.

| Mode | cm⁻¹ | THz | Symmetry | Allowed in | Atoms taking part | Kinetic energy and motion |
| --- | --- | --- | --- | --- | --- | --- |
| 1 | 23.8 | 0.71 | A′ | Raman and infrared | 3.0 | Cs 89% |
| 2 | 40.2 | 1.20 | A″ | Raman and infrared | 4.0 | Cs 96% |
| 3 | 41.1 | 1.23 | A′ | Raman and infrared | 2.6 | Cs 97% |
| 4 | 44.0 | 1.32 | A″ | Raman and infrared | 4.4 | Cs 91% |
| 5 | 45.8 | 1.37 | A′ | Raman and infrared | 3.5 | Cs 92% |
| 6 | 49.2 | 1.48 | A′ | Raman and infrared | 5.4 | Cs 92% |
| 7 | 53.0 | 1.59 | A″ | Raman and infrared | 9.1 | Cs 46%, Re 29%, S 24% |
| 8 | 57.9 | 1.74 | A′ | Raman and infrared | 3.8 | Cs 77%, Re 15% |
| 9 | 63.6 | 1.91 | A′ | Raman and infrared | 3.8 | Cs 96% |
| 10 | 64.2 | 1.92 | A″ | Raman and infrared | 9.2 | Cs 42%, Re 28%, S 27% |
| 11 | 66.6 | 2.00 | A′ | Raman and infrared | 7.9 | Cs 62%, Re 28% |
| 12 | 70.3 | 2.11 | A″ | Raman and infrared | 5.2 | Cs 62%, S 21%, Re 17% |
| 13 | 70.8 | 2.12 | A′ | Raman and infrared | 3.5 | Cs 87% |
| 14 | 73.0 | 2.19 | A′ | Raman and infrared | 5.3 | Cs 78%, Re 15% |
| 15 | 74.4 | 2.23 | A″ | Raman and infrared | 3.9 | Cs 90% |
| 16 | 78.3 | 2.35 | A′ | Raman and infrared | 5.0 | Cs 80% |
| 17 | 81.9 | 2.46 | A′ | Raman and infrared | 5.5 | Cs 92% |
| 18 | 84.9 | 2.55 | A″ | Raman and infrared | 8.9 | S 49%, Re 36%; shifts ReS₃ groups |
| 19 | 90.6 | 2.72 | A″ | Raman and infrared | 7.4 | Cs 77% |
| 20 | 99.6 | 2.99 | A′ | Raman and infrared | 6.7 | Cs 88% |
| 21 | 108.6 | 3.25 | A′ | Raman and infrared | 9.7 | S 67%, Cs 29%; turns ReS₃ groups |
| 22 | 113.8 | 3.41 | A″ | Raman and infrared | 8.1 | S 80%; turns ReS₃ groups |
| 23 | 118.2 | 3.54 | A″ | Raman and infrared | 2.4 | F 90% |
| 24 | 139.8 | 4.19 | A′ | Raman and infrared | 4.2 | S 90%; turns ReS₃ groups |
| 25 | 144.9 | 4.34 | A″ | Raman and infrared | 2.6 | F 88% |
| 26 | 145.4 | 4.36 | A′ | Raman and infrared | 2.9 | F 82% |
| 27 | 150.2 | 4.50 | A′ | Raman and infrared | 7.6 | S 88%; turns ReS₃ groups |
| 28 | 160.5 | 4.81 | A″ | Raman and infrared | 6.9 | S 80% |
| 29 | 165.0 | 4.95 | A′ | Raman and infrared | 3.5 | F 74%, S 19% |
| 30 | 171.4 | 5.14 | A′ | Raman and infrared | 4.7 | S 95% |
| 31 | 172.5 | 5.17 | A″ | Raman and infrared | 6.5 | S 94% |
| 32 | 181.5 | 5.44 | A″ | Raman and infrared | 7.2 | S 80%, Re 19%; bends ReS₃ groups |
| 33 | 182.3 | 5.47 | A′ | Raman and infrared | 7.5 | S 86%; bends ReS₃ groups |
| 34 | 185.9 | 5.57 | A″ | Raman and infrared | 8.8 | S 55%, Re 32% |
| 35 | 190.2 | 5.70 | A″ | Raman and infrared | 2.9 | F 83% |
| 36 | 191.0 | 5.73 | A′ | Raman and infrared | 6.6 | S 77%, F 18%; bends ReS₃ groups |
| 37 | 191.8 | 5.75 | A″ | Raman and infrared | 6.7 | S 77%, Re 22%; bends ReS₃ groups |
| 38 | 216.9 | 6.50 | A′ | Raman and infrared | 2.3 | F 93% |
| 39 | 262.6 | 7.87 | A′ | Raman and infrared | 2.2 | Re 95% |
| 40 | 426.4 | 12.78 | A″ | Raman and infrared | 5.6 | S 78%, Re 22%; stretches Re–S out of phase |
| 41 | 432.7 | 12.97 | A″ | Raman and infrared | 7.1 | S 79%, Re 21%; stretches Re–S out of phase |
| 42 | 436.2 | 13.08 | A′ | Raman and infrared | 4.7 | S 79%, Re 21%; stretches Re–S out of phase |
| 43 | 443.5 | 13.30 | A′ | Raman and infrared | 5.5 | S 79%, Re 21%; stretches Re–S out of phase |
| 44 | 444.1 | 13.32 | A″ | Raman and infrared | 6.1 | S 95%; stretches Re–S symmetrically |
| 45 | 457.2 | 13.71 | A′ | Raman and infrared | 6.0 | S 97%; stretches Re–S symmetrically |

The eigenvectors of the lowest and highest modes follow, weighted by mass and of unit length, with one partner of any degenerate set:

| Atom | 24 cm⁻¹ (A′) | 40 cm⁻¹ (A″) | 41 cm⁻¹ (A′) | 444 cm⁻¹ (A″) | 457 cm⁻¹ (A′) |
| --- | --- | --- | --- | --- | --- |
| F1 | 0.025 0.003 0.017 | 0.016 0.031 0.077 | 0.010 0.005 0.003 | 0.005 -0.001 0.009 | -0.006 0.002 0.006 |
| F2 | 0.025 -0.003 0.017 | -0.016 0.031 -0.077 | 0.010 -0.005 0.003 | -0.005 -0.001 -0.009 | -0.006 -0.002 0.006 |
| S1 | -0.046 -0.024 -0.076 | 0.008 0.001 -0.026 | 0.014 0.012 -0.042 | -0.246 0.102 0.186 | 0.277 -0.081 -0.207 |
| S2 | -0.034 0.034 0.097 | -0.008 -0.043 -0.018 | 0.013 -0.007 0.015 | -0.405 0.140 -0.192 | -0.404 0.104 -0.194 |
| S3 | -0.046 0.024 -0.076 | -0.008 0.001 0.026 | 0.014 -0.012 -0.042 | 0.246 0.102 -0.186 | 0.277 0.081 -0.207 |
| S4 | -0.034 -0.034 0.097 | 0.008 -0.043 0.018 | 0.013 0.007 0.015 | 0.405 0.140 0.192 | -0.404 -0.104 -0.194 |
| S5 | 0.165 0.073 -0.005 | 0.084 0.013 0.000 | 0.043 -0.022 -0.028 | -0.038 0.133 -0.358 | 0.041 -0.109 0.368 |
| S6 | 0.165 -0.073 -0.005 | -0.084 0.013 0.000 | 0.043 0.022 -0.028 | 0.038 0.133 0.358 | 0.041 0.109 0.368 |
| Cs1 | 0.113 0.000 -0.100 | 0.000 -0.290 0.000 | 0.051 0.000 -0.226 | 0.000 -0.001 0.000 | 0.006 0.000 -0.001 |
| Cs2 | 0.135 0.000 -0.298 | 0.000 -0.364 0.000 | 0.068 0.000 -0.145 | 0.000 0.002 0.000 | 0.003 0.000 0.004 |
| Cs3 | -0.067 0.000 -0.026 | 0.000 -0.134 0.000 | -0.664 0.000 0.313 | 0.000 -0.002 0.000 | -0.002 0.000 -0.004 |
| Cs4 | -0.724 0.000 0.001 | 0.000 -0.243 0.000 | 0.167 0.000 -0.101 | 0.000 -0.002 0.000 | 0.001 0.000 -0.005 |
| Cs5 | 0.225 0.000 0.391 | 0.000 0.552 0.000 | 0.026 0.000 -0.179 | 0.000 0.005 0.000 | -0.008 0.000 0.002 |
| Cs6 | 0.163 0.000 0.050 | 0.000 0.599 0.000 | 0.123 0.000 0.519 | 0.000 -0.001 0.000 | -0.001 0.000 0.004 |
| Re1 | 0.022 0.001 -0.019 | -0.040 -0.048 0.006 | 0.064 -0.004 -0.055 | 0.052 -0.156 0.004 | 0.039 -0.106 0.012 |
| Re2 | 0.022 -0.001 -0.019 | 0.040 -0.048 -0.006 | 0.064 0.004 -0.055 | -0.052 -0.156 -0.004 | 0.039 0.106 0.012 |

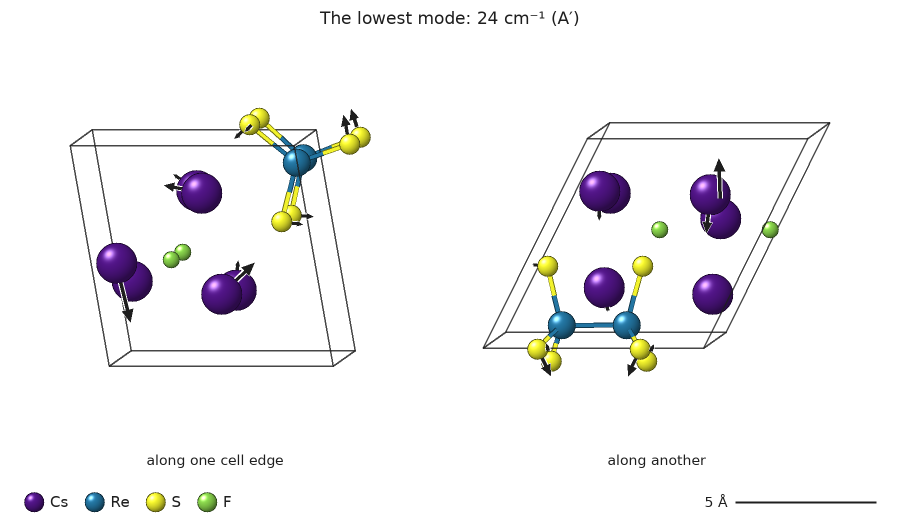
The lowest mode of polymorph S3 of Cs3ReS3F, at 24 cm⁻¹ (A′). Its kinetic energy and motion: Cs 89%. The arrows give the atoms' displacements, much enlarged and seen along two edges of the cell. Those under 15% of the largest are left out.

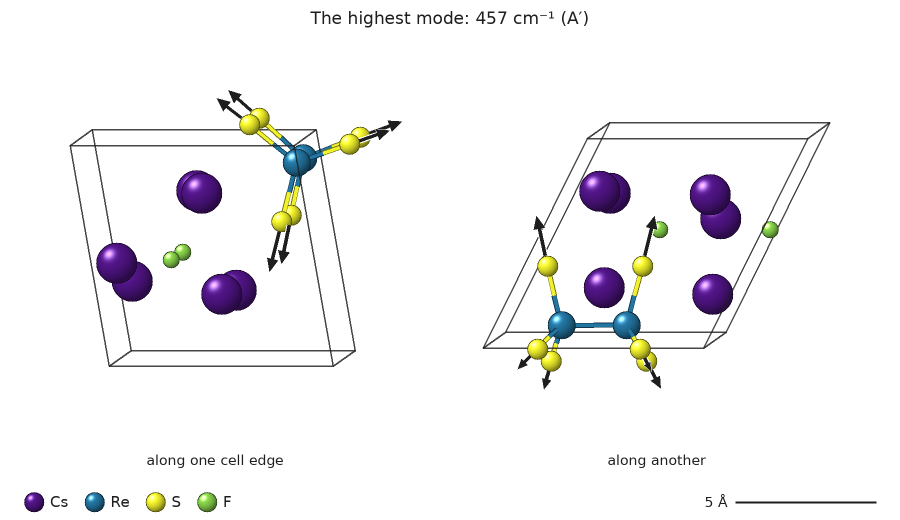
The highest mode of polymorph S3 of Cs3ReS3F, at 457 cm⁻¹ (A′). Its kinetic energy and motion: S 97%; stretches Re–S symmetrically. The arrows give the atoms' displacements, much enlarged and seen along two edges of the cell. Those under 15% of the largest are left out.

### Convergence and error bars

To test the settings, a mode was frozen in, by 0.03 Å for the atom that moves most, in both senses. The table has its normal coordinate Q in Å √amu, and the returned forces projected on it, in eV/(Å √amu). The frequency is 521.47 times the root of (F₋ − F₊)/2Q.

| Mode | k-mesh | Cutoff (eV) | Q | F₊ | F₋ | cm⁻¹ |
| --- | --- | --- | --- | --- | --- | --- |
| 67 cm⁻¹ (A′) | 4×4×4 | 500 | 0.86046 | -0.013941 | 0.014149 | 66.62 |
| 67 cm⁻¹ (A′) | 6×6×6 | 500 | 0.86046 | -0.013941 | 0.014149 | 66.62 |
| 67 cm⁻¹ (A′) | 4×4×4 | 650 | 0.86046 | -0.013942 | 0.014148 | 66.62 |
| 457 cm⁻¹ (A′) | 4×4×4 | 500 | 0.36886 | -0.300229 | 0.267742 | 457.56 |
| 457 cm⁻¹ (A′) | 6×6×6 | 500 | 0.36886 | -0.300226 | 0.267742 | 457.56 |
| 457 cm⁻¹ (A′) | 4×4×4 | 650 | 0.36886 | -0.300264 | 0.267716 | 457.57 |

So the mode at 67 cm⁻¹ (A′) moves by 0.00 for the finer mesh, 0.00 for the higher cutoff, 0.02 for freezing the mode in place of single atoms and 0.04 for the noise in the force constants, which add in quadrature to ±0.1 cm⁻¹.

So the mode at 457 cm⁻¹ (A′) moves by 0.00 for the finer mesh, 0.00 for the higher cutoff, 0.35 for freezing the mode in place of single atoms and 0.03 for the noise in the force constants, which add in quadrature to ±0.4 cm⁻¹.

The error bars are numerical, and rounded up. They leave out the functional's own error, which is usually the larger, and all effects of temperature.

### Against the learned potential

The search for structures calculated the same modes in its learned interatomic potential, which is neither PET-MAD nor PET-OMat, and returned the frequencies in the last column.

| Place | DFT (cm⁻¹) | Potential (cm⁻¹) |
| --- | --- | --- |
| 1 | 24 | 23 |
| 2 | 40 | 40 |
| 3 | 41 | 41 |
| 4 | 44 | 44 |
| 5 | 46 | 45 |
| 6 | 49 | 49 |
| 7 | 53 | 55 |
| 8 | 58 | 58 |
| 9 | 64 | 63 |
| 10 | 64 | 65 |
| 11 | 67 | 66 |
| 12 | 70 | 71 |
| 13 | 71 | 71 |
| 14 | 73 | 73 |
| 15 | 74 | 75 |
| 16 | 78 | 77 |
| 17 | 82 | 81 |
| 18 | 85 | 87 |
| 19 | 91 | 92 |
| 20 | 100 | 100 |
| 21 | 109 | 109 |
| 22 | 114 | 115 |
| 23 | 118 | 117 |
| 24 | 140 | 139 |
| 25 | 145 | 145 |
| 26 | 145 | 146 |
| 27 | 150 | 149 |
| 28 | 161 | 158 |
| 29 | 165 | 166 |
| 30 | 171 | 171 |
| 31 | 172 | 171 |
| 32 | 181 | 180 |
| 33 | 182 | 181 |
| 34 | 186 | 182 |
| 35 | 190 | 187 |
| 36 | 191 | 190 |
| 37 | 192 | 190 |
| 38 | 217 | 215 |
| 39 | 263 | 252 |
| 40 | 426 | 420 |
| 41 | 433 | 427 |
| 42 | 436 | 432 |
| 43 | 443 | 439 |
| 44 | 444 | 441 |
| 45 | 457 | 456 |

Paired in order of frequency, the learned potential's 45 optical modes differ from DFT's by 3 cm⁻¹ in root mean square, and by 11 at most. Above 100 cm⁻¹ the potential is 0.7% lower at the median. Its lowest is 23 cm⁻¹ and its highest 456. Each method is on its own relaxed cell.

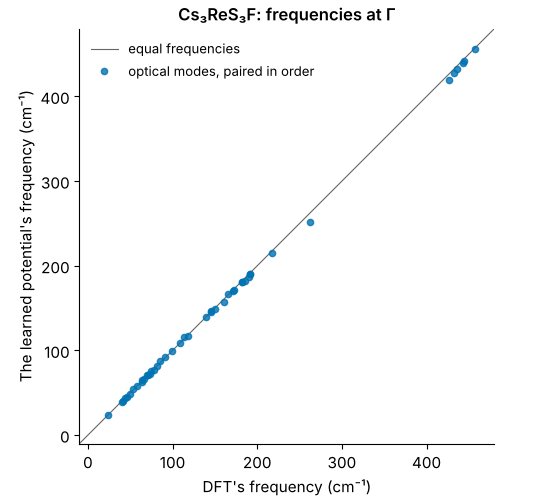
The optical frequencies at Γ of polymorph S3 of Cs3ReS3F, in the learned potential against DFT, paired in order of frequency and not by symmetry. An imaginary frequency is drawn as negative.


```
Our DFT code, r²SCAN+rVV10, a relaxation of the cell and the atoms: 16 atoms (Cm at rest), 4×4×4 k-points, 500 eV, 6 s on one NVIDIA H100 GPU
Our DFT code, r²SCAN+rVV10, the forces and stress at rest: 16 atoms (Cm at rest), 4×4×4 k-points, 500 eV, 3 s on one NVIDIA H100 GPU
Our DFT code, r²SCAN+rVV10, the forces of a displaced cell: 16 atoms (Cm at rest), 4×4×4 k-points, 500 eV, 3 s (median of 54 runs) on one NVIDIA H100 GPU
Our DFT code, r²SCAN+rVV10, the forces of a frozen mode: 16 atoms (Cm at rest), 4×4×4 k-points, 500 eV, 3 s (median of 4 runs) on one NVIDIA H100 GPU
Our DFT code, r²SCAN+rVV10, the forces of a frozen mode: 16 atoms (Cm at rest), 6×6×6 k-points, 500 eV, 4 s (median of 4 runs) on one NVIDIA H100 GPU
Our DFT code, r²SCAN+rVV10, the forces of a frozen mode: 16 atoms (Cm at rest), 4×4×4 k-points, 650 eV, 4 s (median of 4 runs) on one NVIDIA H100 GPU
```

### Limits

Only Γ was calculated, so these modes say nothing of distortions that enlarge the cell. They are harmonic, at 0 K.

## The vibrations under pressure: polymorph S3 of Cs3ReS3F

The modes are from r²SCAN+rVV10, in our DFT code.

Pressure shortens bonds and usually raises their frequencies, and a mode that falls instead may point to a coming distortion. The elastic constants and the atoms' shifts under strain, from strained cells, gave the cell and the atoms for a small pressure of each sign. Each of those cells then had its force constants calculated as the relaxed one had, by displacements of 0.015 Å in r²SCAN+rVV10, in our DFT code.

### The squeezed cell

Its vectors, as rows in Å, are:

```
 0.0000   7.8542   0.0000
-1.7815   0.0000   7.7983
 7.7528  -3.9271  -0.0060
```

It returned this stress in GPa, positive in tension:

```
-0.2803   0.0000   0.0003
 0.0000  -0.2823   0.0000
 0.0003   0.0000  -0.2820
```

So its pressure is +0.2813 GPa from the relaxed cell's 0.0002, at a volume -1.20% from it. The largest force left on an atom is 1.4 meV/Å. Its displaced cells returned these forces in eV/Å, with the shifts in Å:

```
at rest
F1 -0.00010 -0.00016 0.00016
F2 -0.00010 0.00016 0.00016
S1 -0.00075 0.00024 0.00070
S2 0.00100 -0.00029 0.00021
S3 -0.00075 -0.00024 0.00070
S4 0.00100 0.00029 0.00021
S5 -0.00019 0.00052 -0.00133
S6 -0.00019 -0.00052 -0.00133
Cs1 0.00034 0.00000 -0.00002
Cs2 -0.00050 0.00000 0.00128
Cs3 -0.00030 0.00000 -0.00020
Cs4 -0.00022 0.00000 0.00001
Cs5 -0.00047 0.00000 -0.00041
Cs6 0.00100 0.00000 0.00059
Re1 0.00012 -0.00020 -0.00036
Re2 0.00012 0.00020 -0.00036

F1 moved by 0.00000 0.01500 0.00000
F1 0.01070 -0.03571 0.00288
F2 0.00031 0.00644 0.00024
S1 -0.00103 0.00034 0.00054
S2 0.00121 -0.00117 -0.00002
S3 -0.00109 0.00063 0.00106
S4 0.00195 0.00160 0.00005
S5 -0.00093 0.00028 -0.00051
S6 -0.00059 -0.00037 -0.00129
Cs1 -0.00663 0.00807 -0.00291
Cs2 -0.00087 0.00135 0.00064
Cs3 -0.00020 0.00262 0.00167
Cs4 0.00019 0.00526 -0.00513
Cs5 -0.00503 0.00764 0.00396
Cs6 0.00226 0.00249 -0.00019
Re1 -0.00002 0.00035 -0.00004
Re2 -0.00023 0.00020 -0.00094

F1 moved by 0.00000 -0.01500 0.00000
F1 -0.01090 0.03539 -0.00266
F2 -0.00051 -0.00613 0.00009
S1 -0.00047 0.00016 0.00088
S2 0.00074 0.00061 0.00040
S3 -0.00043 -0.00113 0.00037
S4 0.00006 -0.00101 0.00037
S5 0.00057 0.00076 -0.00212
S6 0.00020 -0.00067 -0.00136
Cs1 0.00780 -0.00845 0.00306
Cs2 0.00002 -0.00120 0.00203
Cs3 -0.00049 -0.00282 -0.00233
Cs4 -0.00059 -0.00498 0.00478
Cs5 0.00371 -0.00728 -0.00451
Cs6 -0.00047 -0.00269 0.00152
Re1 0.00031 -0.00076 -0.00069
Re2 0.00046 0.00020 0.00018

F1 moved by -0.00334 0.00000 0.01462
F1 0.00608 -0.00003 -0.02524
F2 0.00097 0.00018 -0.00330
S1 -0.00031 0.00034 0.00198
S2 0.00280 -0.00120 0.00496
S3 0.00045 0.00027 0.00230
S4 -0.00055 -0.00020 0.00126
S5 0.00067 0.00035 -0.00217
S6 -0.00067 -0.00008 -0.00134
Cs1 0.00191 -0.00162 0.00266
Cs2 -0.00039 0.00004 0.00315
Cs3 -0.00102 0.00165 0.00259
Cs4 -0.00070 -0.00422 0.00564
Cs5 -0.00556 0.00579 0.00432
Cs6 -0.00125 -0.00146 0.00332
Re1 -0.00288 0.00024 -0.00047
Re2 0.00046 -0.00005 0.00034

F1 moved by 0.00334 0.00000 -0.01462
F1 -0.00594 -0.00063 0.02586
F2 -0.00115 0.00015 0.00365
S1 -0.00119 0.00015 -0.00061
S2 -0.00075 0.00060 -0.00448
S3 -0.00193 -0.00075 -0.00093
S4 0.00256 0.00079 -0.00086
S5 -0.00104 0.00068 -0.00044
S6 0.00028 -0.00096 -0.00130
Cs1 -0.00124 0.00163 -0.00274
Cs2 -0.00057 0.00000 -0.00054
Cs3 0.00035 -0.00187 -0.00320
Cs4 0.00029 0.00460 -0.00597
Cs5 0.00441 -0.00551 -0.00504
Cs6 0.00310 0.00129 -0.00205
Re1 0.00305 -0.00065 -0.00026
Re2 -0.00024 0.00047 -0.00110

F1 moved by 0.01338 -0.00678 -0.00001
F1 -0.02910 0.02563 -0.00141
F2 -0.00336 -0.00305 0.00038
S1 -0.00025 0.00058 0.00222
S2 0.00064 -0.00005 0.00088
S3 0.00111 -0.00030 0.00009
S4 0.00002 -0.00020 0.00083
S5 0.00351 -0.00053 0.00085
S6 0.00164 -0.00090 -0.00262
Cs1 0.01107 -0.01035 0.00384
Cs2 0.00129 -0.00034 0.00073
Cs3 0.00128 -0.00088 -0.00038
Cs4 0.00112 -0.00226 0.00232
Cs5 0.00613 -0.00794 -0.00517
Cs6 0.00345 0.00016 0.00011
Re1 0.00001 -0.00044 0.00034
Re2 0.00143 0.00087 -0.00300

F1 moved by -0.01338 0.00678 0.00001
F1 0.02866 -0.02577 0.00103
F2 0.00314 0.00336 -0.00009
S1 -0.00121 -0.00010 -0.00080
S2 0.00129 -0.00051 -0.00051
S3 -0.00258 -0.00017 0.00133
S4 0.00195 0.00078 -0.00041
S5 -0.00392 0.00158 -0.00356
S6 -0.00201 -0.00015 -0.00005
Cs1 -0.00969 0.00958 -0.00357
Cs2 -0.00226 0.00041 0.00188
Cs3 -0.00191 0.00086 -0.00005
Cs4 -0.00152 0.00228 -0.00234
Cs5 -0.00752 0.00852 0.00475
Cs6 -0.00147 -0.00023 0.00110
Re1 0.00026 0.00003 -0.00102
Re2 -0.00120 -0.00047 0.00232

S1 moved by 0.00000 0.01500 0.00000
F1 0.00032 -0.00007 0.00035
F2 -0.00047 0.00102 -0.00044
S1 0.04621 -0.06118 -0.03064
S2 -0.00015 0.00031 -0.00049
S3 -0.00682 -0.00186 0.00520
S4 -0.00320 -0.00452 -0.00636
S5 0.00461 -0.00545 0.00520
S6 0.00033 -0.00024 -0.00091
Cs1 -0.00121 0.00108 -0.00211
Cs2 0.00176 0.00321 0.00362
Cs3 -0.00279 0.00422 -0.00445
Cs4 0.00159 0.00154 0.00140
Cs5 0.00310 0.00217 -0.00427
Cs6 0.00055 0.00114 0.00171
Re1 -0.01400 0.01794 0.00990
Re2 -0.02984 0.04067 0.02230

S1 moved by 0.00000 -0.01500 0.00000
F1 -0.00053 -0.00024 -0.00003
F2 0.00027 -0.00074 0.00078
S1 -0.04785 0.06198 0.03209
S2 0.00219 -0.00090 0.00092
S3 0.00520 0.00151 -0.00370
S4 0.00527 0.00512 0.00678
S5 -0.00498 0.00654 -0.00795
S6 -0.00071 -0.00082 -0.00177
Cs1 0.00183 -0.00108 0.00202
Cs2 -0.00287 -0.00330 -0.00117
Cs3 0.00230 -0.00433 0.00422
Cs4 -0.00199 -0.00154 -0.00134
Cs5 -0.00403 -0.00221 0.00344
Cs6 0.00151 -0.00117 -0.00059
Re1 0.01389 -0.01785 -0.01038
Re2 0.03048 -0.04097 -0.02331

S1 moved by -0.00334 0.00000 0.01462
F1 0.00137 -0.00026 0.00167
F2 -0.00103 -0.00024 0.00126
S1 0.15528 -0.04220 -0.15118
S2 -0.00205 0.00046 -0.00193
S3 0.00619 -0.00591 -0.00393
S4 -0.01224 -0.00717 -0.01598
S5 -0.00319 -0.00385 0.01766
S6 -0.00010 -0.00042 0.00118
Cs1 0.00116 -0.00073 0.00177
Cs2 0.00020 0.00168 0.00334
Cs3 0.00171 -0.00431 0.00483
Cs4 0.00237 0.00253 0.00149
Cs5 -0.00430 -0.00245 0.00272
Cs6 0.00072 0.00025 0.00123
Re1 -0.00768 0.01495 0.00425
Re2 -0.13843 0.04769 0.13161

S1 moved by 0.00334 0.00000 -0.01462
F1 -0.00159 -0.00005 -0.00140
F2 0.00084 0.00057 -0.00100
S1 -0.14877 0.03995 0.14822
S2 0.00408 -0.00106 0.00237
S3 -0.00761 0.00543 0.00534
S4 0.01413 0.00760 0.01610
S5 0.00263 0.00491 -0.02009
S6 -0.00030 -0.00064 -0.00386
Cs1 -0.00056 0.00079 -0.00191
Cs2 -0.00127 -0.00176 -0.00084
Cs3 -0.00224 0.00421 -0.00516
Cs4 -0.00274 -0.00248 -0.00142
Cs5 0.00356 0.00260 -0.00368
Cs6 0.00137 -0.00034 -0.00012
Re1 0.00788 -0.01503 -0.00501
Re2 0.13055 -0.04470 -0.12754

S1 moved by 0.01338 -0.00678 -0.00001
F1 0.00009 -0.00044 0.00056
F2 0.00179 0.00004 0.00192
S1 -0.19444 0.06889 0.10976
S2 0.00586 -0.00150 0.00184
S3 -0.00414 0.00581 0.00358
S4 0.01921 0.00530 0.00644
S5 -0.01070 0.01091 -0.02163
S6 -0.00145 -0.00082 -0.00325
Cs1 0.00267 -0.00209 0.00301
Cs2 0.00217 0.00083 0.00208
Cs3 0.00255 -0.00377 0.00365
Cs4 -0.00039 -0.00087 0.00049
Cs5 0.00002 0.00100 -0.00132
Cs6 0.00151 -0.00074 -0.00034
Re1 0.01153 -0.02187 -0.01098
Re2 0.16373 -0.06068 -0.09582

S1 moved by -0.01338 0.00678 0.00001
F1 -0.00024 0.00014 -0.00022
F2 -0.00194 0.00025 -0.00158
S1 0.20176 -0.07074 -0.11628
S2 -0.00380 0.00090 -0.00141
S3 0.00263 -0.00643 -0.00224
S4 -0.01752 -0.00476 -0.00608
S5 0.01060 -0.01009 0.01926
S6 0.00106 -0.00024 0.00055
Cs1 -0.00210 0.00216 -0.00320
Cs2 -0.00316 -0.00084 0.00048
Cs3 -0.00305 0.00357 -0.00383
Cs4 -0.00001 0.00090 -0.00045
Cs5 -0.00096 -0.00097 0.00046
Cs6 0.00060 0.00063 0.00139
Re1 -0.01156 0.02205 0.01057
Re2 -0.17230 0.06348 0.10259

S2 moved by 0.00000 0.01500 0.00000
F1 -0.00029 -0.00106 -0.00082
F2 -0.00021 0.00147 0.00065
S1 -0.00181 0.00086 0.00125
S2 0.05780 -0.06107 0.02358
S3 -0.00398 -0.00507 0.00756
S4 -0.00581 -0.00099 -0.00341
S5 0.00013 0.00043 -0.00186
S6 0.00360 -0.00625 -0.00847
Cs1 -0.00144 0.00064 0.00148
Cs2 0.00009 0.00165 0.00017
Cs3 0.00195 0.00156 -0.00145
Cs4 -0.00362 0.00432 0.00415
Cs5 0.00040 0.00014 -0.00074
Cs6 0.00415 0.00229 0.00377
Re1 -0.03545 0.04273 -0.01843
Re2 -0.01550 0.01835 -0.00744

S2 moved by 0.00000 -0.01500 0.00000
F1 0.00009 0.00072 0.00112
F2 0.00000 -0.00112 -0.00032
S1 0.00027 -0.00036 0.00017
S2 -0.05560 0.06021 -0.02315
S3 0.00241 0.00456 -0.00612
S4 0.00795 0.00142 0.00389
S5 -0.00052 0.00062 -0.00082
S6 -0.00400 0.00517 0.00575
Cs1 0.00214 -0.00064 -0.00156
Cs2 -0.00105 -0.00159 0.00231
Cs3 -0.00258 -0.00155 0.00106
Cs4 0.00304 -0.00422 -0.00398
Cs5 -0.00135 -0.00014 -0.00012
Cs6 -0.00216 -0.00225 -0.00260
Re1 0.03521 -0.04235 0.01747
Re2 0.01615 -0.01847 0.00689

S2 moved by -0.00334 0.00000 0.01462
F1 0.00060 -0.00041 0.00460
F2 0.00063 0.00053 0.00175
S1 -0.00041 -0.00018 -0.00066
S2 -0.03961 0.00976 -0.06507
S3 -0.00125 0.00523 -0.01244
S4 -0.00155 0.00226 -0.00061
S5 -0.00027 0.00064 0.00018
S6 0.00850 -0.00313 0.00153
Cs1 -0.00005 0.00078 0.00064
Cs2 -0.00191 -0.00050 0.00280
Cs3 -0.00321 -0.00207 0.00166
Cs4 -0.00507 0.00597 0.00452
Cs5 -0.00090 0.00014 -0.00033
Cs6 0.00319 0.00140 0.00308
Re1 0.03728 -0.01537 0.05923
Re2 0.00403 -0.00507 -0.00087

S2 moved by 0.00334 0.00000 -0.01462
F1 -0.00082 0.00010 -0.00436
F2 -0.00083 -0.00021 -0.00142
S1 -0.00111 0.00068 0.00208
S2 0.04177 -0.01054 0.06632
S3 -0.00021 -0.00569 0.01385
S4 0.00354 -0.00178 0.00103
S5 -0.00010 0.00041 -0.00287
S6 -0.00867 0.00200 -0.00425
Cs1 0.00081 -0.00087 -0.00083
Cs2 0.00099 0.00061 -0.00034
Cs3 0.00249 0.00199 -0.00200
Cs4 0.00447 -0.00577 -0.00438
Cs5 -0.00005 -0.00012 -0.00051
Cs6 -0.00124 -0.00145 -0.00193
Re1 -0.03722 0.01498 -0.06050
Re2 -0.00381 0.00565 0.00011

S2 moved by 0.01338 -0.00678 -0.00001
F1 -0.00021 0.00044 0.00218
F2 -0.00057 -0.00126 -0.00159
S1 0.00399 -0.00106 -0.00135
S2 -0.24351 0.07921 -0.09999
S3 0.01728 0.00574 -0.01078
S4 -0.00417 0.00706 -0.00239
S5 -0.00014 0.00019 0.00086
S6 -0.00487 0.01060 0.02262
Cs1 0.00467 -0.00133 -0.00177
Cs2 0.00361 0.00044 0.00073
Cs3 -0.00197 -0.00144 -0.00098
Cs4 0.00292 -0.00336 -0.00388
Cs5 -0.00296 0.00135 -0.00089
Cs6 -0.00112 -0.00101 0.00021
Re1 0.21226 -0.07162 0.08791
Re2 0.01481 -0.02395 0.00911

S2 moved by -0.01338 0.00678 0.00001
F1 0.00005 -0.00078 -0.00184
F2 0.00040 0.00161 0.00194
S1 -0.00555 0.00158 0.00278
S2 0.23272 -0.07678 0.09271
S3 -0.01849 -0.00616 0.01199
S4 0.00617 -0.00630 0.00275
S5 -0.00027 0.00087 -0.00356
S6 0.00424 -0.01137 -0.02487
Cs1 -0.00394 0.00129 0.00163
Cs2 -0.00463 -0.00043 0.00181
Cs3 0.00131 0.00141 0.00060
Cs4 -0.00356 0.00362 0.00415
Cs5 0.00197 -0.00129 0.00000
Cs6 0.00310 0.00099 0.00095
Re1 -0.19931 0.06811 -0.08145
Re2 -0.01422 0.02363 -0.00959

S5 moved by 0.00000 0.01500 0.00000
F1 -0.00140 -0.00040 -0.00030
F2 0.00024 0.00031 -0.00021
S1 0.00797 -0.00575 -0.00176
S2 0.00058 -0.00039 0.00024
S3 -0.00059 0.00004 0.00063
S4 -0.00841 -0.00542 0.00071
S5 0.01391 -0.05761 0.07025
S6 -0.00088 -0.00374 -0.00440
Cs1 -0.00538 0.00381 0.00557
Cs2 -0.00084 0.00008 0.00217
Cs3 -0.00008 0.00045 -0.00056
Cs4 -0.00173 -0.00042 -0.00109
Cs5 0.00299 0.00300 0.00463
Cs6 0.00070 0.00096 0.00048
Re1 -0.00122 0.01266 -0.01788
Re2 -0.00589 0.05241 -0.05848

S5 moved by 0.00000 -0.01500 0.00000
F1 0.00121 0.00009 0.00063
F2 -0.00044 0.00000 0.00054
S1 -0.00949 0.00625 0.00323
S2 0.00144 -0.00020 0.00020
S3 -0.00093 -0.00054 0.00078
S4 0.01043 0.00601 -0.00025
S5 -0.01426 0.05908 -0.07239
S6 0.00047 0.00260 0.00159
Cs1 0.00596 -0.00381 -0.00553
Cs2 -0.00018 -0.00008 0.00041
Cs3 -0.00047 -0.00048 0.00013
Cs4 0.00131 0.00042 0.00112
Cs5 -0.00388 -0.00301 -0.00540
Cs6 0.00134 -0.00099 0.00076
Re1 0.00142 -0.01270 0.01680
Re2 0.00608 -0.05264 0.05739

S5 moved by -0.00334 0.00000 0.01462
F1 0.00184 0.00080 -0.00049
F2 -0.00190 0.00004 -0.00019
S1 -0.01760 0.00557 0.01625
S2 0.00312 -0.00088 0.00225
S3 -0.00237 -0.00056 0.00284
S4 0.02395 0.00798 0.00644
S5 -0.01487 0.06411 -0.25143
S6 -0.00146 0.00226 -0.01437
Cs1 -0.00470 0.00394 0.00257
Cs2 -0.00028 0.00055 -0.00198
Cs3 -0.00144 0.00080 0.00426
Cs4 0.00047 0.00028 0.00361
Cs5 0.00131 0.00067 -0.00094
Cs6 0.00106 0.00028 -0.00151
Re1 0.00147 -0.01811 0.00956
Re2 0.01138 -0.06773 0.22312

S5 moved by 0.00334 0.00000 -0.01462
F1 -0.00209 -0.00110 0.00074
F2 0.00170 0.00028 0.00047
S1 0.01633 -0.00511 -0.01507
S2 -0.00110 0.00028 -0.00180
S3 0.00084 0.00005 -0.00142
S4 -0.02235 -0.00758 -0.00599
S5 0.01702 -0.06880 0.26302
S6 0.00111 -0.00327 0.01177
Cs1 0.00515 -0.00375 -0.00243
Cs2 -0.00077 -0.00059 0.00461
Cs3 0.00090 -0.00084 -0.00469
Cs4 -0.00090 -0.00028 -0.00359
Cs5 -0.00216 -0.00060 0.00022
Cs6 0.00099 -0.00034 0.00277
Re1 -0.00124 0.01831 -0.01019
Re2 -0.01343 0.07336 -0.23839

S5 moved by 0.01338 -0.00678 -0.00001
F1 0.00390 -0.00071 0.00195
F2 0.00139 0.00044 0.00027
S1 -0.01315 0.00722 -0.00281
S2 0.00140 0.00004 0.00017
S3 -0.00186 -0.00084 0.00060
S4 0.00248 -0.00049 0.00714
S5 -0.04022 0.03954 -0.05577
S6 -0.00085 0.00153 -0.00138
Cs1 0.00849 -0.00605 -0.00756
Cs2 0.00004 0.00020 0.00050
Cs3 -0.00025 0.00038 -0.00064
Cs4 -0.00238 -0.00178 0.00073
Cs5 0.00073 0.00072 0.00048
Cs6 0.00174 -0.00130 0.00132
Re1 0.00028 -0.00800 0.00867
Re2 0.03825 -0.03088 0.04633

S5 moved by -0.01338 0.00678 0.00001
F1 -0.00403 0.00041 -0.00159
F2 -0.00159 -0.00013 0.00006
S1 0.01167 -0.00676 0.00417
S2 0.00061 -0.00062 0.00025
S3 0.00033 0.00035 0.00082
S4 -0.00034 0.00113 -0.00683
S5 0.03928 -0.03822 0.05267
S6 0.00043 -0.00254 -0.00133
Cs1 -0.00811 0.00630 0.00782
Cs2 -0.00104 -0.00020 0.00206
Cs3 -0.00018 -0.00048 0.00017
Cs4 0.00194 0.00178 -0.00069
Cs5 -0.00171 -0.00072 -0.00134
Cs6 0.00031 0.00124 -0.00006
Re1 0.00004 0.00754 -0.00945
Re2 -0.03761 0.03095 -0.04673

Cs1 moved by 0.01338 -0.00678 -0.00001
F1 0.00982 -0.00993 0.00454
F2 0.00385 0.00282 0.00175
S1 0.00183 -0.00164 0.00249
S2 0.00498 -0.00215 0.00038
S3 0.00012 0.00062 0.00133
S4 0.00399 0.00161 0.00088
S5 0.00796 -0.00639 -0.00595
S6 0.00329 0.00284 -0.00326
Cs1 -0.04503 0.01958 -0.00132
Cs2 -0.00304 -0.00711 0.00050
Cs3 0.00311 0.00092 0.00490
Cs4 -0.00022 -0.00114 0.00149
Cs5 0.00482 -0.00043 -0.00108
Cs6 0.01188 0.00104 -0.00176
Re1 -0.00382 -0.00123 -0.00331
Re2 -0.00356 0.00058 -0.00157

Cs1 moved by -0.01338 0.00678 0.00001
F1 -0.01074 0.01042 -0.00454
F2 -0.00407 -0.00258 -0.00143
S1 -0.00322 0.00205 -0.00095
S2 -0.00306 0.00162 0.00010
S3 -0.00161 -0.00111 0.00007
S4 -0.00198 -0.00101 -0.00046
S5 -0.00802 0.00717 0.00299
S6 -0.00367 -0.00383 0.00060
Cs1 0.04632 -0.02004 0.00178
Cs2 0.00204 0.00713 0.00208
Cs3 -0.00374 -0.00096 -0.00538
Cs4 -0.00022 0.00116 -0.00148
Cs5 -0.00571 0.00048 0.00026
Cs6 -0.01016 -0.00111 0.00301
Re1 0.00408 0.00077 0.00256
Re2 0.00376 -0.00015 0.00080

Cs1 moved by -0.00334 0.00000 0.01462
F1 0.00069 -0.00146 0.00270
F2 0.00069 0.00146 0.00270
S1 0.00123 -0.00146 0.00283
S2 -0.00103 0.00164 0.00068
S3 0.00123 0.00146 0.00283
S4 -0.00103 -0.00164 0.00068
S5 -0.00716 0.00710 0.00058
S6 -0.00716 -0.00710 0.00058
Cs1 0.00978 0.00000 -0.03779
Cs2 -0.00040 0.00000 -0.00071
Cs3 0.00398 0.00000 0.00341
Cs4 0.00007 0.00000 0.00103
Cs5 -0.00082 0.00000 -0.00147
Cs6 -0.00268 0.00000 -0.00064
Re1 0.00130 0.00263 0.01130
Re2 0.00130 -0.00263 0.01130

Cs1 moved by 0.00334 0.00000 -0.01462
F1 -0.00090 0.00115 -0.00235
F2 -0.00090 -0.00115 -0.00235
S1 -0.00266 0.00189 -0.00135
S2 0.00293 -0.00212 -0.00008
S3 -0.00266 -0.00189 -0.00135
S4 0.00293 0.00212 -0.00008
S5 0.00702 -0.00624 -0.00343
S6 0.00702 0.00624 -0.00343
Cs1 -0.00958 0.00000 0.03728
Cs2 -0.00062 0.00000 0.00323
Cs3 -0.00464 0.00000 -0.00382
Cs4 -0.00053 0.00000 -0.00098
Cs5 -0.00011 0.00000 0.00063
Cs6 0.00470 0.00000 0.00177
Re1 -0.00100 -0.00290 -0.01184
Re2 -0.00100 0.00290 -0.01184

Cs2 moved by 0.01338 -0.00678 -0.00001
F1 0.00135 -0.00115 0.00056
F2 0.00145 0.00010 0.00057
S1 0.00178 0.00083 0.00114
S2 0.00479 -0.00051 0.00000
S3 0.00421 -0.00388 0.00339
S4 0.00591 -0.00089 -0.00018
S5 0.00008 0.00020 -0.00131
S6 0.00035 -0.00029 -0.00074
Cs1 -0.00220 -0.00711 -0.00050
Cs2 -0.03489 0.01295 -0.00562
Cs3 0.00059 -0.00021 0.00097
Cs4 0.00052 0.00100 0.00385
Cs5 0.01504 0.00108 -0.00053
Cs6 0.00901 -0.00003 0.00009
Re1 -0.00379 -0.00150 0.00089
Re2 -0.00422 -0.00058 -0.00257

Cs2 moved by -0.01338 0.00678 0.00001
F1 -0.00159 0.00081 -0.00024
F2 -0.00190 0.00045 -0.00038
S1 -0.00330 -0.00035 0.00023
S2 -0.00278 -0.00007 0.00041
S3 -0.00555 0.00319 -0.00178
S4 -0.00402 0.00159 0.00071
S5 -0.00046 0.00086 -0.00135
S6 -0.00068 -0.00080 -0.00195
Cs1 0.00289 0.00713 0.00045
Cs2 0.03435 -0.01299 0.00811
Cs3 -0.00120 0.00022 -0.00138
Cs4 -0.00094 -0.00103 -0.00384
Cs5 -0.01652 -0.00116 -0.00032
Cs6 -0.00678 0.00007 0.00109
Re1 0.00401 0.00108 -0.00160
Re2 0.00447 0.00099 0.00186

Cs2 moved by -0.00334 0.00000 0.01462
F1 -0.00148 -0.00075 0.00166
F2 -0.00148 0.00075 0.00166
S1 0.00040 0.00210 0.00290
S2 -0.00126 -0.00153 0.00167
S3 0.00040 -0.00210 0.00290
S4 -0.00126 0.00153 0.00167
S5 -0.00069 0.00147 -0.00483
S6 -0.00069 -0.00147 -0.00483
Cs1 0.00011 0.00000 -0.00206
Cs2 0.00067 0.00000 -0.01856
Cs3 0.00041 0.00000 0.00129
Cs4 0.00284 0.00000 0.00741
Cs5 -0.00202 0.00000 -0.00339
Cs6 -0.00070 0.00000 -0.00117
Re1 0.00237 -0.00338 0.00683
Re2 0.00237 0.00338 0.00683

Cs2 moved by 0.00334 0.00000 -0.01462
F1 0.00125 0.00042 -0.00137
F2 0.00125 -0.00042 -0.00137
S1 -0.00187 -0.00154 -0.00146
S2 0.00317 0.00081 -0.00112
S3 -0.00187 0.00154 -0.00146
S4 0.00317 -0.00081 -0.00112
S5 0.00035 -0.00039 0.00211
S6 0.00035 0.00039 0.00211
Cs1 0.00056 0.00000 0.00204
Cs2 -0.00158 0.00000 0.02093
Cs3 -0.00101 0.00000 -0.00169
Cs4 -0.00340 0.00000 -0.00751
Cs5 0.00115 0.00000 0.00254
Cs6 0.00270 0.00000 0.00236
Re1 -0.00211 0.00288 -0.00750
Re2 -0.00211 -0.00288 -0.00750

Cs3 moved by 0.01338 -0.00678 -0.00001
F1 0.00138 -0.00126 -0.00094
F2 0.00176 -0.00126 0.00084
S1 0.00173 -0.00386 0.00498
S2 0.00076 0.00104 -0.00153
S3 0.00004 0.00010 0.00072
S4 0.00010 -0.00248 -0.00364
S5 -0.00056 0.00056 -0.00282
S6 0.00016 -0.00092 -0.00192
Cs1 0.00377 0.00096 0.00474
Cs2 0.00039 -0.00022 0.00213
Cs3 -0.01880 0.01467 -0.00426
Cs4 -0.00106 -0.00607 -0.00049
Cs5 -0.00122 -0.00088 -0.00025
Cs6 -0.00037 0.00150 -0.00309
Re1 0.00294 0.00183 0.00171
Re2 0.00898 -0.00371 0.00384

Cs3 moved by -0.01338 0.00678 0.00001
F1 -0.00158 0.00094 0.00126
F2 -0.00193 0.00146 -0.00038
S1 -0.00333 0.00454 -0.00373
S2 0.00127 -0.00159 0.00192
S3 -0.00150 -0.00057 0.00071
S4 0.00207 0.00297 0.00391
S5 -0.00002 0.00063 0.00021
S6 -0.00059 -0.00016 -0.00072
Cs1 -0.00308 -0.00093 -0.00471
Cs2 -0.00140 0.00021 0.00043
Cs3 0.01831 -0.01484 0.00398
Cs4 0.00061 0.00598 0.00053
Cs5 0.00029 0.00088 -0.00058
Cs6 0.00242 -0.00151 0.00425
Re1 -0.00268 -0.00224 -0.00244
Re2 -0.00885 0.00423 -0.00465

Cs3 moved by -0.00334 0.00000 0.01462
F1 0.00032 0.00186 0.00340
F2 0.00032 -0.00186 0.00340
S1 0.00074 -0.00336 0.00555
S2 -0.00028 -0.00198 0.00234
S3 0.00074 0.00336 0.00555
S4 -0.00028 0.00198 0.00234
S5 -0.00083 0.00016 0.00329
S6 -0.00083 -0.00016 0.00329
Cs1 0.00514 0.00000 0.00371
Cs2 0.00056 0.00000 0.00285
Cs3 -0.00019 0.00000 -0.04113
Cs4 0.00025 0.00000 -0.00339
Cs5 -0.00148 0.00000 0.00117
Cs6 -0.00490 0.00000 0.01799
Re1 0.00036 0.00055 -0.00519
Re2 0.00036 -0.00055 -0.00519

Cs3 moved by 0.00334 0.00000 -0.01462
F1 -0.00047 -0.00198 -0.00287
F2 -0.00047 0.00198 -0.00287
S1 -0.00233 0.00397 -0.00424
S2 0.00237 0.00146 -0.00202
S3 -0.00233 -0.00397 -0.00424
S4 0.00237 -0.00146 -0.00202
S5 0.00041 0.00092 -0.00591
S6 0.00041 -0.00092 -0.00591
Cs1 -0.00439 0.00000 -0.00373
Cs2 -0.00157 0.00000 -0.00029
Cs3 -0.00039 0.00000 0.04009
Cs4 -0.00071 0.00000 0.00342
Cs5 0.00053 0.00000 -0.00199
Cs6 0.00673 0.00000 -0.01635
Re1 -0.00009 -0.00095 0.00446
Re2 -0.00009 0.00095 0.00446

Cs4 moved by 0.01338 -0.00678 -0.00001
F1 0.00135 -0.00213 0.00210
F2 0.00142 -0.00246 -0.00193
S1 -0.00005 0.00114 0.00203
S2 0.00361 -0.00532 -0.00641
S3 -0.00030 -0.00250 0.00426
S4 0.00194 0.00133 -0.00121
S5 -0.00205 -0.00064 -0.00126
S6 -0.00405 0.00103 -0.00145
Cs1 0.00033 -0.00116 0.00025
Cs2 0.00021 0.00102 0.00429
Cs3 -0.00113 -0.00598 0.00005
Cs4 -0.01408 0.01556 0.00391
Cs5 0.00046 0.00138 -0.00429
Cs6 0.00107 -0.00065 0.00035
Re1 0.00829 -0.00296 -0.00035
Re2 0.00298 0.00233 -0.00033

Cs4 moved by -0.01338 0.00678 0.00001
F1 -0.00160 0.00179 -0.00175
F2 -0.00162 0.00287 0.00237
S1 -0.00147 -0.00067 -0.00065
S2 -0.00143 0.00449 0.00662
S3 -0.00134 0.00209 -0.00298
S4 0.00005 -0.00075 0.00165
S5 0.00166 0.00168 -0.00140
S6 0.00364 -0.00205 -0.00119
Cs1 0.00033 0.00114 -0.00030
Cs2 -0.00125 -0.00100 -0.00174
Cs3 0.00054 0.00607 -0.00045
Cs4 0.01381 -0.01551 -0.00356
Cs5 -0.00137 -0.00140 0.00348
Cs6 0.00095 0.00065 0.00082
Re1 -0.00812 0.00255 -0.00050
Re2 -0.00279 -0.00194 -0.00041

Cs4 moved by -0.00334 0.00000 0.01462
F1 -0.00039 -0.00527 0.00621
F2 -0.00039 0.00527 0.00621
S1 0.00026 0.00117 0.00178
S2 -0.00173 0.00431 0.00504
S3 0.00026 -0.00117 0.00178
S4 -0.00173 -0.00431 0.00504
S5 0.00075 -0.00022 0.00235
S6 0.00075 0.00022 0.00235
Cs1 0.00197 0.00000 0.00128
Cs2 0.00358 0.00000 0.00902
Cs3 -0.00065 0.00000 -0.00381
Cs4 0.00723 0.00000 -0.04198
Cs5 -0.00655 0.00000 0.01119
Cs6 -0.00002 0.00000 0.00212
Re1 -0.00168 0.00077 -0.00428
Re2 -0.00168 -0.00077 -0.00428

Cs4 moved by 0.00334 0.00000 -0.01462
F1 0.00014 0.00457 -0.00551
F2 0.00014 -0.00457 -0.00551
S1 -0.00182 -0.00071 -0.00043
S2 0.00389 -0.00509 -0.00476
S3 -0.00182 0.00071 -0.00043
S4 0.00389 0.00509 -0.00476
S5 -0.00113 0.00126 -0.00498
S6 -0.00113 -0.00126 -0.00498
Cs1 -0.00128 0.00000 -0.00133
Cs2 -0.00447 0.00000 -0.00633
Cs3 0.00006 0.00000 0.00339
Cs4 -0.00784 0.00000 0.04134
Cs5 0.00546 0.00000 -0.01185
Cs6 0.00202 0.00000 -0.00094
Re1 0.00194 -0.00122 0.00354
Re2 0.00194 0.00122 0.00354

Cs5 moved by 0.01338 -0.00678 -0.00001
F1 0.00743 -0.00772 -0.00555
F2 0.00229 0.00069 -0.00123
S1 0.00036 0.00241 -0.00147
S2 -0.00175 0.00040 -0.00086
S3 0.00225 -0.00434 -0.00324
S4 -0.00037 -0.00055 -0.00044
S5 0.00154 0.00222 0.00036
S6 0.00357 -0.00488 0.00132
Cs1 0.00557 -0.00048 0.00085
Cs2 0.01555 0.00116 0.00346
Cs3 -0.00107 -0.00089 -0.00131
Cs4 0.00068 0.00141 -0.00531
Cs5 -0.04417 0.01872 0.01119
Cs6 -0.00177 -0.00803 0.00134
Re1 0.00671 0.00135 0.00130
Re2 0.00318 -0.00149 -0.00042

Cs5 moved by -0.01338 0.00678 0.00001
F1 -0.00719 0.00682 0.00549
F2 -0.00249 -0.00036 0.00156
S1 -0.00183 -0.00197 0.00288
S2 0.00379 -0.00103 0.00131
S3 -0.00394 0.00401 0.00489
S4 0.00237 0.00114 0.00084
S5 -0.00191 -0.00119 -0.00302
S6 -0.00409 0.00397 -0.00419
Cs1 -0.00495 0.00043 -0.00091
Cs2 -0.01602 -0.00108 -0.00086
Cs3 0.00045 0.00087 0.00088
Cs4 -0.00114 -0.00137 0.00528
Cs5 0.04262 -0.01842 -0.01173
Cs6 0.00378 0.00802 -0.00015
Re1 -0.00650 -0.00174 -0.00199
Re2 -0.00297 0.00191 -0.00029

Cs5 moved by -0.00334 0.00000 0.01462
F1 -0.00452 0.00480 0.00488
F2 -0.00452 -0.00480 0.00488
S1 -0.00424 -0.00439 0.00409
S2 0.00089 -0.00080 0.00039
S3 -0.00424 0.00439 0.00409
S4 0.00089 0.00080 0.00039
S5 0.00253 0.00461 -0.00173
S6 0.00253 -0.00461 -0.00173
Cs1 -0.00170 0.00000 -0.00146
Cs2 -0.00459 0.00000 -0.00224
Cs3 0.00006 0.00000 0.00169
Cs4 -0.00461 0.00000 0.01181
Cs5 0.02290 0.00000 -0.03419
Cs6 0.00259 0.00000 -0.00268
Re1 -0.00199 -0.00098 0.00592
Re2 -0.00199 0.00098 0.00592

Cs5 moved by 0.00334 0.00000 -0.01462
F1 0.00454 -0.00540 -0.00469
F2 0.00454 0.00540 -0.00469
S1 0.00256 0.00471 -0.00255
S2 0.00113 0.00020 0.00006
S3 0.00256 -0.00471 -0.00255
S4 0.00113 -0.00020 0.00006
S5 -0.00302 -0.00363 -0.00104
S6 -0.00302 0.00363 -0.00104
Cs1 0.00240 0.00000 0.00141
Cs2 0.00352 0.00000 0.00482
Cs3 -0.00067 0.00000 -0.00209
Cs4 0.00432 0.00000 -0.01194
Cs5 -0.02376 0.00000 0.03354
Cs6 -0.00058 0.00000 0.00385
Re1 0.00217 0.00059 -0.00657
Re2 0.00217 -0.00059 -0.00657

Cs6 moved by 0.01338 -0.00678 -0.00001
F1 0.00231 -0.00009 -0.00065
F2 0.00384 -0.00241 -0.00172
S1 -0.00048 -0.00065 0.00040
S2 0.00030 0.00151 0.00142
S3 -0.00059 -0.00034 0.00057
S4 0.00040 -0.00360 0.00284
S5 0.00076 -0.00016 -0.00127
S6 -0.00004 -0.00068 -0.00111
Cs1 0.01151 0.00111 -0.00091
Cs2 0.00728 -0.00007 0.00154
Cs3 -0.00171 0.00152 -0.00585
Cs4 -0.00016 -0.00066 -0.00091
Cs5 -0.00324 -0.00804 0.00041
Cs6 -0.03010 0.01321 0.00278
Re1 0.00294 -0.00056 0.00044
Re2 0.00698 -0.00009 0.00203

Cs6 moved by -0.01338 0.00678 0.00001
F1 -0.00247 -0.00018 0.00096
F2 -0.00370 0.00237 0.00182
S1 -0.00112 0.00125 0.00111
S2 0.00170 -0.00206 -0.00099
S3 -0.00090 -0.00015 0.00082
S4 0.00173 0.00407 -0.00224
S5 -0.00121 0.00129 -0.00150
S6 -0.00034 -0.00037 -0.00154
Cs1 -0.01054 -0.00104 0.00082
Cs2 -0.00851 0.00003 0.00104
Cs3 0.00108 -0.00149 0.00544
Cs4 -0.00028 0.00064 0.00093
Cs5 0.00230 0.00800 -0.00123
Cs6 0.03174 -0.01301 -0.00154
Re1 -0.00273 0.00015 -0.00116
Re2 -0.00676 0.00050 -0.00273

Cs6 moved by -0.00334 0.00000 0.01462
F1 -0.00176 -0.00122 0.00289
F2 -0.00176 0.00122 0.00289
S1 -0.00121 0.00151 0.00138
S2 0.00238 0.00214 0.00254
S3 -0.00121 -0.00151 0.00138
S4 0.00238 -0.00214 0.00254
S5 0.00034 0.00048 -0.00338
S6 0.00034 -0.00048 -0.00338
Cs1 -0.00502 0.00000 -0.00159
Cs2 -0.00301 0.00000 -0.00067
Cs3 -0.00388 0.00000 0.01723
Cs4 -0.00049 0.00000 0.00172
Cs5 0.00103 0.00000 -0.00369
Cs6 0.01087 0.00000 -0.03019
Re1 0.00051 -0.00113 0.00517
Re2 0.00051 0.00113 0.00517

Cs6 moved by 0.00334 0.00000 -0.01462
F1 0.00170 0.00105 -0.00269
F2 0.00170 -0.00105 -0.00269
S1 -0.00036 -0.00095 0.00009
S2 -0.00030 -0.00267 -0.00207
S3 -0.00036 0.00095 0.00009
S4 -0.00030 0.00267 -0.00207
S5 -0.00075 0.00062 0.00066
S6 -0.00075 -0.00062 0.00066
Cs1 0.00570 0.00000 0.00158
Cs2 0.00202 0.00000 0.00323
Cs3 0.00343 0.00000 -0.01810
Cs4 0.00005 0.00000 -0.00169
Cs5 -0.00197 0.00000 0.00287
Cs6 -0.00926 0.00000 0.03186
Re1 -0.00029 0.00070 -0.00587
Re2 -0.00029 -0.00070 -0.00587

Re1 moved by 0.00000 0.01500 0.00000
F1 -0.00008 0.00040 0.00061
F2 -0.00084 0.00016 0.00026
S1 -0.01608 0.01811 0.01237
S2 -0.05596 0.04186 -0.02840
S3 0.04830 0.04021 -0.03561
S4 0.01809 0.01865 0.00954
S5 -0.00246 0.01317 -0.02027
S6 0.00798 0.05165 0.07341
Cs1 -0.00043 0.00074 0.00263
Cs2 -0.00079 0.00230 -0.00202
Cs3 0.00309 0.00215 0.00133
Cs4 -0.00295 0.00068 0.00041
Cs5 0.00131 0.00018 -0.00078
Cs6 0.00099 0.00072 -0.00033
Re1 -0.00152 -0.45125 -0.01593
Re2 0.00136 0.26028 0.00277

Re1 moved by 0.00000 -0.01500 0.00000
F1 -0.00011 -0.00071 -0.00031
F2 0.00066 0.00016 0.00006
S1 0.01501 -0.01766 -0.01128
S2 0.05755 -0.04322 0.02865
S3 -0.04942 -0.04143 0.03677
S4 -0.01661 -0.01815 -0.00938
S5 0.00214 -0.01218 0.01814
S6 -0.00823 -0.05339 -0.07487
Cs1 0.00110 -0.00067 -0.00270
Cs2 -0.00021 -0.00230 0.00453
Cs3 -0.00365 -0.00213 -0.00174
Cs4 0.00253 -0.00067 -0.00038
Cs5 -0.00232 -0.00016 0.00000
Cs6 0.00105 -0.00071 0.00156
Re1 0.00162 0.47344 0.01450
Re2 -0.00113 -0.28022 -0.00354

Re1 moved by -0.00334 0.00000 0.01462
F1 0.00087 0.00019 0.00095
F2 -0.00357 0.00063 0.00001
S1 -0.00878 0.01305 0.00523
S2 0.03687 -0.00967 0.05994
S3 -0.13185 -0.02783 0.12752
S4 0.00592 0.00367 -0.00003
S5 0.00127 -0.01632 0.00867
S6 0.01477 0.05736 0.23718
Cs1 -0.00098 0.00176 0.01094
Cs2 -0.00001 -0.00357 0.00805
Cs3 0.00169 0.00085 -0.00465
Cs4 -0.00155 0.00127 -0.00380
Cs5 -0.00080 -0.00100 0.00625
Cs6 0.00155 0.00074 0.00617
Re1 0.09626 -0.01879 -0.51220
Re2 -0.01169 -0.00234 0.04977

Re1 moved by 0.00334 0.00000 -0.01462
F1 -0.00104 -0.00052 -0.00063
F2 0.00338 -0.00030 0.00032
S1 0.00736 -0.01294 -0.00390
S2 -0.03567 0.00960 -0.05933
S3 0.13928 0.03013 -0.13114
S4 -0.00376 -0.00326 0.00053
S5 -0.00166 0.01689 -0.01112
S6 -0.01255 -0.05306 -0.22489
Cs1 0.00160 -0.00188 -0.01109
Cs2 -0.00102 0.00368 -0.00549
Cs3 -0.00228 -0.00083 0.00420
Cs4 0.00110 -0.00128 0.00379
Cs5 -0.00012 0.00096 -0.00703
Cs6 0.00049 -0.00069 -0.00493
Re1 -0.10726 0.01023 0.50101
Re2 0.01216 0.00327 -0.05030

Re1 moved by 0.01338 -0.00678 -0.00001
F1 -0.00030 -0.00054 -0.00281
F2 0.00140 0.00044 0.00069
S1 0.01160 -0.02060 -0.01065
S2 0.20997 -0.04958 0.08681
S3 0.13377 0.00940 -0.07313
S4 0.00031 0.00602 0.00110
S5 0.00034 -0.00645 0.00841
S6 0.03125 -0.01893 -0.01586
Cs1 -0.00310 -0.00002 -0.00106
Cs2 -0.00447 -0.00147 0.00386
Cs3 0.00402 0.00505 0.00065
Cs4 0.00659 -0.00554 -0.00053
Cs5 0.00351 -0.00353 -0.00105
Cs6 0.00585 0.00363 0.00247
Re1 -0.44739 0.20682 0.00310
Re2 0.04663 -0.12470 -0.00199

Re1 moved by -0.01338 0.00678 0.00001
F1 0.00011 0.00026 0.00313
F2 -0.00161 -0.00017 -0.00040
S1 -0.01294 0.02047 0.01189
S2 -0.22096 0.05193 -0.09391
S3 -0.13072 -0.00761 0.06992
S4 0.00127 -0.00557 -0.00089
S5 -0.00079 0.00733 -0.01120
S6 -0.03188 0.01795 0.01276
Cs1 0.00382 0.00004 0.00099
Cs2 0.00351 0.00147 -0.00130
Cs3 -0.00466 -0.00507 -0.00105
Cs4 -0.00698 0.00558 0.00061
Cs5 -0.00452 0.00358 0.00020
Cs6 -0.00388 -0.00368 -0.00133
Re1 0.45690 -0.20809 0.00941
Re2 -0.04670 0.12158 0.00117
```

### The stretched cell

Its vectors, as rows in Å, are:

```
 0.0000   7.9234   0.0000
-1.7938   0.0000   7.8340
 7.8345  -3.9617   0.0004
```

It returned this stress in GPa, positive in tension:

```
0.2664  0.0000  0.0002
0.0000  0.2643  0.0000
0.0002  0.0000  0.2647
```

So its pressure is -0.2654 GPa from the relaxed cell's 0.0002, at a volume +1.20% from it. The largest force left on an atom is 1.3 meV/Å. Its displaced cells returned these forces in eV/Å, with the shifts in Å:

```
at rest
F1 -0.00007 -0.00016 0.00016
F2 -0.00007 0.00016 0.00016
S1 -0.00072 0.00018 0.00071
S2 0.00095 -0.00016 0.00011
S3 -0.00072 -0.00018 0.00071
S4 0.00095 0.00016 0.00011
S5 -0.00019 0.00036 -0.00117
S6 -0.00019 -0.00036 -0.00117
Cs1 0.00038 0.00000 -0.00003
Cs2 -0.00036 0.00000 0.00123
Cs3 -0.00029 0.00000 -0.00024
Cs4 -0.00016 0.00000 0.00000
Cs5 -0.00051 0.00000 -0.00038
Cs6 0.00091 0.00000 0.00059
Re1 0.00004 0.00002 -0.00039
Re2 0.00004 -0.00002 -0.00039

F1 moved by 0.00000 0.01500 0.00000
F1 0.01030 -0.03234 0.00296
F2 0.00032 0.00647 0.00026
S1 -0.00101 0.00025 0.00057
S2 0.00114 -0.00103 -0.00012
S3 -0.00109 0.00063 0.00103
S4 0.00185 0.00140 -0.00004
S5 -0.00095 0.00009 -0.00038
S6 -0.00061 -0.00019 -0.00113
Cs1 -0.00566 0.00734 -0.00249
Cs2 -0.00119 0.00095 0.00029
Cs3 -0.00040 0.00206 0.00090
Cs4 0.00018 0.00467 -0.00431
Cs5 -0.00435 0.00698 0.00352
Cs6 0.00184 0.00222 0.00003
Re1 -0.00009 0.00056 -0.00012
Re2 -0.00030 -0.00005 -0.00097

F1 moved by 0.00000 -0.01500 0.00000
F1 -0.01044 0.03202 -0.00275
F2 -0.00046 -0.00616 0.00007
S1 -0.00045 0.00013 0.00088
S2 0.00071 0.00073 0.00030
S3 -0.00038 -0.00101 0.00042
S4 0.00006 -0.00108 0.00027
S5 0.00060 0.00062 -0.00195
S6 0.00023 -0.00052 -0.00122
Cs1 0.00687 -0.00770 0.00261
Cs2 0.00061 -0.00081 0.00226
Cs3 -0.00026 -0.00224 -0.00160
Cs4 -0.00046 -0.00440 0.00395
Cs5 0.00297 -0.00664 -0.00401
Cs6 -0.00023 -0.00242 0.00130
Re1 0.00023 -0.00050 -0.00068
Re2 0.00039 0.00000 0.00013

F1 moved by -0.00335 0.00000 0.01462
F1 0.00587 0.00016 -0.02312
F2 0.00101 0.00016 -0.00321
S1 -0.00032 0.00029 0.00196
S2 0.00267 -0.00103 0.00469
S3 0.00036 0.00029 0.00223
S4 -0.00048 -0.00030 0.00112
S5 0.00069 0.00017 -0.00192
S6 -0.00056 0.00007 -0.00118
Cs1 0.00165 -0.00140 0.00263
Cs2 -0.00048 -0.00016 0.00296
Cs3 -0.00125 0.00093 0.00190
Cs4 -0.00062 -0.00334 0.00489
Cs5 -0.00502 0.00515 0.00410
Cs6 -0.00106 -0.00117 0.00319
Re1 -0.00282 0.00046 -0.00044
Re2 0.00036 -0.00026 0.00020

F1 moved by 0.00335 0.00000 -0.01462
F1 -0.00570 -0.00079 0.02370
F2 -0.00114 0.00017 0.00356
S1 -0.00113 0.00008 -0.00056
S2 -0.00071 0.00070 -0.00442
S3 -0.00179 -0.00065 -0.00083
S4 0.00240 0.00062 -0.00091
S5 -0.00105 0.00054 -0.00038
S6 0.00018 -0.00078 -0.00115
Cs1 -0.00090 0.00141 -0.00271
Cs2 -0.00019 0.00020 -0.00046
Cs3 0.00060 -0.00111 -0.00256
Cs4 0.00033 0.00369 -0.00522
Cs5 0.00380 -0.00488 -0.00476
Cs6 0.00274 0.00100 -0.00191
Re1 0.00285 -0.00041 -0.00036
Re2 -0.00028 0.00022 -0.00103

F1 moved by 0.01339 -0.00677 0.00000
F1 -0.02729 0.02371 -0.00129
F2 -0.00329 -0.00304 0.00040
S1 -0.00023 0.00052 0.00216
S2 0.00070 0.00005 0.00078
S3 0.00109 -0.00022 0.00019
S4 0.00004 -0.00030 0.00071
S5 0.00347 -0.00071 0.00108
S6 0.00156 -0.00070 -0.00241
Cs1 0.01000 -0.00917 0.00325
Cs2 0.00125 -0.00059 0.00052
Cs3 0.00142 -0.00079 -0.00027
Cs4 0.00136 -0.00211 0.00206
Cs5 0.00538 -0.00706 -0.00459
Cs6 0.00333 0.00000 0.00018
Re1 -0.00011 -0.00021 0.00025
Re2 0.00130 0.00063 -0.00303

F1 moved by -0.01339 0.00677 0.00000
F1 0.02692 -0.02386 0.00097
F2 0.00314 0.00335 -0.00010
S1 -0.00119 -0.00017 -0.00072
S2 0.00114 -0.00034 -0.00060
S3 -0.00252 -0.00013 0.00125
S4 0.00183 0.00060 -0.00050
S5 -0.00387 0.00144 -0.00349
S6 -0.00193 -0.00001 0.00004
Cs1 -0.00859 0.00845 -0.00302
Cs2 -0.00193 0.00066 0.00197
Cs3 -0.00203 0.00077 -0.00023
Cs4 -0.00164 0.00214 -0.00212
Cs5 -0.00682 0.00760 0.00421
Cs6 -0.00153 -0.00007 0.00104
Re1 0.00023 0.00026 -0.00101
Re2 -0.00121 -0.00069 0.00229

S1 moved by 0.00000 0.01500 0.00000
F1 0.00034 -0.00009 0.00036
F2 -0.00043 0.00096 -0.00039
S1 0.04546 -0.05980 -0.03108
S2 -0.00021 0.00045 -0.00060
S3 -0.00658 -0.00188 0.00510
S4 -0.00338 -0.00475 -0.00649
S5 0.00469 -0.00563 0.00542
S6 0.00031 -0.00003 -0.00072
Cs1 -0.00098 0.00100 -0.00190
Cs2 0.00173 0.00305 0.00336
Cs3 -0.00238 0.00375 -0.00391
Cs4 0.00142 0.00142 0.00118
Cs5 0.00275 0.00203 -0.00386
Cs6 0.00073 0.00087 0.00139
Re1 -0.01382 0.01776 0.00987
Re2 -0.02965 0.04090 0.02229

S1 moved by 0.00000 -0.01500 0.00000
F1 -0.00050 -0.00022 -0.00004
F2 0.00030 -0.00068 0.00073
S1 -0.04699 0.06047 0.03253
S2 0.00215 -0.00077 0.00084
S3 0.00501 0.00165 -0.00358
S4 0.00536 0.00508 0.00671
S5 -0.00505 0.00640 -0.00786
S6 -0.00069 -0.00069 -0.00166
Cs1 0.00169 -0.00100 0.00180
Cs2 -0.00255 -0.00314 -0.00102
Cs3 0.00191 -0.00386 0.00360
Cs4 -0.00170 -0.00143 -0.00115
Cs5 -0.00376 -0.00206 0.00310
Cs6 0.00114 -0.00089 -0.00025
Re1 0.01357 -0.01722 -0.01042
Re2 0.03011 -0.04164 -0.02334

S1 moved by -0.00335 0.00000 0.01462
F1 0.00133 -0.00024 0.00163
F2 -0.00090 -0.00022 0.00123
S1 0.15303 -0.04255 -0.14917
S2 -0.00208 0.00061 -0.00203
S3 0.00623 -0.00570 -0.00403
S4 -0.01240 -0.00733 -0.01588
S5 -0.00311 -0.00391 0.01802
S6 -0.00008 -0.00023 0.00133
Cs1 0.00099 -0.00052 0.00142
Cs2 0.00015 0.00142 0.00314
Cs3 0.00141 -0.00389 0.00448
Cs4 0.00215 0.00233 0.00133
Cs5 -0.00381 -0.00199 0.00219
Cs6 0.00097 -0.00014 0.00092
Re1 -0.00753 0.01507 0.00412
Re2 -0.13635 0.04729 0.13131

S1 moved by 0.00335 0.00000 -0.01462
F1 -0.00148 -0.00007 -0.00135
F2 0.00077 0.00054 -0.00096
S1 -0.14649 0.04015 0.14614
S2 0.00402 -0.00094 0.00227
S3 -0.00760 0.00534 0.00547
S4 0.01419 0.00748 0.01581
S5 0.00256 0.00465 -0.02014
S6 -0.00031 -0.00050 -0.00371
Cs1 -0.00030 0.00057 -0.00157
Cs2 -0.00093 -0.00149 -0.00074
Cs3 -0.00192 0.00379 -0.00487
Cs4 -0.00240 -0.00228 -0.00129
Cs5 0.00298 0.00212 -0.00306
Cs6 0.00093 0.00006 0.00022
Re1 0.00759 -0.01469 -0.00496
Re2 0.12838 -0.04474 -0.12726

S1 moved by 0.01339 -0.00677 0.00000
F1 0.00012 -0.00043 0.00052
F2 0.00176 0.00009 0.00178
S1 -0.18913 0.06741 0.10894
S2 0.00573 -0.00138 0.00173
S3 -0.00424 0.00572 0.00366
S4 0.01909 0.00518 0.00606
S5 -0.01096 0.01066 -0.02134
S6 -0.00148 -0.00069 -0.00314
Cs1 0.00246 -0.00192 0.00271
Cs2 0.00231 0.00083 0.00195
Cs3 0.00219 -0.00315 0.00295
Cs4 -0.00046 -0.00101 0.00027
Cs5 -0.00009 0.00075 -0.00101
Cs6 0.00107 -0.00034 0.00012
Re1 0.01112 -0.02123 -0.01087
Re2 0.16051 -0.06048 -0.09433

S1 moved by -0.01339 0.00677 0.00000
F1 -0.00021 0.00013 -0.00019
F2 -0.00185 0.00020 -0.00144
S1 0.19628 -0.06940 -0.11532
S2 -0.00377 0.00105 -0.00149
S3 0.00277 -0.00622 -0.00229
S4 -0.01749 -0.00491 -0.00589
S5 0.01088 -0.01016 0.01926
S6 0.00109 -0.00004 0.00074
Cs1 -0.00181 0.00199 -0.00291
Cs2 -0.00302 -0.00084 0.00050
Cs3 -0.00267 0.00296 -0.00322
Cs4 0.00018 0.00103 -0.00026
Cs5 -0.00093 -0.00072 0.00023
Cs6 0.00085 0.00024 0.00097
Re1 -0.01128 0.02187 0.01039
Re2 -0.16901 0.06282 0.10094

S2 moved by 0.00000 0.01500 0.00000
F1 -0.00030 -0.00105 -0.00079
F2 -0.00020 0.00141 0.00061
S1 -0.00179 0.00080 0.00128
S2 0.05739 -0.05945 0.02316
S3 -0.00393 -0.00511 0.00760
S4 -0.00573 -0.00115 -0.00335
S5 0.00008 0.00030 -0.00174
S6 0.00354 -0.00612 -0.00839
Cs1 -0.00126 0.00054 0.00122
Cs2 0.00007 0.00150 0.00027
Cs3 0.00170 0.00143 -0.00122
Cs4 -0.00297 0.00370 0.00343
Cs5 0.00056 -0.00008 -0.00041
Cs6 0.00378 0.00215 0.00342
Re1 -0.03548 0.04330 -0.01779
Re2 -0.01547 0.01785 -0.00728

S2 moved by 0.00000 -0.01500 0.00000
F1 0.00015 0.00071 0.00109
F2 0.00005 -0.00106 -0.00028
S1 0.00031 -0.00042 0.00017
S2 -0.05534 0.05889 -0.02293
S3 0.00241 0.00472 -0.00614
S4 0.00777 0.00131 0.00363
S5 -0.00046 0.00043 -0.00064
S6 -0.00393 0.00536 0.00598
Cs1 0.00203 -0.00054 -0.00130
Cs2 -0.00074 -0.00144 0.00211
Cs3 -0.00231 -0.00141 0.00076
Cs4 0.00252 -0.00361 -0.00331
Cs5 -0.00158 0.00007 -0.00036
Cs6 -0.00196 -0.00211 -0.00223
Re1 0.03512 -0.04248 0.01678
Re2 0.01597 -0.01841 0.00666

S2 moved by -0.00335 0.00000 0.01462
F1 0.00061 -0.00041 0.00445
F2 0.00063 0.00051 0.00167
S1 -0.00039 -0.00024 -0.00065
S2 -0.03734 0.00962 -0.06062
S3 -0.00151 0.00529 -0.01226
S4 -0.00148 0.00200 -0.00068
S5 -0.00022 0.00047 0.00022
S6 0.00864 -0.00317 0.00123
Cs1 0.00028 0.00053 0.00012
Cs2 -0.00159 -0.00031 0.00260
Cs3 -0.00268 -0.00169 0.00127
Cs4 -0.00446 0.00516 0.00380
Cs5 -0.00112 0.00032 -0.00046
Cs6 0.00274 0.00115 0.00285
Re1 0.03418 -0.01419 0.05749
Re2 0.00370 -0.00502 -0.00102

S2 moved by 0.00335 0.00000 -0.01462
F1 -0.00076 0.00010 -0.00420
F2 -0.00078 -0.00019 -0.00134
S1 -0.00109 0.00063 0.00210
S2 0.03949 -0.01015 0.06168
S3 0.00010 -0.00562 0.01370
S4 0.00338 -0.00179 0.00091
S5 -0.00015 0.00026 -0.00260
S6 -0.00880 0.00237 -0.00365
Cs1 0.00054 -0.00060 -0.00031
Cs2 0.00095 0.00041 -0.00025
Cs3 0.00200 0.00163 -0.00168
Cs4 0.00400 -0.00498 -0.00371
Cs5 0.00010 -0.00030 -0.00030
Cs6 -0.00097 -0.00119 -0.00168
Re1 -0.03436 0.01429 -0.05885
Re2 -0.00363 0.00514 0.00019

S2 moved by 0.01339 -0.00677 0.00000
F1 -0.00007 0.00042 0.00211
F2 -0.00049 -0.00118 -0.00145
S1 0.00393 -0.00113 -0.00135
S2 -0.24162 0.07842 -0.09753
S3 0.01716 0.00598 -0.01092
S4 -0.00452 0.00683 -0.00252
S5 -0.00007 -0.00002 0.00108
S6 -0.00461 0.01066 0.02284
Cs1 0.00455 -0.00119 -0.00138
Cs2 0.00373 0.00045 0.00071
Cs3 -0.00234 -0.00167 -0.00083
Cs4 0.00229 -0.00250 -0.00313
Cs5 -0.00328 0.00165 -0.00123
Cs6 -0.00129 -0.00126 0.00002
Re1 0.21194 -0.07147 0.08474
Re2 0.01471 -0.02397 0.00882

S2 moved by -0.01339 0.00677 0.00000
F1 -0.00003 -0.00076 -0.00177
F2 0.00038 0.00153 0.00181
S1 -0.00544 0.00153 0.00281
S2 0.23057 -0.07564 0.09021
S3 -0.01833 -0.00627 0.01215
S4 0.00642 -0.00634 0.00268
S5 -0.00033 0.00075 -0.00347
S6 0.00399 -0.01110 -0.02477
Cs1 -0.00375 0.00116 0.00123
Cs2 -0.00445 -0.00043 0.00172
Cs3 0.00170 0.00165 0.00038
Cs4 -0.00280 0.00273 0.00333
Cs5 0.00222 -0.00161 0.00042
Cs6 0.00309 0.00125 0.00115
Re1 -0.19898 0.06837 -0.07851
Re2 -0.01427 0.02319 -0.00938

S5 moved by 0.00000 0.01500 0.00000
F1 -0.00140 -0.00041 -0.00033
F2 0.00023 0.00032 -0.00020
S1 0.00789 -0.00582 -0.00167
S2 0.00050 -0.00022 0.00012
S3 -0.00053 0.00014 0.00063
S4 -0.00832 -0.00558 0.00085
S5 0.01383 -0.05611 0.06823
S6 -0.00098 -0.00375 -0.00463
Cs1 -0.00473 0.00342 0.00496
Cs2 -0.00087 -0.00009 0.00233
Cs3 -0.00003 0.00044 -0.00058
Cs4 -0.00157 -0.00037 -0.00109
Cs5 0.00268 0.00282 0.00436
Cs6 0.00093 0.00060 0.00094
Re1 -0.00141 0.01329 -0.01770
Re2 -0.00620 0.05133 -0.05621

S5 moved by 0.00000 -0.01500 0.00000
F1 0.00127 0.00011 0.00065
F2 -0.00038 -0.00001 0.00053
S1 -0.00936 0.00621 0.00317
S2 0.00142 -0.00009 0.00012
S3 -0.00093 -0.00051 0.00081
S4 0.01025 0.00590 -0.00058
S5 -0.01418 0.05720 -0.07010
S6 0.00058 0.00297 0.00212
Cs1 0.00540 -0.00341 -0.00495
Cs2 0.00015 0.00009 0.00013
Cs3 -0.00050 -0.00047 0.00009
Cs4 0.00128 0.00037 0.00109
Cs5 -0.00366 -0.00284 -0.00507
Cs6 0.00093 -0.00062 0.00030
Re1 0.00146 -0.01286 0.01655
Re2 0.00626 -0.05203 0.05514

S5 moved by -0.00335 0.00000 0.01462
F1 0.00196 0.00079 -0.00037
F2 -0.00179 0.00002 -0.00018
S1 -0.01733 0.00555 0.01650
S2 0.00312 -0.00076 0.00204
S3 -0.00236 -0.00054 0.00285
S4 0.02387 0.00790 0.00586
S5 -0.01682 0.06192 -0.24830
S6 -0.00157 0.00276 -0.01401
Cs1 -0.00408 0.00328 0.00209
Cs2 0.00015 0.00082 -0.00235
Cs3 -0.00149 0.00088 0.00415
Cs4 0.00049 0.00022 0.00349
Cs5 0.00108 0.00046 -0.00101
Cs6 0.00064 0.00070 -0.00188
Re1 0.00158 -0.01769 0.00952
Re2 0.01255 -0.06630 0.22161

S5 moved by 0.00335 0.00000 -0.01462
F1 -0.00214 -0.00109 0.00063
F2 0.00164 0.00029 0.00046
S1 0.01611 -0.00521 -0.01530
S2 -0.00119 0.00043 -0.00179
S3 0.00089 0.00015 -0.00140
S4 -0.02236 -0.00778 -0.00560
S5 0.01908 -0.06679 0.26015
S6 0.00123 -0.00346 0.01172
Cs1 0.00462 -0.00311 -0.00198
Cs2 -0.00089 -0.00085 0.00485
Cs3 0.00097 -0.00093 -0.00463
Cs4 -0.00080 -0.00021 -0.00351
Cs5 -0.00202 -0.00039 0.00036
Cs6 0.00123 -0.00074 0.00314
Re1 -0.00149 0.01834 -0.01023
Re2 -0.01487 0.07134 -0.23687

S5 moved by 0.01339 -0.00677 0.00000
F1 0.00389 -0.00072 0.00195
F2 0.00135 0.00045 0.00035
S1 -0.01333 0.00723 -0.00280
S2 0.00141 0.00011 0.00013
S3 -0.00188 -0.00078 0.00063
S4 0.00260 -0.00055 0.00712
S5 -0.04003 0.03855 -0.05657
S6 -0.00070 0.00187 -0.00116
Cs1 0.00789 -0.00542 -0.00684
Cs2 0.00008 0.00009 0.00054
Cs3 -0.00022 0.00036 -0.00061
Cs4 -0.00228 -0.00170 0.00074
Cs5 0.00068 0.00060 0.00043
Cs6 0.00129 -0.00080 0.00073
Re1 0.00019 -0.00812 0.00861
Re2 0.03907 -0.03116 0.04676

S5 moved by -0.01339 0.00677 0.00000
F1 -0.00396 0.00042 -0.00160
F2 -0.00149 -0.00015 -0.00002
S1 0.01190 -0.00689 0.00419
S2 0.00050 -0.00042 0.00009
S3 0.00041 0.00041 0.00082
S4 -0.00055 0.00093 -0.00701
S5 0.03910 -0.03759 0.05389
S6 0.00029 -0.00255 -0.00125
Cs1 -0.00742 0.00566 0.00707
Cs2 -0.00079 -0.00009 0.00191
Cs3 -0.00020 -0.00047 0.00008
Cs4 0.00197 0.00170 -0.00073
Cs5 -0.00174 -0.00061 -0.00121
Cs6 0.00057 0.00075 0.00053
Re1 -0.00001 0.00813 -0.00947
Re2 -0.03858 0.03079 -0.04729

Cs1 moved by 0.01339 -0.00677 0.00000
F1 0.00880 -0.00876 0.00394
F2 0.00364 0.00231 0.00153
S1 0.00162 -0.00150 0.00215
S2 0.00479 -0.00184 0.00065
S3 0.00005 0.00056 0.00123
S4 0.00389 0.00139 0.00093
S5 0.00736 -0.00583 -0.00509
S6 0.00317 0.00265 -0.00292
Cs1 -0.04197 0.01778 -0.00120
Cs2 -0.00277 -0.00656 0.00045
Cs3 0.00304 0.00087 0.00456
Cs4 -0.00013 -0.00110 0.00146
Cs5 0.00449 -0.00043 -0.00102
Cs6 0.01143 0.00104 -0.00178
Re1 -0.00383 -0.00091 -0.00320
Re2 -0.00358 0.00035 -0.00171

Cs1 moved by -0.01339 0.00677 0.00000
F1 -0.00961 0.00920 -0.00391
F2 -0.00381 -0.00208 -0.00121
S1 -0.00297 0.00179 -0.00059
S2 -0.00296 0.00158 -0.00038
S3 -0.00149 -0.00092 0.00020
S4 -0.00198 -0.00106 -0.00071
S5 -0.00742 0.00630 0.00245
S6 -0.00353 -0.00331 0.00055
Cs1 0.04330 -0.01820 0.00162
Cs2 0.00206 0.00657 0.00201
Cs3 -0.00364 -0.00090 -0.00510
Cs4 -0.00018 0.00113 -0.00149
Cs5 -0.00547 0.00047 0.00028
Cs6 -0.00988 -0.00110 0.00303
Re1 0.00394 0.00091 0.00238
Re2 0.00364 -0.00038 0.00086

Cs1 moved by -0.00335 0.00000 0.01462
F1 0.00047 -0.00124 0.00268
F2 0.00047 0.00124 0.00268
S1 0.00108 -0.00134 0.00250
S2 -0.00075 0.00148 0.00005
S3 0.00108 0.00134 0.00250
S4 -0.00075 -0.00148 0.00005
S5 -0.00658 0.00624 0.00028
S6 -0.00658 -0.00624 0.00028
Cs1 0.00927 0.00000 -0.03386
Cs2 -0.00025 0.00000 -0.00058
Cs3 0.00367 0.00000 0.00299
Cs4 0.00015 0.00000 0.00093
Cs5 -0.00082 0.00000 -0.00134
Cs6 -0.00276 0.00000 -0.00053
Re1 0.00114 0.00260 0.01067
Re2 0.00114 -0.00260 0.01067

Cs1 moved by 0.00335 0.00000 -0.01462
F1 -0.00063 0.00094 -0.00233
F2 -0.00063 -0.00094 -0.00233
S1 -0.00246 0.00167 -0.00100
S2 0.00256 -0.00171 0.00032
S3 -0.00246 -0.00167 -0.00100
S4 0.00256 0.00171 0.00032
S5 0.00642 -0.00568 -0.00281
S6 0.00642 0.00568 -0.00281
Cs1 -0.00898 0.00000 0.03338
Cs2 -0.00048 0.00000 0.00299
Cs3 -0.00430 0.00000 -0.00347
Cs4 -0.00047 0.00000 -0.00092
Cs5 -0.00019 0.00000 0.00058
Cs6 0.00460 0.00000 0.00167
Re1 -0.00098 -0.00243 -0.01129
Re2 -0.00098 0.00243 -0.01129

Cs2 moved by 0.01339 -0.00677 0.00000
F1 0.00121 -0.00137 0.00041
F2 0.00089 0.00066 0.00014
S1 0.00177 0.00070 0.00110
S2 0.00468 -0.00045 -0.00004
S3 0.00411 -0.00359 0.00307
S4 0.00573 -0.00082 -0.00006
S5 0.00000 -0.00005 -0.00105
S6 0.00007 0.00012 -0.00028
Cs1 -0.00203 -0.00655 -0.00048
Cs2 -0.03138 0.01168 -0.00536
Cs3 0.00060 -0.00019 0.00091
Cs4 0.00056 0.00094 0.00349
Cs5 0.01424 0.00104 -0.00037
Cs6 0.00778 -0.00008 0.00010
Re1 -0.00392 -0.00123 0.00092
Re2 -0.00432 -0.00079 -0.00250

Cs2 moved by -0.01339 0.00677 0.00000
F1 -0.00140 0.00103 -0.00009
F2 -0.00126 -0.00014 0.00007
S1 -0.00324 -0.00033 0.00032
S2 -0.00276 0.00015 0.00025
S3 -0.00540 0.00302 -0.00145
S4 -0.00393 0.00124 0.00039
S5 -0.00037 0.00078 -0.00131
S6 -0.00040 -0.00087 -0.00210
Cs1 0.00279 0.00658 0.00042
Cs2 0.03112 -0.01170 0.00771
Cs3 -0.00119 0.00020 -0.00138
Cs4 -0.00085 -0.00096 -0.00351
Cs5 -0.01577 -0.00111 -0.00041
Cs6 -0.00578 0.00012 0.00110
Re1 0.00399 0.00128 -0.00171
Re2 0.00443 0.00074 0.00172

Cs2 moved by -0.00335 0.00000 0.01462
F1 -0.00166 -0.00093 0.00153
F2 -0.00166 0.00093 0.00153
S1 0.00025 0.00187 0.00277
S2 -0.00117 -0.00121 0.00142
S3 0.00025 -0.00187 0.00277
S4 -0.00117 0.00121 0.00142
S5 -0.00043 0.00156 -0.00498
S6 -0.00043 -0.00156 -0.00498
Cs1 0.00012 0.00000 -0.00188
Cs2 0.00037 0.00000 -0.01635
Cs3 0.00042 0.00000 0.00122
Cs4 0.00265 0.00000 0.00677
Cs5 -0.00185 0.00000 -0.00324
Cs6 -0.00046 0.00000 -0.00103
Re1 0.00237 -0.00308 0.00651
Re2 0.00237 0.00308 0.00651

Cs2 moved by 0.00335 0.00000 -0.01462
F1 0.00149 0.00060 -0.00124
F2 0.00149 -0.00060 -0.00124
S1 -0.00168 -0.00144 -0.00130
S2 0.00299 0.00077 -0.00107
S3 -0.00168 0.00144 -0.00130
S4 0.00299 -0.00077 -0.00107
S5 0.00009 -0.00081 0.00258
S6 0.00009 0.00081 0.00258
Cs1 0.00062 0.00000 0.00185
Cs2 -0.00098 0.00000 0.01859
Cs3 -0.00100 0.00000 -0.00168
Cs4 -0.00307 0.00000 -0.00688
Cs5 0.00090 0.00000 0.00247
Cs6 0.00228 0.00000 0.00223
Re1 -0.00226 0.00305 -0.00725
Re2 -0.00226 -0.00305 -0.00725

Cs3 moved by 0.01339 -0.00677 0.00000
F1 0.00153 -0.00119 -0.00079
F2 0.00173 -0.00080 0.00026
S1 0.00136 -0.00336 0.00445
S2 0.00037 0.00101 -0.00141
S3 0.00007 0.00002 0.00066
S4 -0.00060 -0.00232 -0.00324
S5 -0.00050 0.00044 -0.00275
S6 0.00019 -0.00079 -0.00179
Cs1 0.00372 0.00090 0.00442
Cs2 0.00054 -0.00020 0.00208
Cs3 -0.01702 0.01315 -0.00382
Cs4 -0.00096 -0.00567 -0.00051
Cs5 -0.00128 -0.00086 -0.00021
Cs6 -0.00056 0.00147 -0.00287
Re1 0.00278 0.00191 0.00171
Re2 0.00863 -0.00370 0.00384

Cs3 moved by -0.01339 0.00677 0.00000
F1 -0.00167 0.00088 0.00112
F2 -0.00184 0.00101 0.00019
S1 -0.00291 0.00390 -0.00314
S2 0.00157 -0.00129 0.00160
S3 -0.00150 -0.00037 0.00080
S4 0.00266 0.00254 0.00333
S5 -0.00006 0.00043 0.00044
S6 -0.00062 0.00004 -0.00056
Cs1 -0.00296 -0.00087 -0.00441
Cs2 -0.00126 0.00019 0.00037
Cs3 0.01656 -0.01332 0.00346
Cs4 0.00064 0.00558 0.00051
Cs5 0.00027 0.00086 -0.00054
Cs6 0.00242 -0.00147 0.00404
Re1 -0.00267 -0.00186 -0.00250
Re2 -0.00864 0.00376 -0.00471

Cs3 moved by -0.00335 0.00000 0.01462
F1 0.00012 0.00116 0.00274
F2 0.00012 -0.00116 0.00274
S1 0.00039 -0.00294 0.00523
S2 0.00012 -0.00155 0.00188
S3 0.00039 0.00294 0.00523
S4 0.00012 0.00155 0.00188
S5 -0.00077 -0.00001 0.00338
S6 -0.00077 0.00001 0.00338
Cs1 0.00485 0.00000 0.00331
Cs2 0.00067 0.00000 0.00275
Cs3 -0.00004 0.00000 -0.03757
Cs4 0.00027 0.00000 -0.00320
Cs5 -0.00149 0.00000 0.00113
Cs6 -0.00461 0.00000 0.01745
Re1 0.00033 0.00078 -0.00517
Re2 0.00033 -0.00078 -0.00517

Cs3 moved by 0.00335 0.00000 -0.01462
F1 -0.00022 -0.00131 -0.00222
F2 -0.00022 0.00131 -0.00222
S1 -0.00192 0.00342 -0.00388
S2 0.00187 0.00128 -0.00174
S3 -0.00192 -0.00342 -0.00388
S4 0.00187 -0.00128 -0.00174
S5 0.00036 0.00075 -0.00570
S6 0.00036 -0.00075 -0.00570
Cs1 -0.00403 0.00000 -0.00335
Cs2 -0.00139 0.00000 -0.00030
Cs3 -0.00049 0.00000 0.03651
Cs4 -0.00060 0.00000 0.00319
Cs5 0.00047 0.00000 -0.00188
Cs6 0.00628 0.00000 -0.01582
Re1 -0.00021 -0.00073 0.00438
Re2 -0.00021 0.00073 0.00438

Cs4 moved by 0.01339 -0.00677 0.00000
F1 0.00159 -0.00193 0.00176
F2 0.00153 -0.00213 -0.00148
S1 -0.00016 0.00093 0.00185
S2 0.00283 -0.00437 -0.00580
S3 -0.00060 -0.00219 0.00385
S4 0.00176 0.00096 -0.00122
S5 -0.00202 -0.00075 -0.00111
S6 -0.00391 0.00109 -0.00133
Cs1 0.00040 -0.00112 0.00026
Cs2 0.00034 0.00096 0.00400
Cs3 -0.00109 -0.00558 -0.00002
Cs4 -0.01280 0.01394 0.00329
Cs5 0.00033 0.00136 -0.00414
Cs6 0.00095 -0.00065 0.00037
Re1 0.00800 -0.00248 -0.00006
Re2 0.00287 0.00197 -0.00024

Cs4 moved by -0.01339 0.00677 0.00000
F1 -0.00177 0.00159 -0.00140
F2 -0.00167 0.00253 0.00191
S1 -0.00131 -0.00058 -0.00045
S2 -0.00075 0.00383 0.00582
S3 -0.00098 0.00189 -0.00254
S4 0.00014 -0.00065 0.00145
S5 0.00163 0.00147 -0.00125
S6 0.00351 -0.00178 -0.00100
Cs1 0.00034 0.00111 -0.00032
Cs2 -0.00107 -0.00094 -0.00156
Cs3 0.00052 0.00566 -0.00044
Cs4 0.01265 -0.01390 -0.00301
Cs5 -0.00132 -0.00138 0.00341
Cs6 0.00089 0.00066 0.00082
Re1 -0.00798 0.00254 -0.00086
Re2 -0.00282 -0.00204 -0.00058

Cs4 moved by -0.00335 0.00000 0.01462
F1 -0.00025 -0.00444 0.00546
F2 -0.00025 0.00444 0.00546
S1 0.00002 0.00096 0.00165
S2 -0.00117 0.00366 0.00427
S3 0.00002 -0.00096 0.00165
S4 -0.00117 -0.00366 0.00427
S5 0.00077 -0.00038 0.00241
S6 0.00077 0.00038 0.00241
Cs1 0.00199 0.00000 0.00119
Cs2 0.00334 0.00000 0.00829
Cs3 -0.00064 0.00000 -0.00361
Cs4 0.00640 0.00000 -0.03794
Cs5 -0.00646 0.00000 0.01099
Cs6 -0.00009 0.00000 0.00211
Re1 -0.00164 0.00088 -0.00431
Re2 -0.00164 -0.00088 -0.00431

Cs4 moved by 0.00335 0.00000 -0.01462
F1 0.00007 0.00376 -0.00479
F2 0.00007 -0.00376 -0.00479
S1 -0.00152 -0.00061 -0.00028
S2 0.00322 -0.00414 -0.00418
S3 -0.00152 0.00061 -0.00028
S4 0.00322 0.00414 -0.00418
S5 -0.00114 0.00110 -0.00473
S6 -0.00114 -0.00110 -0.00473
Cs1 -0.00122 0.00000 -0.00125
Cs2 -0.00396 0.00000 -0.00573
Cs3 0.00007 0.00000 0.00313
Cs4 -0.00685 0.00000 0.03730
Cs5 0.00529 0.00000 -0.01158
Cs6 0.00191 0.00000 -0.00092
Re1 0.00175 -0.00086 0.00350
Re2 0.00175 0.00086 0.00350

Cs5 moved by 0.01339 -0.00677 0.00000
F1 0.00674 -0.00677 -0.00486
F2 0.00223 0.00036 -0.00102
S1 0.00034 0.00214 -0.00120
S2 -0.00210 0.00082 -0.00128
S3 0.00192 -0.00393 -0.00261
S4 -0.00050 -0.00077 -0.00064
S5 0.00151 0.00190 0.00043
S6 0.00333 -0.00440 0.00116
Cs1 0.00533 -0.00047 0.00082
Cs2 0.01490 0.00112 0.00342
Cs3 -0.00107 -0.00087 -0.00131
Cs4 0.00066 0.00139 -0.00522
Cs5 -0.04117 0.01712 0.01017
Cs6 -0.00177 -0.00752 0.00133
Re1 0.00656 0.00163 0.00125
Re2 0.00310 -0.00173 -0.00044

Cs5 moved by -0.01339 0.00677 0.00000
F1 -0.00646 0.00591 0.00483
F2 -0.00236 -0.00002 0.00135
S1 -0.00176 -0.00182 0.00264
S2 0.00404 -0.00116 0.00152
S3 -0.00354 0.00372 0.00427
S4 0.00242 0.00108 0.00085
S5 -0.00187 -0.00120 -0.00278
S6 -0.00385 0.00381 -0.00372
Cs1 -0.00462 0.00043 -0.00088
Cs2 -0.01511 -0.00104 -0.00093
Cs3 0.00048 0.00085 0.00083
Cs4 -0.00099 -0.00135 0.00516
Cs5 0.03958 -0.01685 -0.01065
Cs6 0.00359 0.00751 -0.00013
Re1 -0.00651 -0.00156 -0.00202
Re2 -0.00303 0.00169 -0.00034

Cs5 moved by -0.00335 0.00000 0.01462
F1 -0.00403 0.00420 0.00460
F2 -0.00403 -0.00420 0.00460
S1 -0.00367 -0.00402 0.00352
S2 0.00061 -0.00043 0.00010
S3 -0.00367 0.00402 0.00352
S4 0.00061 0.00043 0.00010
S5 0.00233 0.00422 -0.00168
S6 0.00233 -0.00422 -0.00168
Cs1 -0.00157 0.00000 -0.00136
Cs2 -0.00412 0.00000 -0.00216
Cs3 0.00008 0.00000 0.00158
Cs4 -0.00441 0.00000 0.01156
Cs5 0.02100 0.00000 -0.03178
Cs6 0.00244 0.00000 -0.00251
Re1 -0.00195 -0.00070 0.00579
Re2 -0.00195 0.00070 0.00579

Cs5 moved by 0.00335 0.00000 -0.01462
F1 0.00410 -0.00477 -0.00441
F2 0.00410 0.00477 -0.00441
S1 0.00206 0.00423 -0.00197
S2 0.00131 0.00010 0.00014
S3 0.00206 -0.00423 -0.00197
S4 0.00131 -0.00010 0.00014
S5 -0.00280 -0.00356 -0.00077
S6 -0.00280 0.00356 -0.00077
Cs1 0.00234 0.00000 0.00130
Cs2 0.00334 0.00000 0.00463
Cs3 -0.00067 0.00000 -0.00205
Cs4 0.00424 0.00000 -0.01172
Cs5 -0.02194 0.00000 0.03124
Cs6 -0.00062 0.00000 0.00369
Re1 0.00198 0.00076 -0.00652
Re2 0.00198 -0.00076 -0.00652

Cs6 moved by 0.01339 -0.00677 0.00000
F1 0.00230 -0.00026 -0.00055
F2 0.00354 -0.00199 -0.00140
S1 -0.00081 -0.00034 0.00082
S2 0.00021 0.00145 0.00110
S3 -0.00065 -0.00039 0.00070
S4 -0.00003 -0.00342 0.00219
S5 0.00040 0.00012 -0.00168
S6 -0.00008 -0.00064 -0.00109
Cs1 0.01117 0.00110 -0.00099
Cs2 0.00634 -0.00012 0.00153
Cs3 -0.00179 0.00148 -0.00556
Cs4 -0.00013 -0.00066 -0.00092
Cs5 -0.00319 -0.00753 0.00041
Cs6 -0.02685 0.01176 0.00323
Re1 0.00282 -0.00036 0.00034
Re2 0.00677 -0.00020 0.00185

Cs6 moved by -0.01339 0.00677 0.00000
F1 -0.00240 -0.00001 0.00085
F2 -0.00336 0.00196 0.00151
S1 -0.00073 0.00082 0.00070
S2 0.00170 -0.00175 -0.00087
S3 -0.00079 0.00003 0.00072
S4 0.00206 0.00363 -0.00181
S5 -0.00083 0.00067 -0.00076
S6 -0.00029 -0.00008 -0.00126
Cs1 -0.01014 -0.00104 0.00088
Cs2 -0.00722 0.00008 0.00094
Cs3 0.00118 -0.00146 0.00509
Cs4 -0.00019 0.00065 0.00090
Cs5 0.00217 0.00750 -0.00116
Cs6 0.02829 -0.01156 -0.00199
Re1 -0.00275 0.00041 -0.00113
Re2 -0.00670 0.00016 -0.00262

Cs6 moved by -0.00335 0.00000 0.01462
F1 -0.00151 -0.00094 0.00274
F2 -0.00151 0.00094 0.00274
S1 -0.00082 0.00106 0.00108
S2 0.00199 0.00198 0.00220
S3 -0.00082 -0.00106 0.00108
S4 0.00199 -0.00198 0.00220
S5 -0.00002 0.00069 -0.00361
S6 -0.00002 -0.00069 -0.00361
Cs1 -0.00490 0.00000 -0.00148
Cs2 -0.00259 0.00000 -0.00061
Cs3 -0.00363 0.00000 0.01665
Cs4 -0.00041 0.00000 0.00168
Cs5 0.00095 0.00000 -0.00348
Cs6 0.01047 0.00000 -0.02745
Re1 0.00043 -0.00088 0.00494
Re2 0.00043 0.00088 0.00494

Cs6 moved by 0.00335 0.00000 -0.01462
F1 0.00151 0.00076 -0.00254
F2 0.00151 -0.00076 -0.00254
S1 -0.00069 -0.00063 0.00041
S2 -0.00001 -0.00225 -0.00193
S3 -0.00069 0.00063 0.00041
S4 -0.00001 0.00225 -0.00193
S5 -0.00037 0.00007 0.00120
S6 -0.00037 -0.00007 0.00120
Cs1 0.00567 0.00000 0.00146
Cs2 0.00189 0.00000 0.00305
Cs3 0.00318 0.00000 -0.01756
Cs4 0.00010 0.00000 -0.00168
Cs5 -0.00198 0.00000 0.00274
Cs6 -0.00903 0.00000 0.02911
Re1 -0.00035 0.00091 -0.00570
Re2 -0.00035 -0.00091 -0.00570

Re1 moved by 0.00000 0.01500 0.00000
F1 -0.00006 0.00037 0.00060
F2 -0.00078 0.00014 0.00025
S1 -0.01582 0.01765 0.01233
S2 -0.05588 0.04235 -0.02755
S3 0.04767 0.04073 -0.03555
S4 0.01795 0.01824 0.00915
S5 -0.00265 0.01341 -0.01997
S6 0.00845 0.05097 0.07188
Cs1 -0.00034 0.00064 0.00238
Cs2 -0.00063 0.00224 -0.00201
Cs3 0.00288 0.00206 0.00126
Cs4 -0.00268 0.00056 0.00031
Cs5 0.00131 0.00015 -0.00068
Cs6 0.00082 0.00063 -0.00032
Re1 -0.00154 -0.44837 -0.01427
Re2 0.00133 0.25825 0.00220

Re1 moved by 0.00000 -0.01500 0.00000
F1 -0.00007 -0.00069 -0.00030
F2 0.00066 0.00019 0.00008
S1 0.01479 -0.01733 -0.01120
S2 0.05736 -0.04342 0.02759
S3 -0.04871 -0.04180 0.03672
S4 -0.01656 -0.01801 -0.00918
S5 0.00234 -0.01274 0.01814
S6 -0.00869 -0.05238 -0.07311
Cs1 0.00109 -0.00057 -0.00246
Cs2 -0.00008 -0.00224 0.00441
Cs3 -0.00341 -0.00204 -0.00173
Cs4 0.00238 -0.00055 -0.00032
Cs5 -0.00239 -0.00012 -0.00004
Cs6 0.00104 -0.00062 0.00156
Re1 0.00149 0.47089 0.01288
Re2 -0.00125 -0.27855 -0.00304

Re1 moved by -0.00335 0.00000 0.01462
F1 0.00083 0.00014 0.00097
F2 -0.00352 0.00062 -0.00008
S1 -0.00855 0.01294 0.00515
S2 0.03378 -0.00889 0.05814
S3 -0.12951 -0.02772 0.12727
S4 0.00569 0.00336 -0.00023
S5 0.00138 -0.01625 0.00881
S6 0.01613 0.05519 0.23578
Cs1 -0.00094 0.00150 0.01037
Cs2 0.00024 -0.00355 0.00771
Cs3 0.00178 0.00089 -0.00462
Cs4 -0.00120 0.00102 -0.00378
Cs5 -0.00083 -0.00099 0.00618
Cs6 0.00135 0.00067 0.00595
Re1 0.09527 -0.01690 -0.50797
Re2 -0.01190 -0.00204 0.05034

Re1 moved by 0.00335 0.00000 -0.01462
F1 -0.00094 -0.00047 -0.00065
F2 0.00339 -0.00030 0.00041
S1 0.00718 -0.01295 -0.00379
S2 -0.03256 0.00906 -0.05769
S3 0.13693 0.03017 -0.13091
S4 -0.00361 -0.00322 0.00053
S5 -0.00175 0.01650 -0.01096
S6 -0.01377 -0.05071 -0.22326
Cs1 0.00163 -0.00161 -0.01052
Cs2 -0.00098 0.00365 -0.00527
Cs3 -0.00235 -0.00087 0.00411
Cs4 0.00088 -0.00104 0.00373
Cs5 -0.00016 0.00094 -0.00688
Cs6 0.00050 -0.00062 -0.00471
Re1 -0.10661 0.00893 0.49679
Re2 0.01223 0.00252 -0.05094

Re1 moved by 0.01339 -0.00677 0.00000
F1 -0.00031 -0.00052 -0.00269
F2 0.00135 0.00046 0.00066
S1 0.01128 -0.02023 -0.01044
S2 0.20947 -0.04954 0.08372
S3 0.13094 0.00901 -0.07175
S4 0.00036 0.00593 0.00092
S5 0.00036 -0.00691 0.00864
S6 0.03181 -0.01808 -0.01335
Cs1 -0.00303 0.00000 -0.00101
Cs2 -0.00437 -0.00142 0.00384
Cs3 0.00395 0.00491 0.00064
Cs4 0.00643 -0.00532 -0.00043
Cs5 0.00342 -0.00347 -0.00094
Cs6 0.00570 0.00360 0.00245
Re1 -0.44429 0.20556 0.00154
Re2 0.04691 -0.12397 -0.00178

Re1 moved by -0.01339 0.00677 0.00000
F1 0.00018 0.00024 0.00301
F2 -0.00150 -0.00018 -0.00036
S1 -0.01258 0.02000 0.01172
S2 -0.22069 0.05222 -0.09084
S3 -0.12800 -0.00713 0.06867
S4 0.00114 -0.00575 -0.00090
S5 -0.00079 0.00746 -0.01112
S6 -0.03247 0.01744 0.01054
Cs1 0.00382 0.00001 0.00094
Cs2 0.00371 0.00142 -0.00140
Cs3 -0.00457 -0.00493 -0.00110
Cs4 -0.00669 0.00535 0.00048
Cs5 -0.00451 0.00352 0.00017
Cs6 -0.00392 -0.00364 -0.00129
Re1 0.45400 -0.20641 0.01062
Re2 -0.04712 0.12040 0.00087
```

### The modes' shifts

Each relaxed mode's eigenvector was applied to the two cells' dynamical matrices, which gives its frequency in each to first order and keeps the modes paired. The bulk modulus from the two cells is 0.5467/0.02400 = 22.8 GPa. For the highest mode the slope is (458.66 − 455.71)/0.5467 = 5.40 cm⁻¹ per GPa, and its Grüneisen parameter, the modulus times the slope over the frequency, is 22.8 × 5.40/457.2 = 0.27. An error bar is half the difference between the slopes from squeezing and from stretching, so it holds both the noise and the curvature.

| cm⁻¹ | Symmetry | Squeezed | Stretched | Slope (cm⁻¹ per GPa) | Grüneisen parameter | Kinetic energy and motion |
| --- | --- | --- | --- | --- | --- | --- |
| 23.82 | A′ | 24.21 | 23.54 | 1.23 ± 0.18 | 1.17 | Cs 89% |
| 40.17 | A″ | 42.01 | 38.37 | 6.66 ± 0.15 | 3.78 | Cs 96% |
| 41.08 | A′ | 42.53 | 39.66 | 5.25 ± 0.10 | 2.91 | Cs 97% |
| 44.03 | A″ | 45.36 | 42.73 | 4.81 ± 0.09 | 2.49 | Cs 91% |
| 45.81 | A′ | 47.55 | 44.15 | 6.20 ± 0.03 | 3.09 | Cs 92% |
| 49.24 | A′ | 50.53 | 48.01 | 4.61 ± 0.01 | 2.13 | Cs 92% |
| 52.96 | A″ | 54.11 | 51.89 | 4.07 ± 0.03 | 1.75 | Cs 46%, Re 29%, S 24% |
| 57.90 | A′ | 59.37 | 56.49 | 5.28 ± 0.07 | 2.08 | Cs 77%, Re 15% |
| 63.61 | A′ | 65.40 | 61.88 | 6.43 ± 0.09 | 2.30 | Cs 96% |
| 64.15 | A″ | 65.31 | 63.03 | 4.18 ± 0.07 | 1.48 | Cs 42%, Re 28%, S 27% |
| 66.60 | A′ | 67.99 | 65.27 | 4.97 ± 0.06 | 1.70 | Cs 62%, Re 28% |
| 70.29 | A″ | 71.23 | 69.39 | 3.36 ± 0.05 | 1.09 | Cs 62%, S 21%, Re 17% |
| 70.83 | A′ | 71.89 | 69.78 | 3.86 ± 0.08 | 1.24 | Cs 87% |
| 72.97 | A′ | 74.49 | 71.49 | 5.49 ± 0.09 | 1.71 | Cs 78%, Re 15% |
| 74.39 | A″ | 75.76 | 73.06 | 4.93 ± 0.06 | 1.51 | Cs 90% |
| 78.32 | A′ | 80.10 | 76.63 | 6.35 ± 0.02 | 1.85 | Cs 80% |
| 81.90 | A′ | 83.26 | 80.58 | 4.90 ± 0.08 | 1.36 | Cs 92% |
| 84.94 | A″ | 86.89 | 83.06 | 7.00 ± 0.10 | 1.88 | S 49%, Re 36%; shifts ReS₃ groups |
| 90.60 | A″ | 92.60 | 88.65 | 7.23 ± 0.13 | 1.82 | Cs 77% |
| 99.59 | A′ | 101.27 | 97.97 | 6.04 ± 0.10 | 1.38 | Cs 88% |
| 108.56 | A′ | 110.97 | 106.26 | 8.61 ± 0.05 | 1.81 | S 67%, Cs 29%; turns ReS₃ groups |
| 113.79 | A″ | 116.25 | 111.44 | 8.80 ± 0.08 | 1.76 | S 80%; turns ReS₃ groups |
| 118.19 | A″ | 122.48 | 113.96 | 15.59 ± 0.35 | 3.00 | F 90% |
| 139.76 | A′ | 141.00 | 138.67 | 4.28 ± 0.17 | 0.70 | S 90%; turns ReS₃ groups |
| 144.90 | A″ | 148.33 | 141.53 | 12.44 ± 0.26 | 1.96 | F 88% |
| 145.44 | A′ | 148.63 | 142.33 | 11.52 ± 0.18 | 1.80 | F 82% |
| 150.18 | A′ | 151.96 | 148.49 | 6.35 ± 0.04 | 0.96 | S 88%; turns ReS₃ groups |
| 160.51 | A″ | 161.48 | 159.62 | 3.40 ± 0.06 | 0.48 | S 80% |
| 165.01 | A′ | 167.92 | 162.18 | 10.49 ± 0.18 | 1.45 | F 74%, S 19% |
| 171.42 | A′ | 172.84 | 170.06 | 5.07 ± 0.05 | 0.67 | S 95% |
| 172.48 | A″ | 174.02 | 171.01 | 5.50 ± 0.05 | 0.73 | S 94% |
| 181.46 | A″ | 182.09 | 180.87 | 2.24 ± 0.01 | 0.28 | S 80%, Re 19%; bends ReS₃ groups |
| 182.33 | A′ | 184.04 | 180.70 | 6.11 ± 0.04 | 0.76 | S 86%; bends ReS₃ groups |
| 185.94 | A″ | 187.11 | 184.81 | 4.19 ± 0.04 | 0.51 | S 55%, Re 32% |
| 190.24 | A″ | 194.02 | 186.48 | 13.79 ± 0.36 | 1.65 | F 83% |
| 191.03 | A′ | 193.00 | 189.15 | 7.05 ± 0.07 | 0.84 | S 77%, F 18%; bends ReS₃ groups |
| 191.83 | A″ | 193.12 | 190.59 | 4.63 ± 0.03 | 0.55 | S 77%, Re 22%; bends ReS₃ groups |
| 216.94 | A′ | 220.72 | 213.18 | 13.79 ± 0.36 | 1.45 | F 93% |
| 262.57 | A′ | 262.92 | 262.23 | 1.26 ± 0.03 | 0.11 | Re 95% |
| 426.37 | A″ | 427.88 | 424.83 | 5.59 ± 0.23 | 0.30 | S 78%, Re 22%; stretches Re–S out of phase |
| 432.66 | A″ | 434.16 | 431.11 | 5.58 ± 0.27 | 0.29 | S 79%, Re 21%; stretches Re–S out of phase |
| 436.21 | A′ | 437.93 | 434.46 | 6.36 ± 0.24 | 0.33 | S 79%, Re 21%; stretches Re–S out of phase |
| 443.49 | A′ | 444.82 | 442.11 | 4.96 ± 0.24 | 0.25 | S 79%, Re 21%; stretches Re–S out of phase |
| 444.14 | A″ | 445.65 | 442.58 | 5.61 ± 0.26 | 0.29 | S 95%; stretches Re–S symmetrically |
| 457.21 | A′ | 458.66 | 455.71 | 5.40 ± 0.25 | 0.27 | S 97%; stretches Re–S symmetrically |

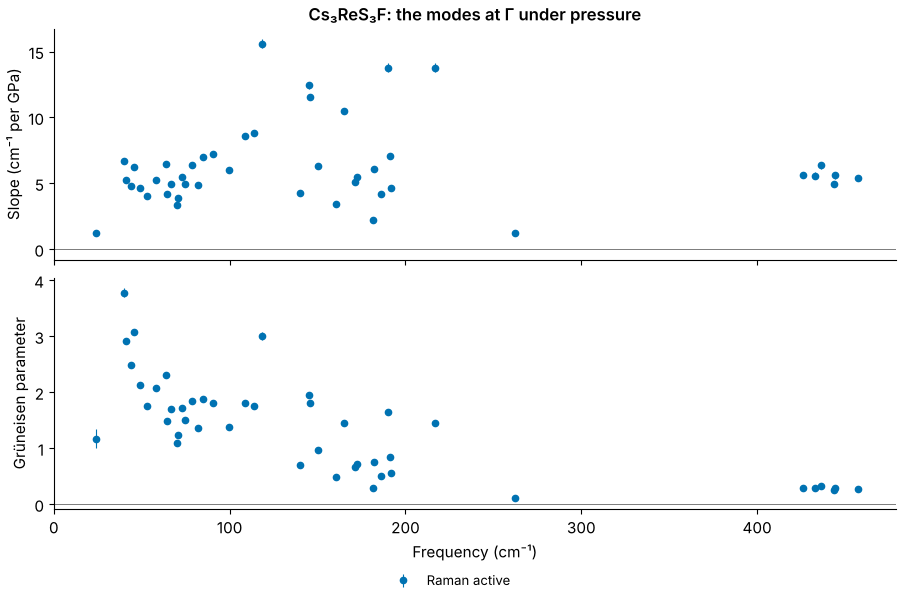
The slope with pressure (top) and the Grüneisen parameter (bottom) of each mode at Γ of polymorph S3 of Cs3ReS3F. An error bar is half the difference between the slopes from squeezing and from stretching.

The error bars are numerical, and rounded up. They leave out the functional's own error, which is usually the larger, and all effects of temperature.


```
Our DFT code, r²SCAN+rVV10, the forces in the squeezed cell: 16 atoms (Cm at rest), 4×4×4 k-points, 500 eV, 4 s (median of 55 runs) on one NVIDIA H100 GPU
Our DFT code, r²SCAN+rVV10, the forces in the stretched cell: 16 atoms (Cm at rest), 4×4×4 k-points, 500 eV, 3 s (median of 55 runs) on one NVIDIA H100 GPU
```

## Optical properties of Cs3ReS3F in polymorph S3

It is one ordered structure, in space group Cm.

#### Set-up

The cell has 16 atoms, and these vectors in Å, which fix the axes x, y and z and all fractional coordinates: a₁ = (0.0000, 7.8933, 0.0000); a₂ = (-1.7819, 0.0000, 7.8145); a₃ = (7.8079, -3.9466, -0.0062). The ground state is that of r²SCAN+rVV10 in VASP, at 600 eV on a 4×3×3 mesh, with 134 valence electrons.

```
       N       E                     dE             d eps       ncg     rms          rms(c)
DAV:   1    -0.342025133631E+03   -0.34203E+03   -0.41739E+00  3616   0.110E+01    0.261E+01
DAV:   2    -0.342015875585E+03    0.92580E-02   -0.20935E-01  4646   0.303E+00    0.216E+01
DAV:   3    -0.342036864121E+03   -0.20989E-01   -0.24488E-01  4600   0.262E+00    0.565E+00
DAV:   4    -0.342025343315E+03    0.11521E-01   -0.21554E-01  4360   0.283E+00    0.274E+00
DAV:   5    -0.342010448357E+03    0.14895E-01   -0.43375E-02  4024   0.108E+00    0.165E+00
DAV:   6    -0.342010529071E+03   -0.80714E-04   -0.11887E-02  4726   0.700E-01    0.709E-01
DAV:   7    -0.342010574452E+03   -0.45380E-04   -0.87008E-04  4256   0.144E-01    0.291E-01
DAV:   8    -0.342010553509E+03    0.20942E-04   -0.14070E-04  4676   0.730E-02    0.246E-01
DAV:   9    -0.342010566454E+03   -0.12945E-04   -0.70297E-05  4040   0.477E-02    0.263E-01
DAV:  10    -0.342010556909E+03    0.95454E-05   -0.27645E-05  2976   0.405E-02    0.501E-02
DAV:  11    -0.342010557582E+03   -0.67357E-06   -0.31748E-06  2192   0.108E-02
   1 F= -.34201056E+03 E0= -.34201056E+03  d E =-.880607E-12
```

Its density was then held while many empty bands were found on other meshes. ε₂ is the sum of the squared dipoles of all the vertical transitions at each energy, integrated by tetrahedra, and ε₁ follows from it by the Kramers–Kronig relation. This treats electrons and holes as independent, so it has no excitons, no local fields and no transitions that need a phonon. These are the optical run's main settings.

```
ENCUT = 600
NBANDS = 212
ISMEAR = -5
SIGMA = 0.03
METAGGA = R2SCAN
LUSE_VDW = True
BPARAM = 11.95
CPARAM = 0.0093
ICHARG = 11
LOPTICS = True
OMEGAMAX = 120
NEDOS = 12001
CSHIFT = 1e-06
```

#### Convergence

On the 3×3×3 mesh VASP's real part begins with the static tensor:

```
  frequency dependent      REAL DIELECTRIC FUNCTION (independent particle, no local field effects) density-density
     E(ev)        X           Y           Z          XY          YZ          ZX
    0.000000    5.069980    5.511401    5.149558   -0.000000   -0.000000    0.070954
```

On the 4×4×4 mesh VASP's real part begins with the static tensor:

```
  frequency dependent      REAL DIELECTRIC FUNCTION (independent particle, no local field effects) density-density
     E(ev)        X           Y           Z          XY          YZ          ZX
    0.000000    5.059813    5.518395    5.147911   -0.000000   -0.000000    0.074196
```

| Mesh | Distinct points | Bands | Complete to (eV) | Least direct gap (eV) | ε₁(0) along x | Along y | Along z | Mean |
| --- | --- | --- | --- | --- | --- | --- | --- | --- |
| 3×3×3 | 10 | 216 | 20.15 | 1.496 | 5.070 | 5.511 | 5.150 | 5.244 |
| 4×4×4 | 24 | 224 | 20.75 | 1.488 | 5.060 | 5.518 | 5.148 | 5.242 |

A run is complete up to its top band's lowest level, measured from the valence top. VASP rounds the number of bands up to suit its processors, so two meshes can have unlike numbers. The finer mesh is the one used from here on. As a check, the static limit was also summed directly from the dipoles at the mesh's points, as ε = 1 + (8π e²/V) Σ w r²/ΔE, where r² is the squared dipole as a mean over x, y and z, with e² = 14.400 eV Å, V = 481.52 Å³ and w each point's weight with its spins. That gives 5.249, against 5.242 from VASP. Up to 18 eV, where both runs are complete, this sum is 5.129 on the coarser mesh and 5.133 on the finer. The table shows how this sum and the oscillator strengths build up with the transitions' energy.

| Up to (eV) | ε₁(0) so far | Electrons' worth of strength |
| --- | --- | --- |
| 2 | 1.289 | 0.31 |
| 3 | 1.627 | 0.99 |
| 4 | 2.580 | 4.69 |
| 5 | 2.946 | 7.12 |
| 6 | 3.208 | 9.94 |
| 7 | 3.561 | 15.08 |
| 8 | 3.883 | 21.30 |
| 9 | 4.092 | 26.55 |
| 10 | 4.263 | 31.93 |
| 12 | 4.478 | 40.95 |
| 14 | 4.767 | 58.11 |
| 16 | 5.013 | 77.27 |
| 18 | 5.133 | 89.11 |
| 20 | 5.180 | 95.06 |
| 22 | 5.208 | 99.35 |
| 24 | 5.227 | 102.71 |
| 26 | 5.234 | 104.34 |
| 28 | 5.239 | 105.42 |
| 30 | 5.241 | 105.99 |
| all | 5.249 | 112.98 |

A complete set of bands would give about the cell's 134 electrons, so 21 are missing, all in transitions above 20.75 eV. One electron's strength at the energy ΔE adds (4π e² ħ²/mV)/ΔE² = 2.86 eV²/ΔE² to the static permittivity. So the permittivity here is too low, by at most 21 × 2.86/20.75² = 0.14, and by less as far as those transitions lie higher.

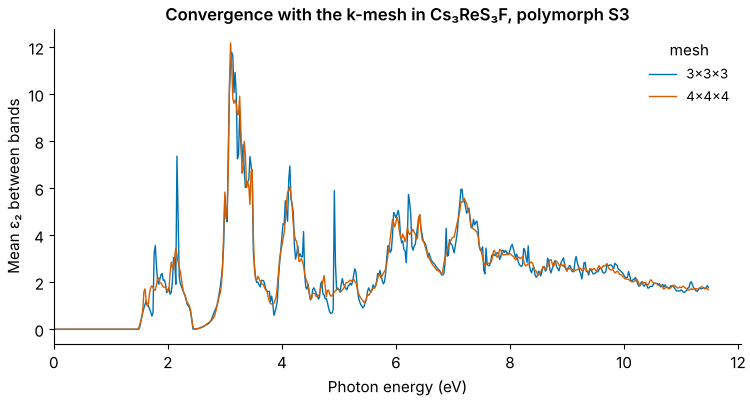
The mean ε₂ of transitions between bands on each k-mesh, as calculated, with no shift and no further smoothing.

#### The gap

The band edges were sought on the finer mesh and in a further run at the held density, at Γ and at the band edges' own points. These are VASP's levels in eV round the gap, where the edges and the least direct gap lie.

```
 k-point     2 :       0.5000    0.0000   -0.5000
  band No.  band energies     occupation
     66       2.9405      2.00000
     67       3.1802      2.00000
     68       4.8126      0.00000
     69       4.8888      0.00000
 k-point     3 :       0.0000    0.5000    0.0000
  band No.  band energies     occupation
     66       2.7654      2.00000
     67       2.9215      2.00000
     68       4.4359      0.00000
     69       5.0135      0.00000
 k-point     1 :       0.2500    0.5000    0.0000
  band No.  band energies     occupation
     66       2.8602      2.00000
     67       3.0541      2.00000
     68       4.5424      0.00000
     69       4.9188      0.00000
```

So r²SCAN+rVV10 has the valence top at (0.5, 0, -0.5) and the conduction bottom at (0, 0.5, 0), and its gap is 4.4359 − 3.1802 = 1.256 eV. The least direct gap is 1.488 eV, at (0.25, 0.5, 0).

A semilocal functional tends to make gaps too narrow, so the levels were calculated again in the hybrid HSE06. A gap needs fewer k-points than a spectrum does. It was run at 500 eV on a 3×2×2 mesh, with the band edges' own points added at no weight where the mesh lacks them. r²SCAN was run first with the same settings and no rVV10, to give the starting orbitals and a gap to compare with.

```
 k-point     9 :       0.5000    0.0000   -0.5000
  band No.  band energies     occupation
     64       2.6296      2.00000
     65       2.8697      2.00000
     66       4.4930      0.00000
     67       4.5696      0.00000
 k-point     3 :       0.0000    0.5000    0.0000
  band No.  band energies     occupation
     64       2.4572      2.00000
     65       2.6140      2.00000
     66       4.1275      0.00000
     67       4.6890      0.00000
 k-point     4 :       0.3333    0.5000    0.0000
  band No.  band energies     occupation
     64       2.5875      2.00000
     65       2.8030      2.00000
     66       4.2901      0.00000
     67       4.5472      0.00000
```

Its gap is 4.1275 − 2.8697 = 1.258 eV, and its least direct gap among these few points 1.487 eV. The hybrid then took these settings and cycles.

```
ENCUT = 500
NBANDS = 80
GGA = PE
LHFCALC = True
HFSCREEN = 0.20787
PRECFOCK = Fast
```

```
       N       E                     dE             d eps       ncg     rms          rms(c)
DAV:   1    -0.104074243468E+03   -0.10407E+03   -0.24471E+00  2016   0.102E+01    0.271E+01
DAV:   2    -0.104072628441E+03    0.16150E-02   -0.23071E-01  2384   0.394E+00    0.247E+01
DAV:   3    -0.104071514454E+03    0.11140E-02   -0.36001E-02  2832   0.185E+00    0.198E+01
DAV:   4    -0.104070287830E+03    0.12266E-02   -0.49407E-03  2368   0.464E-01    0.152E+01
DAV:   5    -0.104068853242E+03    0.14346E-02   -0.21363E-03  1792   0.212E-01    0.116E+01
DAV:   6    -0.104068671591E+03    0.18165E-03   -0.11358E-03  1536   0.164E-01    0.892E+00
DAV:   7    -0.104068600090E+03    0.71501E-04   -0.27745E-04  1152   0.223E-01
   1 F= -.10406860E+03 E0= -.10406860E+03  d E =-.747051E-38
```

These are its levels at every point that was run.

```
 k-point     1 :       0.0000    0.0000    0.0000
  band No.  band energies     occupation
     64       2.0821      2.00000
     65       2.1570      2.00000
     66       4.8346      0.00000
     67       4.9704      0.00000
 k-point     2 :       0.3333    0.0000    0.0000
  band No.  band energies     occupation
     64       2.2104      2.00000
     65       2.4270      2.00000
     66       4.7351      0.00000
     67       4.8186      0.00000
 k-point     3 :       0.0000    0.5000    0.0000
  band No.  band energies     occupation
     64       2.0608      2.00000
     65       2.2297      2.00000
     66       4.3264      0.00000
     67       4.9247      0.00000
 k-point     4 :       0.3333    0.5000    0.0000
  band No.  band energies     occupation
     64       2.2009      2.00000
     65       2.4312      2.00000
     66       4.5017      0.00000
     67       4.7658      0.00000
 k-point     5 :       0.0000    0.0000    0.5000
  band No.  band energies     occupation
     64       2.0293      2.00000
     65       2.3322      2.00000
     66       4.4483      0.00000
     67       4.9288      0.00000
 k-point     6 :       0.3333    0.0000    0.5000
  band No.  band energies     occupation
     64       2.2005      2.00000
     65       2.4678      2.00000
     66       4.6401      0.00000
     67       4.8086      0.00000
 k-point     7 :       0.0000    0.5000    0.5000
  band No.  band energies     occupation
     64       2.0275      2.00000
     65       2.1969      2.00000
     66       4.6123      0.00000
     67       4.7079      0.00000
 k-point     8 :       0.3333    0.5000    0.5000
  band No.  band energies     occupation
     64       2.1929      2.00000
     65       2.4259      2.00000
     66       4.5937      0.00000
     67       4.7353      0.00000
 k-point     9 :       0.5000    0.0000   -0.5000
  band No.  band energies     occupation
     64       2.2466      2.00000
     65       2.5039      2.00000
     66       4.6838      0.00000
     67       4.7725      0.00000
```

The valence top lies at (0.5, 0, -0.5) and the conduction bottom at (0, 0.5, 0), so the gap is 4.3264 − 2.5039 = 1.822 eV. Among these points the least direct gap is 2.071 eV, at (0.333, 0.5, 0). At the same settings the hybrid thus changes the gap by +0.565 eV. Those settings, with no rVV10, a lower cutoff and fewer points, take the gap from r²SCAN+rVV10's 1.256 to 1.258 eV, which no error bar here covers. Against the gap of the spectrum's own bands, HSE06's lies 1.8225 − 1.2557 = 0.5668 eV higher. Moving all their empty levels up by that puts their least direct gap at 1.488 + 0.567 = 2.06 eV.

For an error bar both were run again on a 2×2×2 mesh. First r²SCAN, then HSE06:

```
 k-point     2 :       0.5000    0.0000    0.0000
  band No.  band energies     occupation
     64       2.6301      2.00000
     65       2.8707      2.00000
     66       4.4933      0.00000
     67       4.5700      0.00000
 k-point     3 :       0.0000    0.5000    0.0000
  band No.  band energies     occupation
     64       2.4577      2.00000
     65       2.6149      2.00000
     66       4.1277      0.00000
     67       4.6893      0.00000
```

```
 k-point     2 :       0.5000    0.0000    0.0000
  band No.  band energies     occupation
     64       2.2462      2.00000
     65       2.5030      2.00000
     66       4.6852      0.00000
     67       4.7735      0.00000
 k-point     3 :       0.0000    0.5000    0.0000
  band No.  band energies     occupation
     64       2.0616      2.00000
     65       2.2308      2.00000
     66       4.3269      0.00000
     67       4.9248      0.00000
```

Here the gaps are 4.1277 − 2.8707 = 1.257 eV and 4.3269 − 2.5030 = 1.824 eV, so the hybrid's change is +0.567 eV. HSE06's gaps on the two meshes differ by |1.8225 − 1.8239| = 0.0014 eV.

Heavy atoms' orbitals make up part of the band edges, so r²SCAN was also run with spinors and spin–orbit coupling, self-consistently on a 2×2×2 mesh with the band edges' own points added. Without the coupling it gave edges that are already printed above. These are the edges with it, where each level holds one electron.

```
 k-point     2 :       0.5000    0.0000    0.0000
  band No.  band energies     occupation
    127       2.5881      1.00000
    128       2.5881      1.00000
    129       2.8898      1.00000
    130       2.8898      1.00000
    131       4.3790      0.00000
    132       4.3790      0.00000
    133       4.5756      0.00000
    134       4.5756      0.00000
 k-point     3 :       0.0000    0.5000    0.0000
  band No.  band energies     occupation
    127       2.4127      1.00000
    128       2.4127      1.00000
    129       2.6416      1.00000
    130       2.6416      1.00000
    131       4.0906      0.00000
    132       4.0906      0.00000
    133       4.6227      0.00000
    134       4.6227      0.00000
```

The gap goes from 4.1277 − 2.8707 = 1.257 eV to 4.0906 − 2.8898 = 1.201 eV, a change of -0.056 eV. Added to HSE06's gap, that gives 1.77 eV. The spectrum below leaves the coupling out.

#### Which transitions are allowed

A transition's oscillator strength along an axis is f = ΔE |r|² / (ħ²/2m), with r the dipole between its two states, read from VASP's file WAVEDER. It is added up over degenerate levels, for one spin. ħ²/2m is 3.810 eV Å². Here and below, physical constants are CODATA's. V1 is the highest filled band and C1 the lowest empty one. Here a transition counts as allowed if f reaches 0.05 along some axis, as forbidden if it stays under 0.001, and as weak in between. These are the lowest at the points of the further run, among those from at most the 11 highest filled bands to at most the 7 lowest empty ones, with r²SCAN+rVV10's own energies.

At (0.25, 0.5, 0):

| ΔE (eV) | From | To | r² along x, y, z (Å²) | f along x | f along y | f along z | Kind |
| --- | --- | --- | --- | --- | --- | --- | --- |
| 1.488 | V1 (Re d 60% and S p 31%) | C1 (Re d 67% and S p 17%) | 0.0094, 0.0872, 0.1094 | 0.0037 | 0.0341 | 0.0427 | weak |
| 1.682 | V2 (Re d 62% and S p 29%) | C1 (Re d 67% and S p 17%) | 0.0163, 0.0014, 0.0100 | 0.0072 | 0.0006 | 0.0044 | weak |
| 1.865 | V1 (Re d 60% and S p 31%) | C2 (Re d 75% and S p 18%) | 0.0140, 0.5047, 0.0064 | 0.0069 | 0.2470 | 0.0031 | allowed |
| 2.006 | V1 (Re d 60% and S p 31%) | C3 (Re d 71% and S p 21%) | 0.0081, 0.1065, 0.0167 | 0.0043 | 0.0561 | 0.0088 | allowed |
| 2.049 | V1 (Re d 60% and S p 31%) | C4 (Re d 77% and S p 17%) | 0.0004, 0.0349, 0.0192 | 0.0002 | 0.0188 | 0.0103 | weak |
| 2.059 | V2 (Re d 62% and S p 29%) | C2 (Re d 75% and S p 18%) | 0.0027, 0.0008, 0.0026 | 0.0015 | 0.0004 | 0.0014 | weak |
| 2.200 | V2 (Re d 62% and S p 29%) | C3 (Re d 71% and S p 21%) | 0.0235, 0.1085, 0.0018 | 0.0136 | 0.0626 | 0.0010 | allowed |
| 2.243 | V2 (Re d 62% and S p 29%) | C4 (Re d 77% and S p 17%) | 0.0013, 0.7226, 0.0292 | 0.0008 | 0.4255 | 0.0172 | allowed |
| 2.621 | V3 (S p 75% and Re d 15%) | C1 (Re d 67% and S p 17%) | 0.0036, 0.0008, 0.0002 | 0.0025 | 0.0006 | 0.0001 | weak |
| 2.660 | V4 (S p 74% and Re d 15%) | C1 (Re d 67% and S p 17%) | 0.0593, 0.0340, 0.0064 | 0.0414 | 0.0237 | 0.0045 | weak |
| 2.787 | V5 (S p 80%) | C1 (Re d 67% and S p 17%) | 0.1329, 0.0006, 0.0016 | 0.0972 | 0.0004 | 0.0012 | allowed |
| 2.926 | V6 (S p 79%) | C1 (Re d 67% and S p 17%) | 0.6131, 0.0007, 0.0207 | 0.4708 | 0.0006 | 0.0159 | allowed |

At (0.5, 0, -0.5):

| ΔE (eV) | From | To | r² along x, y, z (Å²) | f along x | f along y | f along z | Kind |
| --- | --- | --- | --- | --- | --- | --- | --- |
| 1.632 | V1 (Re d 59% and S p 33%) | C1 (Re d 77% and S p 15%) | 0.0851, 1.4810, 0.0658 | 0.0365 | 0.6345 | 0.0282 | allowed |
| 1.709 | V1 (Re d 59% and S p 33%) | C2 (Re d 74% and S p 17%) | 0.0314, 0.0025, 0.0050 | 0.0141 | 0.0011 | 0.0022 | weak |
| 1.819 | V1 (Re d 59% and S p 33%) | C3 (Re d 75% and S p 18%) | 0.0018, 0.2463, 0.0034 | 0.0008 | 0.1176 | 0.0016 | allowed |
| 1.849 | V1 (Re d 59% and S p 33%) | C4 (Re d 69% and S p 22%) | 0.0023, 0.1721, 0.0317 | 0.0011 | 0.0835 | 0.0154 | allowed |
| 1.872 | V2 (Re d 62% and S p 30%) | C1 (Re d 77% and S p 15%) | 0.0210, 0.0633, 0.0188 | 0.0103 | 0.0311 | 0.0092 | weak |
| 1.948 | V2 (Re d 62% and S p 30%) | C2 (Re d 74% and S p 17%) | 0.0087, 0.7780, 0.0018 | 0.0044 | 0.3978 | 0.0009 | allowed |
| 2.058 | V2 (Re d 62% and S p 30%) | C3 (Re d 75% and S p 18%) | 0.0007, 0.6482, 0.0005 | 0.0004 | 0.3502 | 0.0003 | allowed |
| 2.089 | V2 (Re d 62% and S p 30%) | C4 (Re d 69% and S p 22%) | 0.0080, 0.0019, 0.0108 | 0.0044 | 0.0010 | 0.0059 | weak |
| 2.633 | V1 (Re d 59% and S p 33%) | C5 (Re d 74% and S p 12%) | 0.0001, 0.0011, 0.0010 | 0.0001 | 0.0007 | 0.0007 | forbidden |
| 2.872 | V2 (Re d 62% and S p 30%) | C5 (Re d 74% and S p 12%) | 0.0076, 0.0325, 0.0123 | 0.0057 | 0.0245 | 0.0093 | weak |
| 2.914 | V3 (S p 81%) | C1 (Re d 77% and S p 15%) | 0.0325, 0.0071, 0.0759 | 0.0248 | 0.0054 | 0.0581 | allowed |
| 2.990 | V3 (S p 81%) | C2 (Re d 74% and S p 17%) | 0.0648, 0.0098, 0.7035 | 0.0509 | 0.0077 | 0.5520 | allowed |

At (0, 0.5, 0):

| ΔE (eV) | From | To | r² along x, y, z (Å²) | f along x | f along y | f along z | Kind |
| --- | --- | --- | --- | --- | --- | --- | --- |
| 1.514 | V1 (Re d 62% and S p 28%) | C1 (Re d 66% and S p 16%) | 0.0131, 0.0000, 0.1133 | 0.0052 | 0.0000 | 0.0450 | weak |
| 1.671 | V2 (Re d 62% and S p 26%) | C1 (Re d 66% and S p 16%) | 0.0458, 0.0000, 0.0258 | 0.0201 | 0.0000 | 0.0113 | weak |
| 2.092 | V1 (Re d 62% and S p 28%) | C2 (Re d 76% and S p 18%) | 0.0000, 0.2370, 0.0000 | 0.0000 | 0.1301 | 0.0000 | allowed |
| 2.175 | V1 (Re d 62% and S p 28%) | C3 (Re d 65% and S p 26%) | 0.0274, 0.0000, 0.0249 | 0.0157 | 0.0000 | 0.0142 | weak |
| 2.239 | V1 (Re d 62% and S p 28%) | C4 (Re d 77% and S p 18%) | 0.0000, 0.0039, 0.0000 | 0.0000 | 0.0023 | 0.0000 | weak |
| 2.248 | V2 (Re d 62% and S p 26%) | C2 (Re d 76% and S p 18%) | 0.0000, 0.0020, 0.0000 | 0.0000 | 0.0011 | 0.0000 | weak |
| 2.331 | V2 (Re d 62% and S p 26%) | C3 (Re d 65% and S p 26%) | 0.0048, 0.0000, 0.0236 | 0.0029 | 0.0000 | 0.0144 | weak |
| 2.353 | V3 (S p 75% and Re d 19%) | C1 (Re d 66% and S p 16%) | 0.0000, 0.0036, 0.0000 | 0.0000 | 0.0022 | 0.0000 | weak |
| 2.395 | V2 (Re d 62% and S p 26%) | C4 (Re d 77% and S p 18%) | 0.0000, 0.4030, 0.0000 | 0.0000 | 0.2534 | 0.0000 | allowed |
| 2.397 | V4 (S p 77% and Re d 16%) | C1 (Re d 66% and S p 16%) | 0.0000, 0.0161, 0.0000 | 0.0000 | 0.0101 | 0.0000 | weak |
| 2.705 | V5 (S p 76% and F p 12%) | C1 (Re d 66% and S p 16%) | 0.0000, 0.0025, 0.0000 | 0.0000 | 0.0017 | 0.0000 | weak |
| 2.798 | V6 (S p 81%) | C1 (Re d 66% and S p 16%) | 0.7293, 0.0000, 0.0001 | 0.5356 | 0.0000 | 0.0001 | allowed |

At Γ:

| ΔE (eV) | From | To | r² along x, y, z (Å²) | f along x | f along y | f along z | Kind |
| --- | --- | --- | --- | --- | --- | --- | --- |
| 2.074 | V1 (Re d 64% and S p 27%) | C1 (Re d 62% and S p 25%) | 0.0011, 0.0000, 0.0147 | 0.0006 | 0.0000 | 0.0080 | weak |
| 2.137 | V2 (Re d 63% and S p 26%) | C1 (Re d 62% and S p 25%) | 0.0009, 0.0000, 0.0001 | 0.0005 | 0.0000 | 0.0001 | forbidden |
| 2.233 | V1 (Re d 64% and S p 27%) | C2 (Re d 77% and S p 18%) | 0.0000, 0.1343, 0.0000 | 0.0000 | 0.0787 | 0.0000 | allowed |
| 2.273 | V1 (Re d 64% and S p 27%) | C3+4 (Re d 70% and S p 22%) | 0.0047, 0.2214, 0.0098 | 0.0028 | 0.1321 | 0.0058 | allowed |
| 2.296 | V2 (Re d 63% and S p 26%) | C2 (Re d 77% and S p 18%) | 0.0000, 0.0967, 0.0000 | 0.0000 | 0.0583 | 0.0000 | allowed |
| 2.336 | V2 (Re d 63% and S p 26%) | C3+4 (Re d 70% and S p 22%) | 0.0065, 0.2133, 0.0010 | 0.0040 | 0.1308 | 0.0006 | allowed |
| 2.861 | V3 (S p 76% and Re d 16%) | C1 (Re d 62% and S p 25%) | 0.0000, 0.0999, 0.0000 | 0.0000 | 0.0750 | 0.0000 | allowed |
| 2.924 | V4 (S p 75% and Re d 19%) | C1 (Re d 62% and S p 25%) | 0.0000, 0.0462, 0.0000 | 0.0000 | 0.0355 | 0.0000 | weak |
| 3.019 | V3 (S p 76% and Re d 16%) | C2 (Re d 77% and S p 18%) | 0.2019, 0.0000, 0.0103 | 0.1600 | 0.0000 | 0.0081 | allowed |
| 3.060 | V3 (S p 76% and Re d 16%) | C3+4 (Re d 70% and S p 22%) | 0.0348, 0.0649, 0.5148 | 0.0280 | 0.0521 | 0.4134 | allowed |
| 3.082 | V4 (S p 75% and Re d 19%) | C2 (Re d 77% and S p 18%) | 0.0398, 0.0000, 0.2937 | 0.0322 | 0.0000 | 0.2376 | allowed |
| 3.123 | V4 (S p 75% and Re d 19%) | C3+4 (Re d 70% and S p 22%) | 0.3752, 0.0529, 0.0065 | 0.3075 | 0.0433 | 0.0053 | allowed |

The lowest transition, at (0.25, 0.5, 0), goes from Re d 60% and S p 31% to Re d 67% and S p 17%. It is weak, with f = 0.043 along z. The lowest allowed one at the points listed lies 0.144 eV higher, at (0.5, 0, -0.5).

#### The spectrum

These are rows of VASP's imaginary part, every 0.1 eV and then every 0.5, on the 4×4×4 mesh, from just under the gap, before any shift.

```
  frequency dependent IMAGINARY DIELECTRIC FUNCTION (independent particle, no local field effects) density-density
     E(ev)      X         Y         Z        XY        YZ        ZX
    1.200000    0.000000    0.000000    0.000000    0.000000    0.000000    0.000000
    1.300000    0.000000    0.000000    0.000000    0.000000    0.000000    0.000000
    1.400000    0.000000    0.000000    0.000000    0.000000    0.000000    0.000000
    1.500000    0.013909    0.252127    0.151326   -0.000000   -0.000000    0.005220
    1.600000    0.387876    4.153596    0.738980   -0.000000   -0.000000    0.137174
    1.700000    0.328302    4.517946    0.465718   -0.000000   -0.000000    0.069148
    1.800000    0.407561    4.741847    0.480647   -0.000000   -0.000000    0.054013
    1.900000    0.439692    4.601557    0.576890   -0.000000   -0.000000    0.096912
    2.000000    0.225461    4.148234    0.338711   -0.000000   -0.000000    0.061019
    2.100000    0.250471    6.992026    0.205220   -0.000000   -0.000000    0.029661
    2.200000    0.186010    7.647862    0.167243   -0.000000   -0.000000    0.022687
    2.300000    0.054832    4.221828    0.073424   -0.000000   -0.000000    0.007671
    2.400000    0.003041    2.363998    0.009447   -0.000000   -0.000000    0.001359
    2.500000    0.007967    0.041625    0.004622   -0.000000   -0.000000    0.002602
    2.600000    0.029447    0.181102    0.030175   -0.000000   -0.000000    0.011862
    2.700000    0.165685    0.411922    0.202250   -0.000000    0.000000    0.101403
    2.800000    0.504909    0.535889    0.403507   -0.000000    0.000000    0.111616
    2.900000    2.288783    0.778185    1.143149    0.000000    0.000000   -0.008149
    3.000000    8.024829    1.689378    8.871551    0.000000    0.000000    1.411273
    3.100000   14.845811    2.843513   19.363039    0.000000    0.000000    4.106668
    3.200000   13.849079    5.094621    9.757014    0.000000   -0.000000   -3.094668
    3.300000    7.601450    5.175587    6.394387    0.000000   -0.000000   -1.406690
    3.400000    4.630487    7.743273    6.400158   -0.000000    0.000000    1.655725
    3.500000    0.960198    5.878085    4.718752   -0.000000    0.000000    1.003257
    3.600000    0.529112    3.502767    2.397347   -0.000000   -0.000000    0.100266
    3.700000    1.997116    1.603025    1.631991    0.000000   -0.000000   -0.322990
    3.800000    0.966691    0.854116    1.452116    0.000000    0.000000    0.063448
    3.900000    1.568119    0.332810    2.220994    0.000000    0.000000    0.262931
    4.000000    5.039363    0.282914    5.360471    0.000000    0.000000    1.418369
    4.100000    9.994485    0.222304    7.317606    0.000000    0.000000    1.750230
    4.200000    5.495478    0.164901    7.695155    0.000000    0.000000   -0.249290
    4.300000    5.111179    0.117124    3.298567    0.000000    0.000000   -0.138216
    4.400000    3.683385    0.140633    3.171092    0.000000   -0.000000   -0.776433
    4.500000    1.746892    0.123175    2.016742    0.000000    0.000000    0.023286
    4.600000    1.800986    0.249728    2.130040    0.000000    0.000000    0.150888
    4.700000    1.621733    1.957364    1.870056   -0.000000    0.000000    0.550183
    4.800000    1.585693    1.734116    1.703389   -0.000000    0.000000    0.356370
    4.900000    1.027418    2.115038    1.363913   -0.000000   -0.000000    0.016029
    5.000000    1.072985    2.479800    1.565653   -0.000000   -0.000000    0.101791
    5.100000    1.258118    2.639315    1.468652   -0.000000   -0.000000   -0.015432
    5.200000    1.431901    3.250379    1.623556   -0.000000   -0.000000   -0.179591
    5.300000    1.176905    3.639346    1.085560   -0.000000   -0.000000    0.064889
    5.400000    0.999549    1.600881    1.204918   -0.000000    0.000000    0.145440
    5.500000    1.138380    2.189026    1.375619   -0.000000    0.000000    0.230112
    5.600000    1.836116    1.866246    1.772777    0.000000    0.000000    0.644235
    5.700000    2.437917    2.331112    2.348595    0.000000    0.000000    0.501911
    5.800000    3.342398    1.359971    2.687365    0.000000    0.000000   -0.117468
    5.900000    3.856602    1.728232    6.044927    0.000000    0.000000    0.207371
    6.000000    4.794122    2.643077    6.335078    0.000000    0.000000    0.834367
    6.100000    3.873694    3.184546    4.367240    0.000000    0.000000    0.816053
    6.200000    4.768634    3.844942    4.597825    0.000000    0.000000    0.012764
    6.300000    4.810807    3.778443    4.227363    0.000000   -0.000000   -0.401849
    6.400000    7.194598    3.546428    4.004161    0.000000   -0.000000   -1.733419
    6.500000    4.145846    3.621046    3.132377    0.000000   -0.000000   -0.313877
    6.600000    2.675521    3.518307    2.590262   -0.000000   -0.000000   -0.163022
    6.700000    2.045516    3.471092    2.142532   -0.000000   -0.000000   -0.016465
    6.800000    2.197880    2.612017    2.259435   -0.000000   -0.000000   -0.126517
    6.900000    3.977701    2.611894    3.453400    0.000000    0.000000   -0.047601
    7.000000    4.292654    2.528759    4.909929    0.000000    0.000000   -0.071786
    7.100000    5.877098    2.636420    5.763146    0.000000    0.000000   -0.370885
    7.200000    6.732319    4.465728    5.697879    0.000000   -0.000000   -0.400254
    7.300000    5.203799    4.158064    4.337442    0.000000    0.000000   -0.014532
    7.400000    4.516357    3.715109    4.294782    0.000000    0.000000   -0.106250
    7.500000    3.600760    3.343639    2.942700    0.000000   -0.000000   -0.370053
    7.600000    2.457181    3.578493    2.467255   -0.000000   -0.000000   -0.128415
    7.700000    3.155154    3.582540    2.942719   -0.000000   -0.000000   -0.099473
    7.800000    2.966890    3.645831    2.892201   -0.000000   -0.000000   -0.182268
    7.900000    2.875138    3.599694    3.047022   -0.000000   -0.000000   -0.025715
    8.000000    2.905024    3.457141    3.267281   -0.000000   -0.000000   -0.089005
    8.100000    2.604108    3.337283    2.916422   -0.000000   -0.000000    0.030832
    8.200000    3.040351    3.073480    3.064674   -0.000000   -0.000000   -0.044975
    8.300000    2.942339    2.435650    2.855920    0.000000    0.000000    0.038272
    8.400000    2.661804    2.759118    3.057136   -0.000000    0.000000   -0.027224
    8.500000    2.341945    2.145770    2.421935    0.000000   -0.000000   -0.076912
    8.600000    2.510508    2.541732    2.917112   -0.000000   -0.000000   -0.186574
    8.700000    2.809690    2.712501    3.398214    0.000000    0.000000    0.225976
    8.800000    2.696757    2.834300    3.192757   -0.000000    0.000000    0.020220
    8.900000    2.720216    2.723813    2.928935   -0.000000   -0.000000   -0.053898
    9.000000    2.326053    2.533049    2.487797   -0.000000    0.000000    0.086021
    9.100000    2.436508    2.368217    2.869929    0.000000    0.000000    0.050448
    9.200000    2.435316    2.428361    2.856077    0.000000    0.000000    0.135189
    9.300000    2.529351    2.687731    2.498968   -0.000000    0.000000    0.203075
    9.400000    2.604739    2.728083    2.422178   -0.000000    0.000000    0.195651
    9.500000    2.452534    2.855646    2.241425   -0.000000   -0.000000    0.116315
    9.600000    2.462197    2.935986    2.245592   -0.000000   -0.000000    0.032403
    9.700000    2.338796    3.509480    2.661318   -0.000000   -0.000000   -0.071218
    9.800000    2.445827    2.677542    2.617188   -0.000000   -0.000000   -0.122905
    9.900000    2.281770    2.567523    2.475571   -0.000000   -0.000000   -0.103861
   10.000000    1.953112    2.469252    2.187406   -0.000000   -0.000000   -0.019766
   10.100000    1.784590    2.254592    2.112498   -0.000000   -0.000000   -0.087977
   10.200000    1.835744    2.143434    2.182985   -0.000000   -0.000000   -0.076851
   10.300000    1.857461    1.922098    1.988674   -0.000000   -0.000000   -0.034141
   10.400000    1.757179    2.018701    1.946256   -0.000000   -0.000000   -0.116460
   10.500000    1.688030    2.451356    1.903412   -0.000000   -0.000000   -0.128907
   10.600000    1.720395    2.002520    1.848153   -0.000000   -0.000000   -0.052930
   10.700000    1.533979    1.885364    1.669592   -0.000000   -0.000000   -0.018432
   10.800000    1.701448    1.668823    1.789451    0.000000    0.000000    0.026084
   10.900000    1.772717    1.868134    1.848321   -0.000000   -0.000000    0.000104
   11.000000    1.567868    2.033633    1.694238   -0.000000   -0.000000    0.043983
   11.100000    1.487787    2.120130    1.573660   -0.000000   -0.000000   -0.006950
   11.200000    1.472596    2.017852    1.571097   -0.000000   -0.000000   -0.011941
   11.300000    1.458858    2.174149    1.556402   -0.000000   -0.000000    0.036849
   11.400000    1.470353    2.038685    1.731962   -0.000000   -0.000000    0.056114
   11.500000    1.484712    1.903528    1.601974   -0.000000   -0.000000    0.033624
   12.000000    1.730898    2.038961    1.560449   -0.000000   -0.000000   -0.003404
   12.500000    3.241183    3.735295    2.401321   -0.000000   -0.000000   -0.043031
   13.000000    2.926276    3.531324    3.156319   -0.000000    0.000000    0.217855
   13.500000    3.084876    3.359146    3.007519   -0.000000    0.000000    0.160633
   14.000000    3.839321    2.505605    3.145137    0.000000    0.000000   -0.139186
   14.500000    3.030423    2.816371    3.514749    0.000000   -0.000000   -0.163547
   15.000000    2.638426    3.130715    2.973543   -0.000000   -0.000000   -0.183918
   15.500000    2.566047    2.743453    2.421652   -0.000000   -0.000000    0.066837
   16.000000    2.378911    2.446638    2.356467   -0.000000   -0.000000    0.017465
   16.500000    1.800100    2.279881    2.020720   -0.000000   -0.000000   -0.052386
   17.000000    1.394371    1.573920    1.545738   -0.000000    0.000000    0.046659
   17.500000    1.270931    1.263044    1.231022    0.000000   -0.000000   -0.006149
   18.000000    0.858708    0.954601    0.874813   -0.000000   -0.000000    0.005233
   18.500000    0.806633    0.963109    0.803378   -0.000000    0.000000    0.043317
   19.000000    0.588699    0.732003    0.637373   -0.000000   -0.000000    0.003603
   19.500000    0.580570    0.595413    0.613973   -0.000000   -0.000000   -0.005520
   20.000000    0.494070    0.612814    0.507908   -0.000000   -0.000000   -0.024658
   20.500000    0.460616    0.580076    0.468336   -0.000000   -0.000000   -0.007515
```

Every transition under 30 eV was moved up by the 0.567 eV that brings the gap to HSE06's, with its dipole kept, and ε₁ was found again. That takes the mean static permittivity from 5.24 to 4.79, with principal values from 4.63 to 4.96.

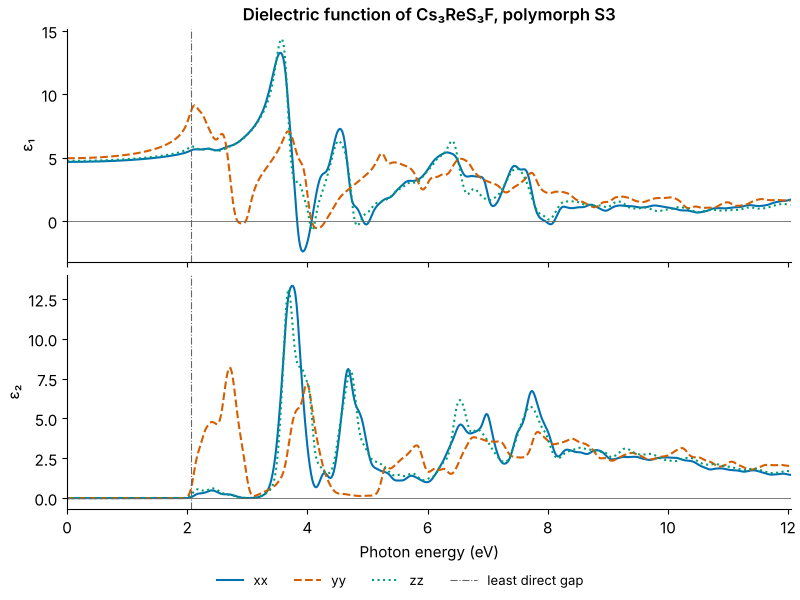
The real (top) and imaginary (bottom) diagonal parts of the dielectric tensor from independent transitions in r²SCAN+rVV10, moved up by 0.57 eV to HSE06's gap, smoothed by 0.05 eV.

The table gives the tensor that results, in the axes above, each value as a mean over 0.02 eV. The complex index is n + ik = √ε, the absorption coefficient is α = 4πk/λ, and the reflectance face on is |(√ε − 1)/(√ε + 1)|². In the table n, k and α are those of the mean of the tensor's diagonal, and R is the mean over its three principal polarisations.

| Energy (eV) | ε₁ xx | ε₁ yy | ε₁ zz | ε₁ xz | ε₂ xx | ε₂ yy | ε₂ zz | ε₂ xz | n | k | α (1/µm) | R (%) |
| --- | --- | --- | --- | --- | --- | --- | --- | --- | --- | --- | --- | --- |
| 0.0 | 4.67 | 4.96 | 4.74 | 0.06 | 0.00 | 0.00 | 0.00 | 0.00 | 2.188 | 0.000 | 0.00 | 13.9 |
| 0.5 | 4.70 | 5.02 | 4.78 | 0.06 | 0.00 | 0.00 | 0.00 | 0.00 | 2.198 | 0.000 | 0.00 | 14.0 |
| 1.0 | 4.80 | 5.23 | 4.89 | 0.07 | 0.00 | 0.00 | 0.00 | 0.00 | 2.230 | 0.000 | 0.00 | 14.5 |
| 1.1 | 4.83 | 5.30 | 4.92 | 0.07 | 0.00 | 0.00 | 0.00 | 0.00 | 2.240 | 0.000 | 0.00 | 14.6 |
| 1.2 | 4.87 | 5.38 | 4.96 | 0.07 | 0.00 | 0.00 | 0.00 | 0.00 | 2.252 | 0.000 | 0.00 | 14.8 |
| 1.3 | 4.91 | 5.48 | 5.00 | 0.07 | 0.00 | 0.00 | 0.00 | 0.00 | 2.265 | 0.000 | 0.00 | 15.0 |
| 1.4 | 4.95 | 5.60 | 5.05 | 0.08 | 0.00 | 0.00 | 0.00 | 0.00 | 2.280 | 0.000 | 0.00 | 15.2 |
| 1.5 | 5.00 | 5.74 | 5.10 | 0.08 | 0.00 | 0.00 | 0.00 | 0.00 | 2.298 | 0.000 | 0.00 | 15.5 |
| 1.6 | 5.06 | 5.92 | 5.17 | 0.08 | 0.00 | 0.00 | 0.00 | 0.00 | 2.320 | 0.000 | 0.00 | 15.8 |
| 1.7 | 5.13 | 6.14 | 5.24 | 0.09 | 0.00 | 0.00 | 0.00 | 0.00 | 2.346 | 0.000 | 0.00 | 16.1 |
| 1.8 | 5.21 | 6.44 | 5.34 | 0.09 | 0.00 | 0.00 | 0.00 | 0.00 | 2.379 | 0.000 | 0.00 | 16.6 |
| 1.9 | 5.30 | 6.88 | 5.46 | 0.10 | 0.00 | 0.00 | 0.00 | 0.00 | 2.425 | 0.000 | 0.00 | 17.2 |
| 2.0 | 5.43 | 7.62 | 5.65 | 0.11 | 0.00 | 0.00 | 0.00 | 0.00 | 2.497 | 0.000 | 0.00 | 18.2 |
| 2.1 | 5.69 | 9.45 | 6.01 | 0.16 | 0.06 | 0.85 | 0.39 | 0.00 | 2.657 | 0.082 | 1.74 | 20.2 |
| 2.2 | 5.58 | 8.12 | 5.54 | 0.09 | 0.27 | 2.38 | 0.51 | 0.07 | 2.540 | 0.207 | 4.61 | 19.1 |
| 2.3 | 5.68 | 7.62 | 5.64 | 0.10 | 0.35 | 4.62 | 0.43 | 0.07 | 2.538 | 0.355 | 8.27 | 20.0 |
| 2.4 | 5.68 | 6.78 | 5.71 | 0.11 | 0.61 | 5.16 | 0.78 | 0.17 | 2.500 | 0.436 | 10.61 | 20.2 |
| 2.5 | 5.55 | 6.31 | 5.52 | 0.04 | 0.38 | 4.49 | 0.52 | 0.09 | 2.435 | 0.369 | 9.35 | 19.1 |
| 2.6 | 5.76 | 8.09 | 5.63 | 0.03 | 0.21 | 6.04 | 0.27 | 0.05 | 2.582 | 0.421 | 11.09 | 21.0 |
| 2.7 | 5.91 | 4.58 | 5.87 | 0.04 | 0.27 | 9.49 | 0.22 | 0.02 | 2.433 | 0.683 | 18.70 | 23.4 |
| 2.8 | 6.05 | -0.13 | 6.07 | 0.05 | 0.12 | 6.43 | 0.12 | 0.02 | 2.070 | 0.538 | 15.26 | 23.7 |
| 2.9 | 6.40 | -0.07 | 6.39 | 0.07 | 0.02 | 3.49 | 0.03 | 0.00 | 2.079 | 0.283 | 8.33 | 21.3 |
| 3.0 | 6.83 | -0.21 | 6.80 | 0.09 | 0.00 | 0.61 | 0.00 | 0.00 | 2.116 | 0.049 | 1.48 | 22.5 |
| 3.1 | 7.35 | 2.35 | 7.31 | 0.12 | 0.01 | 0.08 | 0.01 | 0.01 | 2.381 | 0.008 | 0.24 | 15.6 |
| 3.2 | 8.07 | 3.40 | 8.00 | 0.18 | 0.05 | 0.25 | 0.07 | 0.03 | 2.547 | 0.024 | 0.78 | 18.2 |
| 3.3 | 9.12 | 4.07 | 8.85 | 0.15 | 0.24 | 0.42 | 0.26 | 0.11 | 2.711 | 0.056 | 1.89 | 20.5 |
| 3.4 | 10.99 | 4.74 | 10.27 | 0.12 | 0.93 | 0.62 | 0.54 | 0.09 | 2.946 | 0.118 | 4.07 | 23.5 |
| 3.5 | 13.19 | 5.50 | 13.16 | 0.41 | 3.23 | 0.81 | 1.32 | -0.02 | 3.270 | 0.273 | 9.68 | 27.3 |
| 3.6 | 13.22 | 6.31 | 14.46 | 0.52 | 7.43 | 1.12 | 6.21 | 0.18 | 3.441 | 0.715 | 26.09 | 30.6 |
| 3.7 | 6.95 | 7.36 | 3.94 | -3.75 | 13.17 | 3.57 | 14.08 | 1.48 | 3.002 | 1.711 | 64.17 | 37.3 |
| 3.8 | 2.36 | 5.83 | 3.13 | -0.55 | 13.67 | 5.73 | 8.01 | -3.72 | 2.614 | 1.748 | 67.32 | 33.9 |
| 3.9 | -2.04 | 4.59 | 3.95 | 2.31 | 7.49 | 5.63 | 9.64 | -1.87 | 2.242 | 1.691 | 66.86 | 34.9 |
| 4.0 | -2.01 | 1.48 | 3.37 | 1.64 | 2.68 | 8.55 | 5.48 | 1.47 | 1.816 | 1.534 | 62.19 | 39.3 |
| 4.1 | 0.88 | -0.66 | -1.25 | -0.66 | 0.39 | 4.77 | 1.62 | 0.28 | 0.986 | 1.147 | 47.65 | 26.2 |
| 4.2 | 3.58 | -0.61 | 1.62 | -0.23 | 0.72 | 3.06 | 2.14 | -0.03 | 1.419 | 0.695 | 29.60 | 16.9 |
| 4.3 | 3.57 | 0.08 | 3.04 | 0.43 | 1.90 | 1.45 | 1.56 | -0.25 | 1.580 | 0.518 | 22.57 | 13.3 |
| 4.4 | 5.08 | 0.76 | 4.71 | 0.62 | 1.04 | 0.60 | 1.57 | 0.17 | 1.897 | 0.283 | 12.60 | 11.1 |
| 4.5 | 7.54 | 1.63 | 6.89 | 0.89 | 2.90 | 0.26 | 3.38 | 0.47 | 2.359 | 0.462 | 21.08 | 16.2 |
| 4.6 | 7.35 | 2.17 | 5.75 | 0.59 | 5.99 | 0.28 | 5.78 | 2.01 | 2.405 | 0.835 | 38.94 | 19.6 |
| 4.7 | 1.88 | 2.56 | 4.21 | -1.67 | 8.89 | 0.20 | 8.93 | 0.43 | 2.185 | 1.374 | 65.48 | 25.8 |
| 4.8 | 1.60 | 2.93 | -0.90 | -0.65 | 5.47 | 0.15 | 5.98 | -0.44 | 1.623 | 1.192 | 57.97 | 24.1 |
| 4.9 | 0.47 | 3.34 | 0.47 | -0.76 | 5.36 | 0.13 | 3.43 | -0.48 | 1.537 | 0.967 | 48.01 | 20.9 |
| 5.0 | -0.42 | 3.73 | 0.67 | 0.41 | 3.02 | 0.17 | 3.03 | -0.37 | 1.377 | 0.754 | 38.21 | 19.1 |
| 5.1 | 1.04 | 4.25 | 1.46 | 0.22 | 1.84 | 0.15 | 2.37 | -0.03 | 1.570 | 0.464 | 23.97 | 12.0 |
| 5.2 | 1.38 | 5.18 | 1.62 | 0.29 | 1.70 | 0.32 | 2.26 | 0.26 | 1.703 | 0.418 | 22.05 | 12.1 |
| 5.3 | 1.86 | 4.71 | 1.70 | -0.09 | 1.64 | 3.15 | 1.83 | 0.52 | 1.772 | 0.623 | 33.44 | 12.3 |
| 5.4 | 1.74 | 4.71 | 1.83 | -0.41 | 1.30 | 1.88 | 1.45 | 0.16 | 1.721 | 0.448 | 24.54 | 10.0 |
| 5.5 | 2.56 | 4.61 | 2.56 | -0.12 | 1.13 | 2.22 | 1.50 | 0.02 | 1.853 | 0.436 | 24.33 | 10.8 |
| 5.6 | 2.95 | 4.43 | 2.65 | -0.16 | 1.02 | 2.57 | 1.22 | 0.08 | 1.877 | 0.427 | 24.22 | 11.0 |
| 5.7 | 3.22 | 4.26 | 3.03 | -0.18 | 1.49 | 2.86 | 1.58 | -0.15 | 1.941 | 0.510 | 29.46 | 12.7 |
| 5.8 | 3.19 | 3.71 | 3.04 | 0.14 | 1.29 | 3.35 | 1.57 | -0.08 | 1.900 | 0.545 | 32.05 | 12.7 |
| 5.9 | 3.42 | 2.11 | 3.42 | 0.15 | 1.08 | 2.78 | 0.98 | 0.09 | 1.785 | 0.451 | 27.00 | 11.5 |
| 6.0 | 3.98 | 2.97 | 3.94 | 0.13 | 0.92 | 1.41 | 1.18 | 0.17 | 1.929 | 0.304 | 18.47 | 11.1 |
| 6.1 | 4.80 | 3.50 | 4.47 | 0.22 | 1.28 | 1.92 | 1.25 | 0.25 | 2.093 | 0.354 | 21.89 | 13.8 |
| 6.2 | 5.15 | 3.52 | 5.23 | -0.04 | 1.87 | 1.58 | 1.90 | 0.53 | 2.190 | 0.407 | 25.55 | 15.3 |
| 6.3 | 5.48 | 3.41 | 5.27 | -0.39 | 2.46 | 2.02 | 2.16 | 0.41 | 2.228 | 0.497 | 31.71 | 16.5 |
| 6.4 | 5.36 | 4.17 | 6.64 | -0.07 | 3.32 | 1.39 | 3.42 | -0.24 | 2.390 | 0.567 | 36.80 | 18.8 |
| 6.5 | 5.10 | 4.92 | 4.96 | 0.37 | 4.81 | 2.15 | 6.63 | 0.54 | 2.422 | 0.935 | 61.58 | 23.1 |
| 6.6 | 3.42 | 4.86 | 2.36 | -0.32 | 4.64 | 3.14 | 6.17 | 0.88 | 2.167 | 1.072 | 71.71 | 23.3 |
| 6.7 | 3.41 | 4.69 | 1.98 | -0.93 | 4.07 | 3.83 | 4.00 | 0.69 | 2.068 | 0.959 | 65.10 | 21.1 |
| 6.8 | 3.32 | 3.72 | 2.58 | -0.96 | 3.97 | 3.75 | 4.46 | 0.11 | 2.047 | 0.992 | 68.35 | 20.8 |
| 6.9 | 3.14 | 3.35 | 1.93 | -1.04 | 4.20 | 3.73 | 4.29 | -0.45 | 1.969 | 1.034 | 72.31 | 20.9 |
| 7.0 | 1.29 | 3.14 | 1.47 | 0.21 | 6.10 | 3.55 | 3.66 | -1.33 | 1.847 | 1.201 | 85.22 | 22.4 |
| 7.1 | 1.02 | 2.91 | 1.77 | 0.13 | 3.61 | 3.53 | 2.89 | -0.23 | 1.695 | 0.986 | 70.94 | 18.2 |
| 7.2 | 1.76 | 2.79 | 2.13 | 0.04 | 2.32 | 3.62 | 2.41 | -0.06 | 1.701 | 0.818 | 59.69 | 14.4 |
| 7.3 | 3.07 | 2.10 | 3.05 | -0.14 | 2.16 | 3.10 | 2.24 | -0.04 | 1.795 | 0.695 | 51.46 | 13.8 |
| 7.4 | 4.46 | 2.56 | 4.20 | -0.10 | 2.60 | 2.56 | 2.85 | -0.28 | 2.041 | 0.655 | 49.10 | 15.8 |
| 7.5 | 4.15 | 2.83 | 4.25 | -0.17 | 4.45 | 2.56 | 3.96 | -0.05 | 2.119 | 0.863 | 65.60 | 18.8 |
| 7.6 | 4.21 | 3.19 | 3.69 | -0.33 | 4.65 | 2.54 | 5.00 | -0.18 | 2.144 | 0.948 | 73.05 | 20.2 |
| 7.7 | 3.62 | 3.73 | 2.42 | -0.21 | 7.23 | 2.81 | 5.87 | -0.58 | 2.177 | 1.217 | 95.01 | 24.6 |
| 7.8 | 0.72 | 3.31 | 0.95 | 0.30 | 6.31 | 4.46 | 5.40 | -0.16 | 1.910 | 1.410 | 111.47 | 27.6 |
| 7.9 | 0.12 | 2.39 | 0.59 | -0.01 | 4.88 | 3.94 | 4.22 | -0.11 | 1.660 | 1.311 | 104.94 | 25.2 |
| 8.0 | -0.18 | 2.16 | -0.12 | -0.05 | 4.38 | 3.66 | 4.04 | -0.06 | 1.532 | 1.313 | 106.49 | 25.8 |
| 8.1 | -0.36 | 2.29 | 0.41 | 0.11 | 2.82 | 3.29 | 2.61 | -0.27 | 1.377 | 1.056 | 86.73 | 20.8 |
| 8.2 | 1.01 | 2.24 | 1.26 | 0.05 | 2.53 | 3.44 | 2.42 | -0.13 | 1.530 | 0.913 | 75.90 | 15.6 |
| 8.3 | 1.00 | 2.19 | 1.45 | 0.03 | 3.23 | 3.63 | 3.02 | -0.11 | 1.611 | 1.023 | 86.06 | 18.3 |
| 8.4 | 0.95 | 1.99 | 1.56 | 0.14 | 3.07 | 3.92 | 3.11 | -0.09 | 1.611 | 1.045 | 88.97 | 18.7 |
| 8.5 | 1.12 | 1.62 | 1.56 | 0.05 | 2.88 | 3.58 | 3.13 | -0.09 | 1.571 | 1.018 | 87.67 | 17.8 |
| 8.6 | 1.05 | 1.51 | 1.24 | 0.18 | 2.81 | 3.45 | 3.15 | -0.03 | 1.525 | 1.029 | 89.71 | 18.0 |
| 8.7 | 1.38 | 1.21 | 1.34 | 0.03 | 2.83 | 3.24 | 3.10 | -0.04 | 1.523 | 1.004 | 88.49 | 17.4 |
| 8.8 | 1.09 | 0.90 | 1.11 | 0.09 | 3.13 | 2.80 | 2.98 | -0.02 | 1.446 | 1.028 | 91.70 | 17.9 |
| 8.9 | 0.93 | 1.49 | 1.34 | 0.06 | 3.00 | 2.41 | 2.90 | 0.13 | 1.466 | 0.945 | 85.26 | 16.0 |
| 9.0 | 0.84 | 1.45 | 0.95 | -0.04 | 2.45 | 2.47 | 2.66 | -0.01 | 1.384 | 0.914 | 83.39 | 15.2 |
| 9.1 | 1.20 | 1.92 | 1.52 | -0.07 | 2.39 | 2.29 | 2.54 | -0.11 | 1.484 | 0.810 | 74.72 | 13.2 |
| 9.2 | 1.26 | 1.91 | 1.57 | 0.21 | 2.48 | 2.57 | 2.75 | -0.16 | 1.520 | 0.855 | 79.75 | 14.3 |
| 9.3 | 1.08 | 1.78 | 1.09 | 0.05 | 2.50 | 2.91 | 3.14 | 0.03 | 1.493 | 0.954 | 89.96 | 16.3 |
| 9.4 | 1.12 | 1.76 | 0.85 | -0.05 | 2.57 | 3.03 | 2.91 | -0.19 | 1.474 | 0.963 | 91.76 | 16.5 |
| 9.5 | 1.09 | 1.61 | 0.98 | 0.20 | 2.60 | 2.65 | 2.81 | 0.07 | 1.445 | 0.929 | 89.41 | 15.7 |
| 9.6 | 1.14 | 1.44 | 1.16 | 0.07 | 2.49 | 2.58 | 2.74 | 0.12 | 1.437 | 0.906 | 88.12 | 15.0 |
| 9.7 | 1.15 | 1.74 | 0.94 | 0.08 | 2.34 | 2.40 | 2.77 | 0.03 | 1.429 | 0.876 | 86.10 | 14.5 |
| 9.8 | 1.24 | 1.82 | 0.69 | 0.04 | 2.57 | 2.49 | 2.73 | 0.07 | 1.437 | 0.903 | 89.74 | 15.3 |
| 9.9 | 1.14 | 1.73 | 0.77 | -0.01 | 2.60 | 2.62 | 2.50 | 0.17 | 1.424 | 0.903 | 90.64 | 15.2 |
| 10.0 | 1.07 | 1.82 | 0.94 | -0.06 | 2.53 | 2.61 | 2.46 | 0.15 | 1.434 | 0.884 | 89.55 | 14.7 |
| 10.1 | 1.09 | 1.90 | 1.07 | -0.13 | 2.50 | 2.90 | 2.25 | 0.15 | 1.456 | 0.876 | 89.72 | 14.6 |
| 10.2 | 0.85 | 1.64 | 1.18 | -0.20 | 2.51 | 3.13 | 2.42 | -0.02 | 1.445 | 0.931 | 96.22 | 15.8 |
| 10.3 | 0.86 | 0.93 | 0.92 | -0.11 | 2.35 | 2.97 | 2.48 | -0.05 | 1.351 | 0.962 | 100.43 | 16.2 |
| 10.4 | 0.76 | 1.06 | 0.81 | -0.03 | 2.28 | 2.47 | 2.51 | -0.06 | 1.314 | 0.921 | 97.11 | 15.3 |
| 10.5 | 0.63 | 1.20 | 0.64 | 0.00 | 2.09 | 2.64 | 2.26 | -0.03 | 1.284 | 0.908 | 96.64 | 15.2 |
| 10.6 | 0.76 | 1.06 | 0.78 | -0.09 | 1.97 | 2.33 | 2.12 | -0.06 | 1.261 | 0.850 | 91.31 | 13.6 |
| 10.7 | 0.89 | 1.10 | 0.86 | -0.02 | 1.74 | 2.29 | 2.05 | -0.08 | 1.262 | 0.803 | 87.06 | 12.4 |
| 10.8 | 0.99 | 1.01 | 0.81 | 0.01 | 1.94 | 2.03 | 2.31 | -0.04 | 1.271 | 0.824 | 90.23 | 12.9 |
| 10.9 | 1.00 | 1.40 | 0.85 | -0.06 | 1.94 | 2.02 | 2.05 | -0.05 | 1.296 | 0.772 | 85.30 | 11.8 |
| 11.0 | 1.08 | 1.60 | 0.93 | -0.04 | 1.75 | 2.13 | 1.95 | -0.19 | 1.321 | 0.736 | 82.01 | 11.0 |
| 11.1 | 1.13 | 1.13 | 0.89 | 0.09 | 1.72 | 2.29 | 1.87 | -0.12 | 1.280 | 0.765 | 86.05 | 11.5 |
| 11.2 | 1.11 | 1.27 | 0.88 | 0.11 | 1.71 | 2.08 | 1.84 | -0.02 | 1.276 | 0.735 | 83.45 | 10.9 |
| 11.3 | 1.28 | 1.30 | 1.06 | 0.07 | 1.67 | 1.87 | 1.78 | -0.04 | 1.296 | 0.684 | 78.37 | 9.7 |
| 11.4 | 1.27 | 1.61 | 1.14 | 0.05 | 1.77 | 1.74 | 1.91 | 0.02 | 1.339 | 0.674 | 77.86 | 9.7 |
| 11.5 | 1.16 | 1.68 | 0.97 | 0.05 | 1.68 | 1.84 | 1.77 | -0.01 | 1.312 | 0.671 | 78.21 | 9.7 |
| 11.6 | 1.23 | 1.74 | 1.02 | -0.01 | 1.63 | 2.12 | 1.72 | 0.00 | 1.339 | 0.680 | 79.93 | 9.9 |
| 11.7 | 1.34 | 1.65 | 1.13 | 0.02 | 1.44 | 2.05 | 1.53 | -0.02 | 1.330 | 0.628 | 74.45 | 8.7 |
| 11.8 | 1.50 | 1.67 | 1.25 | 0.07 | 1.52 | 2.04 | 1.62 | 0.02 | 1.368 | 0.629 | 75.26 | 8.9 |
| 11.9 | 1.64 | 1.61 | 1.42 | 0.04 | 1.58 | 2.08 | 1.64 | 0.04 | 1.399 | 0.633 | 76.30 | 9.1 |
| 12.0 | 1.64 | 1.64 | 1.28 | -0.03 | 1.46 | 2.01 | 1.74 | 0.03 | 1.384 | 0.627 | 76.30 | 9.0 |
| 12.5 | 2.04 | 2.30 | 1.68 | 0.04 | 1.94 | 2.04 | 1.84 | -0.03 | 1.549 | 0.626 | 79.35 | 10.1 |
| 13.0 | 2.30 | 2.26 | 2.33 | 0.12 | 3.05 | 3.62 | 2.16 | 0.00 | 1.737 | 0.848 | 111.75 | 15.3 |
| 13.5 | 1.39 | 1.12 | 1.81 | 0.18 | 2.97 | 3.45 | 3.01 | 0.18 | 1.565 | 1.005 | 137.45 | 17.6 |
| 14.0 | 1.35 | 0.53 | 1.13 | -0.09 | 3.01 | 3.34 | 2.97 | 0.15 | 1.460 | 1.064 | 150.99 | 18.9 |
| 14.5 | 1.21 | 0.06 | 1.10 | -0.27 | 3.61 | 2.65 | 2.84 | -0.02 | 1.400 | 1.083 | 159.15 | 19.9 |
| 15.0 | 0.13 | 0.71 | 0.70 | -0.05 | 3.23 | 2.74 | 3.38 | -0.23 | 1.355 | 1.150 | 174.81 | 21.1 |
| 15.5 | -0.30 | 0.33 | -0.17 | 0.06 | 2.78 | 3.12 | 3.01 | -0.18 | 1.209 | 1.229 | 193.05 | 24.5 |
| 16.0 | -0.35 | -0.45 | -0.52 | 0.05 | 2.58 | 2.84 | 2.50 | 0.03 | 1.057 | 1.248 | 202.39 | 27.0 |
| 16.5 | -0.94 | -0.57 | -0.64 | 0.08 | 2.45 | 2.39 | 2.27 | -0.07 | 0.937 | 1.263 | 211.18 | 29.9 |
| 17.0 | -0.81 | -0.67 | -0.80 | -0.01 | 1.82 | 2.17 | 2.10 | 0.00 | 0.839 | 1.210 | 208.57 | 30.9 |
| 17.5 | -0.95 | -1.00 | -0.98 | 0.02 | 1.53 | 1.64 | 1.58 | 0.01 | 0.665 | 1.190 | 211.06 | 36.5 |
| 18.0 | -0.73 | -0.83 | -0.81 | 0.00 | 1.21 | 1.23 | 1.20 | -0.03 | 0.573 | 1.057 | 192.78 | 36.1 |
| 18.5 | -0.67 | -0.67 | -0.70 | 0.02 | 0.94 | 1.05 | 1.04 | 0.03 | 0.517 | 0.974 | 182.55 | 36.4 |
| 19.0 | -0.53 | -0.53 | -0.55 | -0.02 | 0.83 | 0.98 | 0.82 | 0.00 | 0.496 | 0.885 | 170.47 | 34.5 |
| 19.5 | -0.41 | -0.56 | -0.47 | -0.06 | 0.68 | 0.71 | 0.70 | 0.04 | 0.428 | 0.814 | 160.85 | 36.6 |
| 20.0 | -0.27 | -0.34 | -0.26 | -0.02 | 0.62 | 0.59 | 0.62 | -0.01 | 0.437 | 0.695 | 140.93 | 31.5 |
| 20.5 | -0.22 | -0.23 | -0.20 | 0.01 | 0.52 | 0.61 | 0.52 | -0.01 | 0.431 | 0.635 | 131.96 | 29.7 |
| 21.0 | -0.10 | -0.18 | -0.12 | -0.02 | 0.48 | 0.56 | 0.47 | 0.01 | 0.441 | 0.573 | 122.00 | 26.7 |

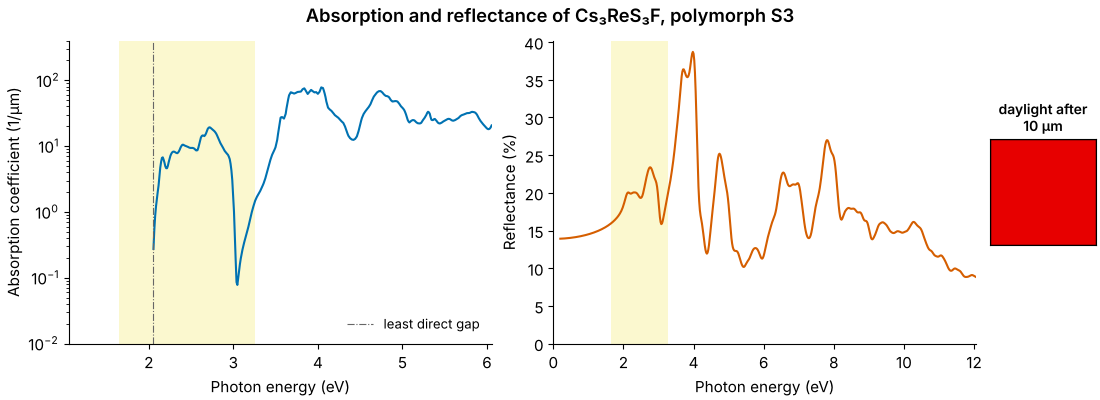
The absorption coefficient of the mean permittivity (left), and the reflectance face on as a mean over polarisations, smoothed by 0.05 eV (middle), moved up by 0.57 eV to HSE06's gap. Yellow marks the visible range. The square is the colour of daylight after 10 µm of the crystal, with no loss to reflection.

Daylight that has passed 10 µm of the crystal has the CIELAB coordinates L* 44, a* 86, b* 72, which is red. With no shift it has L* 16, a* -64, b* -1, which is dark green. Daylight and the eye are the CIE's standards, D65 and the observer of 1931.

These are the most prominent peaks of the mean ε₂ between bands below 12 eV, after smoothing by 0.1 eV. The shares are those of the transitions within 0.25 eV of each, by the shells on which they start and end.

| Energy (eV) | ε₂ | Largest shares |
| --- | --- | --- |
| 2.70 | 2.47 | Re d → Re d 46%, S p → Re d 22% and Re d → S p 11% |
| 3.76 | 8.83 | S p → Re d 51%, Re d → Re d 13% and S p → S p 12% |
| 4.70 | 4.60 | S p → Re d 41% and S p → S p 10% |
| 6.62 | 4.17 | S p → Re d 18%, Re d → Re d 15% and S p → Cs d 11% |
| 7.76 | 4.97 | S p → Cs d 22%, Re d → Re d 14% and S p → Re d 14% |

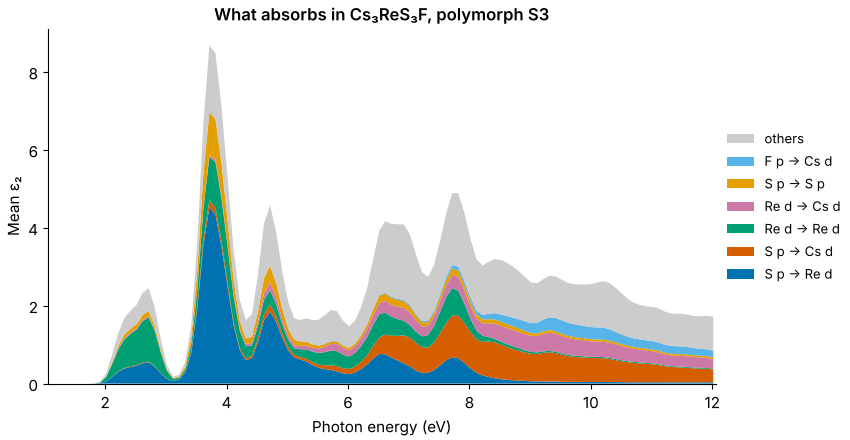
The mean ε₂, moved up by 0.57 eV to HSE06's gap, smoothed by 0.1 eV and split by the shells on which its transitions start and end. The shares are those at the coarser mesh's points, by the states' weights in the atoms' spheres.

#### Energy loss and films

A fast electron loses energy in proportion to −Im(1/ε), which peaks at a plasmon, where ε₁ passes through zero. A peak at which ε₁ stays far from zero comes from transitions between bands, and the main plasmon can lie above the range shown. Local fields, which are left out, move such peaks, and transitions above 30 eV count here only by their static part. The curve is highest near the end of its range, and isn't reliable there, since local fields can damp such a rise strongly and the calculated bands are running out.

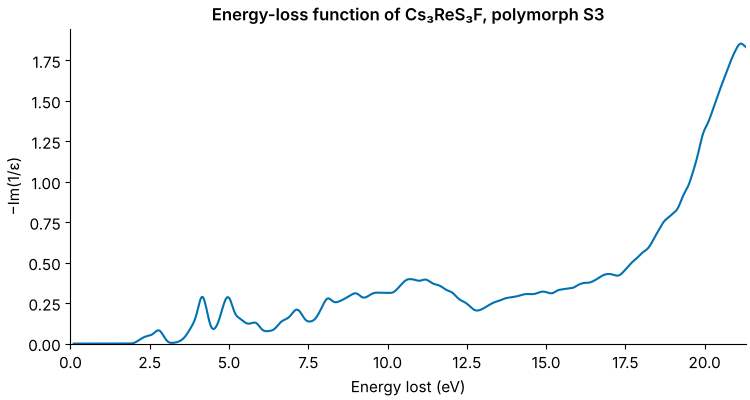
The loss function of the mean permittivity, as fast electrons would see it at small angles, moved up by 0.57 eV to HSE06's gap, smoothed by 0.1 eV.

| Peak (eV) | −Im(1/ε) | ε₁ there | ε₂ there |
| --- | --- | --- | --- |
| 4.16 | 0.29 | 1.13 | 2.18 |
| 4.96 | 0.29 | 1.15 | 2.46 |
| 10.70 | 0.40 | 0.95 | 2.03 |

A free-standing film of thickness d passes the share |(1 − r²) e^(iδ) / (1 − r² e^(2iδ))|² of the light, with r = (√ε − 1)/(√ε + 1) and δ = 2π √ε d/λ. The table gives it in %, for the mean permittivity.

| Wavelength (nm) | 50 nm | 200 nm | 1000 nm |
| --- | --- | --- | --- |
| 193 | 8.3 | 0.0 | 0.0 |
| 248 | 15.2 | 0.0 | 0.0 |
| 355 | 46.2 | 7.9 | 0.0 |
| 405 | 54.3 | 64.7 | 51.7 |
| 486 | 35.1 | 12.3 | 0.0 |
| 589 | 40.7 | 47.0 | 9.1 |
| 656 | 54.2 | 50.0 | 53.7 |
| 1064 | 76.4 | 84.9 | 74.6 |
| 1550 | 87.2 | 57.5 | 87.2 |
| 2500 | 94.7 | 62.3 | 73.5 |

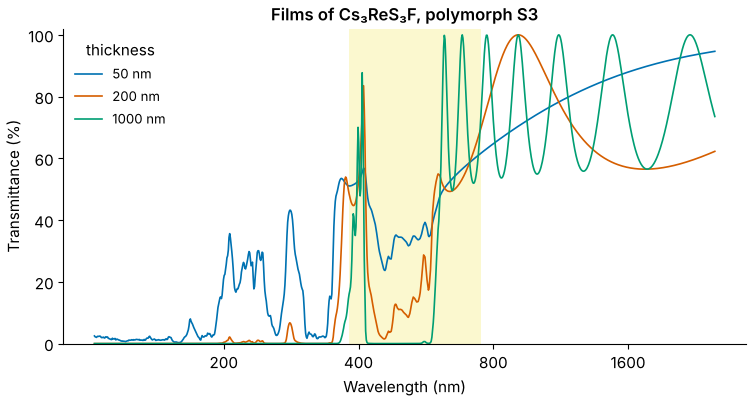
The transmittance of free-standing films of fine grains, with their interference fringes, moved up by 0.57 eV to HSE06's gap. Yellow marks the visible range.

#### Refractive index

Under the gap the principal indices are the roots of the tensor's eigenvalues, and the birefringence is the greatest less the least. The lattice's part, which lowers the index in the infrared, is left out.

| Wavelength (nm) | Least | Middle | Greatest | Mean | Birefringence |
| --- | --- | --- | --- | --- | --- |
| 656 | 2.290 | 2.344 | 2.613 | 2.415 | 0.323 |
| 1064 | 2.195 | 2.232 | 2.314 | 2.247 | 0.119 |
| 1550 | 2.172 | 2.207 | 2.263 | 2.214 | 0.092 |
| 2500 | 2.160 | 2.194 | 2.240 | 2.198 | 0.080 |
| 5000 | 2.154 | 2.188 | 2.229 | 2.191 | 0.075 |

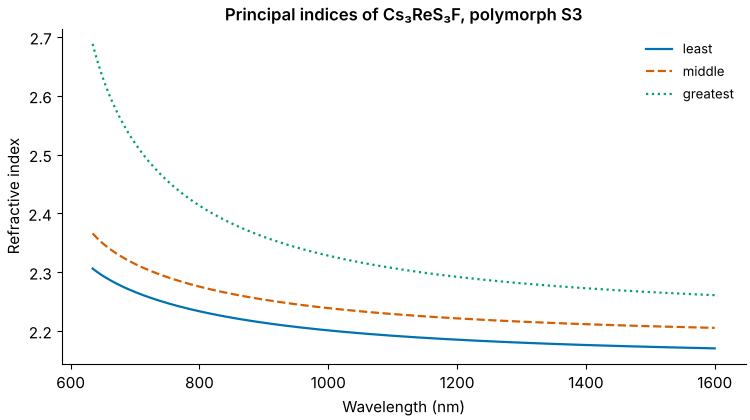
The three principal refractive indices where the crystal doesn't absorb by direct transitions, moved up by 0.57 eV to HSE06's gap. The lattice's part is left out.

Up to 1.54 eV the mean permittivity fits Sellmeier's form n² = 3.3735 + 1.4163 λ²/(λ² − 0.17616), with λ in µm, and misses by 4.6e-04 as a root mean square. From it come the group index, n − λ dn/dλ, and the dispersion of the group velocity, λ³/(2πc²) d²n/dλ². The lattice's part, which turns the dispersion negative in the infrared, is left out.

| Wavelength (nm) | Index | Group index | Dispersion (fs²/mm) |
| --- | --- | --- | --- |
| 1064 | 2.247 | 2.385 | 953 |
| 1550 | 2.214 | 2.269 | 494 |
| 2500 | 2.198 | 2.217 | 265 |

#### Excitons

The gap is indirect, so this is the exciton between the two band edges, and not the one that light makes directly. The band structure's run gave the edges' curvatures along x, y and z, as inverse masses in units of the free electron's: 0.031, 0.861, 0.052 for holes and 0.766, 0.609, 1.575 for electrons. Their means are 0.315 and 0.983, so the reduced mass is μ = 1/(0.315 + 0.983) = 0.770. With the electronic permittivity ε = 4.79, the hydrogen model binds an exciton by 13.606 eV × μ/ε² = 457 meV, at a radius of 0.529 Å × ε/μ = 3.3 Å. That radius is under 8 Å, the least at which the model is trusted here, so the number only says that the exciton is tightly bound.

#### As a solar absorber

A film of thickness d with a mirror behind it absorbs the share 1 − exp(−2αd) of each energy in the standard spectrum AM1.5G (ASTM G173, 1000 W/m²), which gives its short-circuit current J. Its dark current is taken as the emission of a perfect absorber with its gap of 1.8225 eV, without spin–orbit coupling, at 300 K: J₀ = 2πq (kT)³ (x² + 2x + 2) exp(−x)/(h³c²) = 3.38e-25 mA/cm², with q the electron's charge and x the gap over kT. So a weak edge lowers the current, and isn't allowed to raise the open-circuit voltage, V = kT ln(J/J₀ + 1)/q. The efficiency is the greatest power on the diode's curve, J × V × the fill factor, over the sunlight's. All the sunlight above the gap would give 19.0 mA/cm² and 26.7%, which is Shockley and Queisser's limit. Defects, reflection and transport are left out.

| Thickness (nm) | J (mA/cm²) | Share of the light above the gap (%) | V (V) | Fill factor | Efficiency (%) |
| --- | --- | --- | --- | --- | --- |
| 50 | 6.76 | 36 | 1.506 | 0.914 | 9.3 |
| 100 | 9.33 | 49 | 1.514 | 0.915 | 12.9 |
| 200 | 11.15 | 59 | 1.519 | 0.915 | 15.5 |
| 500 | 12.26 | 64 | 1.521 | 0.915 | 17.1 |
| 1000 | 12.71 | 67 | 1.522 | 0.915 | 17.7 |
| 2000 | 13.01 | 68 | 1.523 | 0.915 | 18.1 |
| 5000 | 13.25 | 70 | 1.523 | 0.915 | 18.5 |

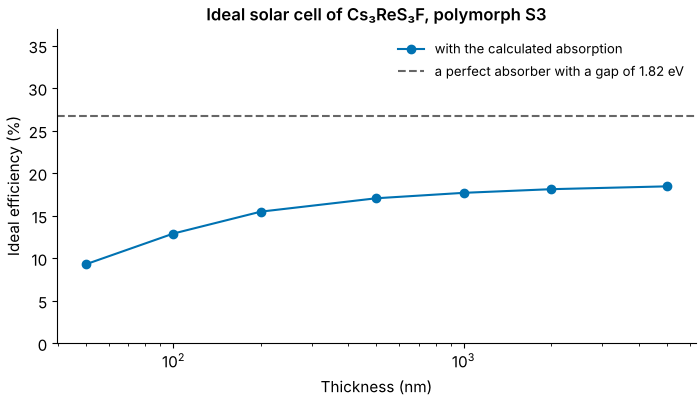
An ideal solar cell's efficiency against the film's thickness, with two passes of the light and a perfect absorber's dark current.

#### Error bars

Each value was found again from the coarser mesh's spectrum, and with the gap raised by its own error bar. Its error bar is the root of the sum of the two changes' squares. That covers the sampling of the Brillouin zone alone. The last column has each value with r²SCAN+rVV10's own gap, and so shows how much it hangs on the functional. Neither covers excitons, local fields or the lattice's motion.

|  | Finer mesh | Coarser mesh | Gap raised by its error bar | ± | With no shift |
| --- | --- | --- | --- | --- | --- |
| Mean electronic permittivity after the shift | 4.789 | 4.797 | 4.788 | 0.007 | 5.242 |
| Least principal permittivity | 4.634 | 4.647 | 4.633 | 0.013 | 5.018 |
| Greatest principal permittivity | 4.955 | 4.958 | 4.954 | 0.003 | 5.518 |
| Mean index at 1064 nm | 2.2468 | 2.2480 | 2.2465 | 0.0013 | 2.4054 |
| Birefringence at 1064 nm without local fields | 0.1189 | 0.1147 | 0.1187 | 0.0042 | 0.2411 |
| Energy at which absorption first reaches 1 per µm (eV) | 2.079 | 2.087 | 2.081 | 0.008 | 1.523 |
| Absorption 0.5 eV above the least direct gap (1/µm) | 8.68 | 8.84 | 8.69 | 0.16 | 6.67 |
| Absorption 1 eV above the least direct gap (1/µm) | 0.09 | 0.05 | 0.09 | 0.04 | 0.07 |
| Ideal solar efficiency of a 500 nm film (%) | 17.06 | 16.74 | 17.06 | 0.33 | 22.71 |
| Ideal solar efficiency of a 2 µm film (%) | 18.13 | 17.86 | 18.13 | 0.27 | 24.69 |
| Solar limit of a perfect absorber with the same gap (%) | 26.71 | 26.71 | 26.68 | 0.03 | 32.99 |
| Reflectance at 589 nm (%) | 20.30 | 19.91 | 20.27 | 0.39 | 22.24 |

The error bar of HSE06's gaps is the 0.0014 eV between its two meshes, and covers the mesh alone.

#### Limits

The least gap is 0.23 eV under the least direct one, and absorption between the two, which needs a phonon, is left out.

The shift rests on HSE06. Another hybrid can give another gap, which the error bars don't cover.

The exciton's radius is too small for the hydrogen model, so its binding is only a rough size.

Local fields differ between the axes, so they can change the birefringence by far more than its error bar here. A self-consistent response to a field includes them, and this spectrum doesn't.



Further known sources of error: the limited number of empty bands.

## Carrier masses, polarons and mobility of Cs3ReS3F (S3)

The bands are VASP's, in r²SCAN, with a Hubbard U where the polymorph has one.

The values are those of state S3, which stands for the polymorph.

### The bands

The cell, in Å, is the one relaxed in r²SCAN+rVV10, with 16 atoms. Tensors below are in its Cartesian frame, directions in square brackets are the nearest short multiples of its vectors, within 8°, and k-points are fractions of its reciprocal vectors.

```
    0.0000     7.8933     0.0000
   -1.7819     0.0000     7.8145
    7.8079    -3.9466    -0.0062
```

The density was found in r²SCAN without spin–orbit coupling, in VASP, with plane waves to 500 eV on a 4×4×4 mesh. rVV10, which serves the forces, is left out.

VASP printed these iterations, with the energy, its change and the residuals:

```
       N       E                     dE             d eps       ncg     rms          rms(c)
DAV:   1    -0.346531402236E+03   -0.34653E+03   -0.42973E+00  4460   0.115E+01    0.217E+01
DAV:   2    -0.346492197297E+03    0.39205E-01   -0.23837E-01  5536   0.281E+00    0.161E+01
DAV:   3    -0.346563949834E+03   -0.71753E-01   -0.25327E-01  4904   0.216E+00    0.430E+00
DAV:   4    -0.346479874473E+03    0.84075E-01   -0.10289E-01  5080   0.156E+00    0.321E+00
DAV:   5    -0.346484598291E+03   -0.47238E-02   -0.30322E-02  5384   0.672E-01    0.101E+00
DAV:   6    -0.346484099776E+03    0.49852E-03   -0.87850E-03  5672   0.497E-01    0.162E-01
DAV:   7    -0.346483931964E+03    0.16781E-03   -0.92623E-04  5432   0.166E-01    0.941E-02
DAV:   8    -0.346483962433E+03   -0.30469E-04   -0.21427E-04  4704   0.645E-02    0.101E-01
DAV:   9    -0.346483966537E+03   -0.41046E-05   -0.20855E-05  2800   0.357E-02    0.639E-02
DAV:  10    -0.346483960296E+03    0.62411E-05   -0.26529E-05  2752   0.210E-02    0.142E-01
DAV:  11    -0.346483962138E+03   -0.18420E-05   -0.32890E-06  2512   0.163E-02
   1 F= -.34648396E+03 E0= -.34648396E+03  d E =-.166575E-25
```

Transport needs the bands' slopes within a few kT of each edge, which a uniform mesh smooths over where a valley is narrow. So the levels were found on a 6×6×6 mesh, and its spacing was then halved, up to three times, wherever a band bends sharply near an edge. That gave 173 distinct k-points, 68 of them on the uniform mesh. 4 valence and 4 conduction bands come within 1.2 eV of the edges, and BoltzTraP2 fitted each by a Fourier series that reaches 87 Å in real space.

These are the levels in eV that VASP returned at the 160 k-points that come nearest to either edge, with the nearest first. V1 is the highest valence level and C1 the lowest conduction level.

| k | V3 | V2 | V1 | C1 | C2 | C3 |
| --- | --- | --- | --- | --- | --- | --- |
| (0, 0.5, 0) | 2.1047 | 2.7943 | 2.9506 | 4.4786 | 5.0430 | 5.1287 |
| (0.417, 0, 0.25) | 1.9360 | 2.9525 | 3.2097 | 4.7761 | 4.9468 | 5.0055 |
| (0.417, 0.083, 0.167) | 1.9299 | 2.9517 | 3.2071 | 4.7849 | 4.9426 | 5.0026 |
| (0.417, 0.083, 0.333) | 1.9303 | 2.9519 | 3.2066 | 4.7883 | 4.9278 | 5.0007 |
| (0.5, 0, 0) | 1.9238 | 2.9661 | 3.2052 | 4.8445 | 4.9209 | 5.0276 |
| (0.417, 0, 0.167) | 1.9345 | 2.9531 | 3.2052 | 4.7973 | 4.9371 | 5.0178 |
| (0.5, 0.083, 0.417) | 1.9182 | 2.9656 | 3.2047 | 4.8393 | 4.9155 | 5.0121 |
| (0.5, 0, 0.083) | 1.9238 | 2.9665 | 3.2046 | 4.8381 | 4.9255 | 5.0220 |
| (0.5, 0.083, 0) | 1.9185 | 2.9655 | 3.2045 | 4.8370 | 4.9259 | 5.0121 |
| (0.5, 0.083, 0.333) | 1.9180 | 2.9664 | 3.2038 | 4.8331 | 4.9150 | 5.0048 |
| (0.5, 0, 0.167) | 1.9236 | 2.9674 | 3.2033 | 4.8265 | 4.9362 | 5.0090 |
| (0.5, 0.083, 0.083) | 1.9186 | 2.9662 | 3.2033 | 4.8299 | 4.9341 | 5.0038 |
| (0.5, 0.167, 0.417) | 1.9033 | 2.9637 | 3.2032 | 4.8183 | 4.9178 | 4.9910 |
| (0.5, 0.167, 0.333) | 1.9031 | 2.9643 | 3.2030 | 4.8233 | 4.8996 | 4.9871 |
| (0.5, 0, 0.25) | 1.9235 | 2.9678 | 3.2027 | 4.8211 | 4.9430 | 5.0008 |
| (0.5, 0.083, 0.25) | 1.9180 | 2.9670 | 3.2026 | 4.8249 | 4.9266 | 4.9946 |
| (0.5, 0.167, 0) | 1.9038 | 2.9639 | 3.2024 | 4.8178 | 4.9213 | 4.9974 |
| (0.5, 0.083, 0.167) | 1.9184 | 2.9669 | 3.2023 | 4.8239 | 4.9362 | 4.9931 |
| (0.5, 0.167, 0.25) | 1.9032 | 2.9650 | 3.2019 | 4.8272 | 4.8896 | 4.9848 |
| (0.417, 0.167, 0.083) | 1.9135 | 2.9501 | 3.2017 | 4.7814 | 4.9283 | 5.0071 |
| (0.5, 0.167, 0.083) | 1.9039 | 2.9646 | 3.2013 | 4.8206 | 4.9108 | 4.9947 |
| (0.5, 0.167, 0.167) | 1.9036 | 2.9652 | 3.2011 | 4.8246 | 4.8973 | 4.9868 |
| (0.417, 0.083, 0.083) | 1.9275 | 2.9528 | 3.2010 | 4.8062 | 4.9386 | 5.0177 |
| (0.5, 0.25, 0.333) | 1.8827 | 2.9618 | 3.2004 | 4.7840 | 4.9011 | 4.9748 |
| (0.417, 0.167, 0.333) | 1.9151 | 2.9501 | 3.2001 | 4.8063 | 4.8974 | 4.9814 |
| (0.5, 0.25, 0.417) | 1.8829 | 2.9615 | 3.2001 | 4.7827 | 4.9041 | 4.9937 |
| (0.417, 0.083, 0.417) | 1.9285 | 2.9531 | 3.1999 | 4.8176 | 4.9187 | 5.0079 |
| (0.5, 0.25, 0.25) | 1.8828 | 2.9625 | 3.1999 | 4.7953 | 4.8764 | 4.9771 |
| (0.5, 0.25, 0) | 1.8833 | 2.9618 | 3.1993 | 4.7913 | 4.8856 | 5.0141 |
| (0.5, 0.25, 0.167) | 1.8832 | 2.9627 | 3.1991 | 4.8088 | 4.8563 | 4.9895 |
| (0.083, 0.5, 0) | 2.0807 | 2.8090 | 2.9698 | 4.4921 | 5.0287 | 5.1279 |
| (0.5, 0.333, 0.333) | 1.8620 | 2.9597 | 3.1966 | 4.7428 | 4.8906 | 4.9777 |
| (0.417, 0, 0.083) | 1.9319 | 2.9546 | 3.1966 | 4.8300 | 4.9300 | 5.0285 |
| (0.417, 0.25, 0.25) | 1.8952 | 2.9467 | 3.1966 | 4.7885 | 4.8722 | 4.9710 |
| (0.5, 0.333, 0.25) | 1.8622 | 2.9601 | 3.1966 | 4.7485 | 4.8782 | 4.9724 |
| (0, 0.5, 0.083) | 2.1054 | 2.7924 | 2.9478 | 4.4934 | 5.0492 | 5.1089 |
| (0.5, 0.333, 0.167) | 1.8622 | 2.9604 | 3.1963 | 4.7622 | 4.8499 | 4.9911 |
| (0.5, 0.333, 0.417) | 1.8618 | 2.9595 | 3.1963 | 4.7482 | 4.8740 | 5.0104 |
| (0.5, 0.333, 0) | 1.8619 | 2.9597 | 3.1961 | 4.7617 | 4.8488 | 5.0323 |
| (0.5, 0.333, 0.083) | 1.8620 | 2.9602 | 3.1961 | 4.7714 | 4.8349 | 5.0158 |
| (0.417, 0.167, 0) | 1.9104 | 2.9523 | 3.1949 | 4.7904 | 4.9338 | 5.0160 |
| (0.417, 0.25, 0) | 1.8903 | 2.9496 | 3.1945 | 4.7467 | 4.9132 | 5.0281 |
| (0.5, 0.417, 0.083) | 1.8453 | 2.9586 | 3.1936 | 4.7367 | 4.8281 | 5.0173 |
| (0.5, 0.417, 0.167) | 1.8461 | 2.9587 | 3.1935 | 4.7248 | 4.8522 | 4.9894 |
| (0.5, 0.417, 0.25) | 1.8466 | 2.9586 | 3.1933 | 4.7156 | 4.8768 | 4.9702 |
| (0.5, 0.417, 0.333) | 1.8461 | 2.9584 | 3.1932 | 4.7157 | 4.8730 | 4.9835 |
| (0.5, 0.5, 0) | 1.8382 | 2.9579 | 3.1926 | 4.7273 | 4.8196 | 5.0320 |
| (0.417, 0.167, 0.417) | 1.9132 | 2.9519 | 3.1922 | 4.8318 | 4.9047 | 4.9794 |
| (0.5, 0.5, 0.167) | 1.8400 | 2.9580 | 3.1921 | 4.7088 | 4.8594 | 4.9867 |
| (0.417, 0.083, 0) | 1.9243 | 2.9551 | 3.1916 | 4.8301 | 4.9342 | 5.0265 |
| (0.417, 0.25, 0.333) | 1.8943 | 2.9479 | 3.1912 | 4.8047 | 4.8839 | 4.9570 |
| (0.333, 0, 0.333) | 1.9631 | 2.9180 | 3.1907 | 4.7236 | 4.9737 | 5.0135 |
| (0.417, 0.333, 0.167) | 1.8728 | 2.9449 | 3.1906 | 4.7531 | 4.8553 | 4.9885 |
| (0.417, 0.083, 0.5) | 1.9258 | 2.9552 | 3.1898 | 4.8497 | 4.9222 | 5.0101 |
| (0.417, 0.25, −0.083) | 1.8873 | 2.9527 | 3.1880 | 4.7486 | 4.9216 | 5.0131 |
| (0.417, 0.333, 0.25) | 1.8734 | 2.9450 | 3.1871 | 4.7696 | 4.8647 | 4.9580 |
| (0.417, 0.333, −0.083) | 1.8660 | 2.9507 | 3.1869 | 4.7004 | 4.9018 | 5.0232 |
| (0, 0.417, 0.083) | 2.1055 | 2.7898 | 2.9560 | 4.5039 | 5.0463 | 5.1031 |
| (0.417, 0.167, −0.083) | 1.9073 | 2.9555 | 3.1857 | 4.8049 | 4.9297 | 5.0112 |
| (0.417, 0, 0) | 1.9288 | 2.9572 | 3.1855 | 4.8569 | 4.9315 | 5.0318 |
| (0, 0.417, 0) | 2.1071 | 2.7960 | 2.9458 | 4.5051 | 5.0464 | 5.1301 |
| (0.417, 0.25, 0.417) | 1.8926 | 2.9501 | 3.1838 | 4.8158 | 4.9040 | 4.9577 |
| (0.417, 0.167, 0.5) | 1.9107 | 2.9547 | 3.1823 | 4.8501 | 4.9210 | 4.9834 |
| (0.417, 0.333, 0.333) | 1.8730 | 2.9462 | 3.1822 | 4.7771 | 4.8911 | 4.9381 |
| (0.417, 0.333, −0.167) | 1.8644 | 2.9536 | 3.1817 | 4.7044 | 4.9052 | 5.0074 |
| (0.417, 0.417, 0.167) | 1.8556 | 2.9445 | 3.1817 | 4.7388 | 4.8467 | 4.9849 |
| (0.417, 0.417, −0.167) | 1.8477 | 2.9522 | 3.1814 | 4.6669 | 4.8932 | 5.0112 |
| (0.417, 0.083, −0.083) | 1.9213 | 2.9582 | 3.1806 | 4.8497 | 4.9307 | 5.0222 |
| (0.417, 0.25, −0.167) | 1.8853 | 2.9561 | 3.1801 | 4.7626 | 4.9150 | 5.0024 |
| (0.083, 0.417, 0) | 2.0821 | 2.8085 | 2.9714 | 4.5102 | 5.0298 | 5.1252 |
| (0.333, 0.167, 0.167) | 1.9417 | 2.9159 | 3.1790 | 4.7404 | 4.9488 | 5.0060 |
| (0.417, 0.083, −0.417) | 1.9229 | 2.9582 | 3.1787 | 4.8667 | 4.9358 | 5.0103 |
| (0.417, 0.333, 0.417) | 1.8717 | 2.9484 | 3.1769 | 4.7846 | 4.8825 | 4.9672 |
| (0.333, 0.167, 0.333) | 1.9436 | 2.9150 | 3.1765 | 4.7519 | 4.9327 | 4.9869 |
| (0.417, 0.333, −0.25) | 1.8642 | 2.9556 | 3.1763 | 4.7225 | 4.8906 | 5.0102 |
| (0.417, 0.167, −0.167) | 1.9052 | 2.9588 | 3.1761 | 4.8254 | 4.9196 | 5.0032 |
| (0.417, 0.25, 0.5) | 1.8904 | 2.9532 | 3.1761 | 4.8296 | 4.8900 | 4.9945 |
| (0.417, 0.417, 0.333) | 1.8567 | 2.9451 | 3.1758 | 4.7523 | 4.8869 | 4.9355 |
| (0.417, 0.417, −0.333) | 1.8493 | 2.9530 | 3.1757 | 4.6985 | 4.8652 | 5.0286 |
| (0.417, 0, −0.333) | 1.9261 | 2.9601 | 3.1746 | 4.8675 | 4.9417 | 5.0242 |
| (0.167, 0.5, −0.083) | 2.0188 | 2.8468 | 3.0211 | 4.5158 | 4.9933 | 5.1274 |
| (0.417, 0.167, −0.417) | 1.9082 | 2.9579 | 3.1733 | 4.8632 | 4.9153 | 5.0001 |
| (0.417, 0.25, −0.25) | 1.8849 | 2.9583 | 3.1730 | 4.7878 | 4.8970 | 5.0043 |
| (0.417, 0.333, −0.333) | 1.8654 | 2.9558 | 3.1721 | 4.7511 | 4.8681 | 5.0252 |
| (0.333, 0, 0.167) | 1.9577 | 2.9220 | 3.1720 | 4.7853 | 4.9580 | 5.0296 |
| (0.417, 0.083, −0.167) | 1.9194 | 2.9610 | 3.1713 | 4.8620 | 4.9348 | 5.0100 |
| (0.417, 0.083, −0.333) | 1.9205 | 2.9609 | 3.1701 | 4.8704 | 4.9449 | 5.0054 |
| (0.083, 0.5, 0.083) | 2.0818 | 2.8051 | 2.9651 | 4.5200 | 5.0338 | 5.0969 |
| (0.417, 0, −0.25) | 1.9245 | 2.9622 | 3.1679 | 4.8685 | 4.9542 | 5.0113 |
| (0.083, 0.417, 0.083) | 2.0812 | 2.8008 | 2.9787 | 4.5222 | 5.0305 | 5.0878 |
| (0.083, 0.417, −0.083) | 2.0842 | 2.8127 | 2.9592 | 4.5253 | 5.0356 | 5.1320 |
| (0, 0.417, 0.167) | 2.1052 | 2.7807 | 2.9602 | 4.5290 | 5.0465 | 5.0571 |
| (0.167, 0.5, 0) | 2.0201 | 2.8449 | 3.0192 | 4.5293 | 4.9945 | 5.1169 |
| (0.333, 0.333, 0.167) | 1.9022 | 2.9119 | 3.1593 | 4.7065 | 4.8986 | 4.9968 |
| (0, 0.417, −0.083) | 2.1086 | 2.7985 | 2.9314 | 4.5339 | 5.0582 | 5.1159 |
| (0, 0.5, 0.167) | 2.1058 | 2.7868 | 2.9408 | 4.5340 | 5.0563 | 5.0633 |
| (0.333, 0.333, 0) | 1.8977 | 2.9208 | 3.1545 | 4.6626 | 4.9256 | 5.0600 |
| (0.333, 0.167, 0) | 1.9331 | 2.9255 | 3.1517 | 4.7801 | 4.9575 | 5.0497 |
| (0.167, 0.417, 0) | 2.0206 | 2.8425 | 3.0262 | 4.5382 | 4.9955 | 5.1115 |
| (0.167, 0.417, −0.083) | 2.0223 | 2.8481 | 3.0171 | 4.5401 | 4.9981 | 5.1276 |
| (0.333, 0.333, 0.333) | 1.9010 | 2.9121 | 3.1465 | 4.7734 | 4.8940 | 4.9394 |
| (0.333, 0.167, 0.5) | 1.9369 | 2.9233 | 3.1464 | 4.8473 | 4.9362 | 4.9750 |
| (0.333, 0.5, −0.167) | 1.8764 | 2.9282 | 3.1415 | 4.6042 | 4.9166 | 5.0528 |
| (0.333, 0.5, 0) | 1.8811 | 2.9240 | 3.1386 | 4.6411 | 4.8997 | 5.0602 |
| (0.333, 0.333, −0.167) | 1.8945 | 2.9312 | 3.1348 | 4.6747 | 4.9327 | 5.0473 |
| (0.333, 0.5, 0.167) | 1.8810 | 2.9162 | 3.1330 | 4.7184 | 4.8776 | 4.9969 |
| (0.083, 0.417, 0.167) | 2.0812 | 2.7911 | 2.9800 | 4.5570 | 5.0061 | 5.0616 |
| (0.333, 0, 0) | 1.9474 | 2.9320 | 3.1308 | 4.8878 | 4.9608 | 5.0461 |
| (0.333, 0.5, 0.333) | 1.8774 | 2.9124 | 3.1306 | 4.7581 | 4.8938 | 4.9252 |
| (0.25, 0.5, −0.167) | 1.9439 | 2.8900 | 3.0838 | 4.5593 | 4.9533 | 5.0954 |
| (0.167, 0.417, 0.083) | 2.0208 | 2.8344 | 3.0305 | 4.5605 | 4.9916 | 5.0751 |
| (0.333, 0.333, 0.5) | 1.8988 | 2.9215 | 3.1270 | 4.8073 | 4.8865 | 4.9836 |
| (0, 0.333, 0.083) | 2.1076 | 2.7908 | 2.9546 | 4.5630 | 5.0490 | 5.1012 |
| (0.083, 0.417, −0.167) | 2.0850 | 2.8128 | 2.9453 | 4.5653 | 5.0437 | 5.1047 |
| (0.167, 0.5, 0.083) | 2.0212 | 2.8396 | 3.0142 | 4.5662 | 4.9918 | 5.0855 |
| (0.167, 0.417, −0.167) | 2.0246 | 2.8498 | 3.0055 | 4.5671 | 5.0027 | 5.1221 |
| (0, 0.333, 0.167) | 2.1069 | 2.7791 | 2.9719 | 4.5677 | 5.0397 | 5.0554 |
| (0.083, 0.5, 0.167) | 2.0813 | 2.7982 | 2.9578 | 4.5689 | 5.0123 | 5.0698 |
| (0.333, 0.333, −0.333) | 1.8964 | 2.9320 | 3.1199 | 4.7445 | 4.9074 | 5.0609 |
| (0.083, 0.333, 0.083) | 2.0840 | 2.8003 | 2.9837 | 4.5703 | 5.0339 | 5.0808 |
| (0.333, 0.167, −0.167) | 1.9275 | 2.9365 | 3.1177 | 4.8366 | 4.9568 | 5.0314 |
| (0, 0.417, 0.25) | 2.1048 | 2.7704 | 2.9583 | 4.5731 | 4.9785 | 5.0707 |
| (0.333, 0.167, −0.333) | 1.9290 | 2.9353 | 3.1147 | 4.8989 | 4.9303 | 5.0259 |
| (0, 0.333, 0) | 2.1091 | 2.8004 | 2.9322 | 4.5806 | 5.0556 | 5.1341 |
| (0.333, 0, −0.167) | 1.9430 | 2.9385 | 3.1078 | 4.9122 | 4.9843 | 5.0283 |
| (0.25, 0.5, 0) | 1.9463 | 2.8869 | 3.0812 | 4.5822 | 4.9501 | 5.0900 |
| (0.25, 0.417, 0) | 1.9469 | 2.8838 | 3.0910 | 4.5828 | 4.9540 | 5.0858 |
| (0.083, 0.333, 0.167) | 2.0840 | 2.7885 | 2.9968 | 4.5840 | 5.0033 | 5.0564 |
| (0, 0.417, −0.167) | 2.1079 | 2.7965 | 2.9175 | 4.5842 | 5.0634 | 5.0737 |
| (0.25, 0.417, −0.167) | 1.9489 | 2.8925 | 3.0767 | 4.5875 | 4.9590 | 5.0952 |
| (0, 0.333, 0.25) | 2.1071 | 2.7670 | 2.9810 | 4.5900 | 4.9724 | 5.0692 |
| (0, 0.5, 0.25) | 2.1042 | 2.7788 | 2.9326 | 4.5906 | 4.9866 | 5.0758 |
| (0, 0, 0.5) | 2.1199 | 2.7624 | 3.0479 | 4.5917 | 5.0239 | 5.1056 |
| (0.167, 0.333, 0) | 2.0261 | 2.8430 | 3.0251 | 4.5920 | 5.0045 | 5.1079 |
| (0.167, 0, 0.333) | 2.0558 | 2.8214 | 3.0944 | 4.6554 | 5.0200 | 5.0569 |
| (0.167, 0.167, 0.333) | 2.0473 | 2.8145 | 3.0870 | 4.6561 | 4.9643 | 5.0515 |
| (0, 0.083, 0.5) | 2.1181 | 2.7603 | 3.0400 | 4.6040 | 5.0063 | 5.1022 |
| (0.083, 0, 0.417) | 2.1017 | 2.7790 | 3.0610 | 4.6086 | 5.0233 | 5.0914 |
| (0, 0.083, 0.417) | 2.1178 | 2.7620 | 3.0405 | 4.6105 | 5.0040 | 5.0993 |
| (0.083, 0.083, 0.417) | 2.1006 | 2.7766 | 3.0585 | 4.6111 | 5.0048 | 5.0911 |
| (0.167, 0.333, 0.167) | 2.0265 | 2.8225 | 3.0485 | 4.6158 | 4.9717 | 5.0398 |
| (0.167, 0.5, 0.167) | 2.0194 | 2.8324 | 3.0083 | 4.6177 | 4.9673 | 5.0546 |
| (0, 0, 0.417) | 2.1174 | 2.7648 | 3.0379 | 4.6179 | 5.0244 | 5.0966 |
| (0, 0.333, 0.333) | 2.1065 | 2.7570 | 2.9807 | 4.6240 | 4.9161 | 5.0801 |
| (0.167, 0.167, 0.167) | 2.0407 | 2.8275 | 3.0622 | 4.7095 | 5.0011 | 5.0372 |
| (0, 0.25, 0.25) | 2.1093 | 2.7686 | 2.9956 | 4.6326 | 4.9767 | 5.0690 |
| (0.167, 0.167, 0.5) | 2.0417 | 2.8198 | 3.0569 | 4.7249 | 4.9614 | 5.0419 |
| (0, 0.167, 0.5) | 2.1135 | 2.7558 | 3.0181 | 4.6373 | 4.9598 | 5.0949 |
| (0, 0.25, 0.167) | 2.1075 | 2.7814 | 2.9735 | 4.6415 | 5.0402 | 5.0565 |
| (0.083, 0.25, 0.167) | 2.0870 | 2.7902 | 3.0045 | 4.6420 | 5.0075 | 5.0544 |
| (0, 0.167, 0.333) | 2.1132 | 2.7630 | 3.0210 | 4.6441 | 4.9678 | 5.0850 |
| (0.167, 0.333, −0.167) | 2.0282 | 2.8559 | 2.9881 | 4.6465 | 5.0176 | 5.1252 |
| (0.167, 0.333, 0.333) | 2.0237 | 2.8112 | 3.0406 | 4.6886 | 4.8911 | 5.0353 |
| (0, 0.5, 0.333) | 2.1008 | 2.7701 | 2.9260 | 4.6514 | 4.9158 | 5.0818 |
| (0.167, 0, 0.167) | 2.0412 | 2.8362 | 3.0361 | 4.8154 | 5.0292 | 5.0410 |
| (0, 0.333, −0.167) | 2.1072 | 2.8063 | 2.8962 | 4.6733 | 5.0626 | 5.0860 |
| (0, 0, 0.333) | 2.1106 | 2.7716 | 3.0100 | 4.6916 | 5.0267 | 5.0813 |
| (0.167, 0.333, 0.5) | 2.0182 | 2.8208 | 3.0099 | 4.7960 | 4.8472 | 5.0355 |
| (0.167, 0.167, 0) | 2.0323 | 2.8491 | 3.0013 | 4.7875 | 5.0286 | 5.1119 |
| (0.167, 0.5, 0.333) | 2.0091 | 2.8195 | 3.0006 | 4.7228 | 4.8675 | 5.0345 |

BoltzTraP2 returned 3.2110 eV for the valence band's top and 4.4788 eV for the conduction band's bottom. Their difference is a gap of 1.268 eV, against 1.256 eV in the run that relaxed the cell, which had rVV10 and other settings. A semilocal gap is too narrow, and a hybrid functional widens it by mixing in exact exchange. In separate runs in our DFT code, the dielectric-dependent hybrid of r²SCAN made this state's gap 1.463 eV wider than r²SCAN did, so for transport the two sides were moved that much further apart. That matters only for carriers that heat excites across it, and leaves the masses as they are.

A series can swing between its points, so 40 further k-points beside the edges were calculated and kept out of the fit:

| k | V1 calculated | V1 fitted | C1 calculated | C1 fitted |
| --- | --- | --- | --- | --- |
| (−0.005, 0.341, 0.017) | 2.9376 | 2.9376 | 4.5681 | 4.5680 |
| (0.026, 0.315, −0.018) | 2.9290 | 2.9289 | 4.6058 | 4.6057 |
| (0.016, 0.381, −0.048) | 2.9328 | 2.9328 | 4.5460 | 4.5459 |
| (0.068, 0.295, −0.127) | 2.9132 | 2.9137 | 4.6798 | 4.6804 |
| (−0.005, 0.341, 0.183) | 2.9734 | 2.9733 | 4.5659 | 4.5660 |
| (0.026, 0.315, 0.149) | 2.9743 | 2.9743 | 4.5820 | 4.5820 |
| (0.016, 0.381, 0.119) | 2.9634 | 2.9634 | 4.5302 | 4.5302 |
| (0.068, 0.295, 0.04) | 2.9614 | 2.9613 | 4.6099 | 4.6100 |
| (−0.005, −0.493, 0.017) | 2.9504 | 2.9504 | 4.4795 | 4.4795 |
| (0.026, 0.481, −0.018) | 2.9522 | 2.9522 | 4.4812 | 4.4812 |
| (0.016, −0.453, −0.048) | 2.9527 | 2.9527 | 4.4867 | 4.4867 |
| (0.068, 0.462, −0.127) | 2.9539 | 2.9540 | 4.5160 | 4.5161 |
| (−0.005, −0.493, 0.183) | 2.9375 | 2.9375 | 4.5456 | 4.5457 |
| (0.026, 0.481, 0.149) | 2.9482 | 2.9481 | 4.5272 | 4.5271 |
| (0.016, −0.453, 0.119) | 2.9341 | 2.9341 | 4.5326 | 4.5328 |
| (0.068, 0.462, 0.04) | 2.9661 | 2.9661 | 4.4958 | 4.4958 |
| (0.162, −0.493, 0.017) | 3.0139 | 3.0139 | 4.5339 | 4.5339 |
| (0.193, 0.481, −0.018) | 3.0409 | 3.0409 | 4.5372 | 4.5372 |
| (0.183, −0.453, −0.048) | 3.0282 | 3.0282 | 4.5384 | 4.5385 |
| (0.235, 0.462, −0.127) | 3.0714 | 3.0714 | 4.5537 | 4.5538 |
| (0.495, 0.007, 0.017) | 3.2053 | 3.2053 | 4.8437 | 4.8437 |
| (−0.474, −0.019, −0.018) | 3.2045 | 3.2044 | 4.8420 | 4.8421 |
| (−0.484, 0.047, −0.048) | 3.2049 | 3.2049 | 4.8432 | 4.8432 |
| (−0.432, −0.038, −0.127) | 3.2062 | 3.2062 | 4.8067 | 4.8067 |
| (0.495, 0.007, 0.183) | 3.2042 | 3.2042 | 4.8219 | 4.8219 |
| (−0.474, −0.019, 0.149) | 3.1965 | 3.1965 | 4.8407 | 4.8409 |
| (−0.484, 0.047, 0.119) | 3.1993 | 3.1992 | 4.8361 | 4.8360 |
| (−0.432, −0.038, 0.04) | 3.1899 | 3.1899 | 4.8520 | 4.8521 |
| (0.495, 0.174, 0.017) | 3.2026 | 3.2026 | 4.8140 | 4.8139 |
| (−0.474, 0.148, −0.018) | 3.1986 | 3.1986 | 4.8335 | 4.8340 |
| (−0.484, 0.214, −0.048) | 3.1990 | 3.1990 | 4.8078 | 4.8084 |
| (−0.432, 0.129, −0.127) | 3.1964 | 3.1964 | 4.8387 | 4.8385 |
| (0.495, 0.174, 0.183) | 3.2020 | 3.2021 | 4.8229 | 4.8232 |
| (−0.474, 0.148, 0.149) | 3.1938 | 3.1938 | 4.8382 | 4.8364 |
| (−0.484, 0.214, 0.119) | 3.1960 | 3.1961 | 4.8264 | 4.8235 |
| (−0.432, 0.129, 0.04) | 3.1797 | 3.1798 | 4.8603 | 4.8609 |
| (0.495, 0.174, 0.35) | 3.2032 | 3.2032 | 4.8203 | 4.8206 |
| (−0.474, 0.148, 0.316) | 3.1987 | 3.1987 | 4.8291 | 4.8292 |
| (−0.484, 0.214, 0.285) | 3.1993 | 3.1993 | 4.8046 | 4.8051 |
| (−0.432, 0.129, 0.206) | 3.1776 | 3.1776 | 4.8532 | 4.8506 |

Over all the bands, weighted by how near each level is to its edge, the root mean square miss is 0.2 meV. The series overshoots the calculated edges by 1 meV at most.

### Valleys and band edges

A valley is a minimum of a band's distance from the gap. Minima with a barrier of under 15 meV between them count as one valley, which is placed at a point of symmetry if it holds one, and its depth is that of its lowest point. These lie within 0.3 eV of their edge. Copies are those that symmetry makes, less any that are joined in that way, and more copies or bands hold more carriers at the same energy.

| Carriers | k | Depth (eV) | Copies | Bands |
| --- | --- | --- | --- | --- |
| holes | (0.5, 0, 0) | 0.000 | 1 | 1 |
| holes | (0.5, 0, 0) | 0.243 | 1 | 1 |
| electrons | (0, 0.5, 0) | 0.000 | 1 | 1 |
| electrons | (0, 0, 0.5) | 0.113 | 1 | 1 |

The highest valence band is 0.33 eV wide among the calculated points, and the lowest conduction band 0.48 eV.

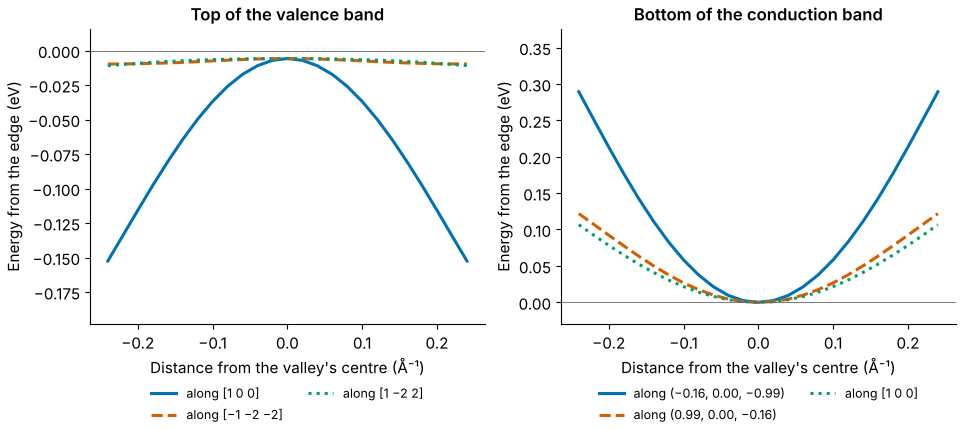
The interpolated bands of Cs3ReS3F (S3) near each edge, in r²SCAN, along the three principal axes of that side's conductivity. Thick lines are the band at the edge, and thin ones any of the next three that come into view. The two panels have their own scales.

The band at the holes' edge, in eV from that edge, through k = (0.5, 0, 0):

| Distance (Å⁻¹) | Along [1 0 0] | Along [−1 −2 −2] | Along [1 −2 2] |
| --- | --- | --- | --- |
| −0.24 | −0.1525 | −0.0098 | −0.0109 |
| −0.22 | −0.1342 | −0.0097 | −0.0101 |
| −0.20 | −0.1158 | −0.0096 | −0.0093 |
| −0.18 | −0.0978 | −0.0093 | −0.0085 |
| −0.16 | −0.0806 | −0.0090 | −0.0079 |
| −0.14 | −0.0645 | −0.0086 | −0.0074 |
| −0.12 | −0.0498 | −0.0081 | −0.0069 |
| −0.10 | −0.0369 | −0.0075 | −0.0066 |
| −0.08 | −0.0260 | −0.0070 | −0.0063 |
| −0.06 | −0.0173 | −0.0065 | −0.0061 |
| −0.04 | −0.0110 | −0.0061 | −0.0059 |
| −0.02 | −0.0071 | −0.0059 | −0.0058 |
| 0.00 | −0.0058 | −0.0058 | −0.0058 |
| 0.02 | −0.0071 | −0.0059 | −0.0058 |
| 0.04 | −0.0110 | −0.0061 | −0.0059 |
| 0.06 | −0.0173 | −0.0065 | −0.0061 |
| 0.08 | −0.0260 | −0.0070 | −0.0063 |
| 0.10 | −0.0369 | −0.0075 | −0.0066 |
| 0.12 | −0.0498 | −0.0081 | −0.0069 |
| 0.14 | −0.0645 | −0.0086 | −0.0074 |
| 0.16 | −0.0806 | −0.0090 | −0.0079 |
| 0.18 | −0.0978 | −0.0093 | −0.0085 |
| 0.20 | −0.1158 | −0.0096 | −0.0093 |
| 0.22 | −0.1342 | −0.0097 | −0.0101 |
| 0.24 | −0.1525 | −0.0098 | −0.0109 |

Its rise is its mean move away from the gap at ±0.04 Å⁻¹, and a parabola has m/mₑ = 3.81 eV Å² × k² over that rise. These masses are the fitted series' at this one point, and the next section's average over all the warm carriers.

| Along | Rise (meV) | Mass (mₑ) |
| --- | --- | --- |
| [1 0 0] | 5.20 | 1.2 |
| [−1 −2 −2] | 0.30 | 20 |
| [1 −2 2] | 0.10 | flat |

The band at the electrons' edge, in eV from that edge, through k = (0, 0.5, 0):

| Distance (Å⁻¹) | Along (−0.16, 0.00, −0.99) | Along (0.99, 0.00, −0.16) | Along [1 0 0] |
| --- | --- | --- | --- |
| −0.24 | 0.2893 | 0.1218 | 0.1066 |
| −0.22 | 0.2511 | 0.1070 | 0.0921 |
| −0.20 | 0.2133 | 0.0922 | 0.0782 |
| −0.18 | 0.1769 | 0.0776 | 0.0649 |
| −0.16 | 0.1426 | 0.0634 | 0.0524 |
| −0.14 | 0.1111 | 0.0500 | 0.0409 |
| −0.12 | 0.0829 | 0.0376 | 0.0305 |
| −0.10 | 0.0582 | 0.0266 | 0.0215 |
| −0.08 | 0.0376 | 0.0173 | 0.0139 |
| −0.06 | 0.0212 | 0.0098 | 0.0079 |
| −0.04 | 0.0093 | 0.0042 | 0.0034 |
| −0.02 | 0.0022 | 0.0009 | 0.0007 |
| 0.00 | −0.0002 | −0.0002 | −0.0002 |
| 0.02 | 0.0022 | 0.0009 | 0.0007 |
| 0.04 | 0.0093 | 0.0042 | 0.0034 |
| 0.06 | 0.0212 | 0.0098 | 0.0079 |
| 0.08 | 0.0376 | 0.0173 | 0.0139 |
| 0.10 | 0.0582 | 0.0266 | 0.0215 |
| 0.12 | 0.0829 | 0.0376 | 0.0305 |
| 0.14 | 0.1111 | 0.0500 | 0.0409 |
| 0.16 | 0.1426 | 0.0634 | 0.0524 |
| 0.18 | 0.1769 | 0.0776 | 0.0649 |
| 0.20 | 0.2133 | 0.0922 | 0.0782 |
| 0.22 | 0.2511 | 0.1070 | 0.0921 |
| 0.24 | 0.2893 | 0.1218 | 0.1066 |

Its rises and masses are found in the same way.

| Along | Rise (meV) | Mass (mₑ) |
| --- | --- | --- |
| (−0.16, 0.00, −0.99) | 9.50 | 0.64 |
| (0.99, 0.00, −0.16) | 4.40 | 1.4 |
| [1 0 0] | 3.60 | 1.7 |

### Effective masses

The mass that counts for conduction averages over every valley and band that the carriers occupy. With one time τ between collisions, σ = ne²τ/m, so the calculated σ/τ and n give the tensor 1/m without any knowledge of τ.

For holes at 300 K, BoltzTraP2 returned these densities and conductivities, with σ/τ in 10¹⁶ S/(m s):

| Fermi level into the band (eV) | Holes per cm³ | xx | xy | xz | yy | yz | zz |
| --- | --- | --- | --- | --- | --- | --- | --- |
| −0.280 | 1.15×10¹⁶ | 0.0010 | 0.0000 | 0.0005 | 0.0254 | 0.0000 | 0.0011 |
| −0.260 | 2.48×10¹⁶ | 0.0021 | 0.0000 | 0.0012 | 0.0551 | 0.0000 | 0.0023 |
| −0.240 | 5.39×10¹⁶ | 0.0045 | 0.0000 | 0.0025 | 0.1195 | 0.0000 | 0.0050 |
| −0.220 | 1.17×10¹⁷ | 0.0098 | 0.0000 | 0.0054 | 0.2590 | 0.0000 | 0.0108 |
| −0.200 | 2.53×10¹⁷ | 0.0212 | 0.0000 | 0.0117 | 0.5614 | 0.0000 | 0.0233 |
| −0.180 | 5.48×10¹⁷ | 0.0460 | 0.0000 | 0.0254 | 1.2165 | 0.0000 | 0.0505 |
| −0.160 | 1.19×10¹⁸ | 0.0996 | 0.0000 | 0.0550 | 2.6354 | 0.0000 | 0.1094 |
| −0.140 | 2.57×10¹⁸ | 0.2156 | 0.0000 | 0.1190 | 5.7053 | 0.0000 | 0.2369 |
| −0.120 | 5.56×10¹⁸ | 0.4660 | 0.0000 | 0.2574 | 12.3328 | 0.0001 | 0.5118 |
| −0.100 | 1.20×10¹⁹ | 1.0036 | 0.0000 | 0.5546 | 26.5745 | 0.0002 | 1.1014 |
| −0.080 | 2.57×10¹⁹ | 2.1460 | 0.0001 | 1.1874 | 56.8749 | 0.0004 | 2.3512 |
| −0.060 | 5.42×10¹⁹ | 4.5198 | 0.0001 | 2.5074 | 120.0140 | 0.0009 | 4.9354 |

Between those rows, the 1.0×10¹⁷ holes per cm³ of a net doping of 10¹⁷ have this σ/τ, in the same unit:

```
    0.008386     0.000000     0.004629
    0.000000     0.221855     0.000002
    0.004629     0.000002     0.009215
```

Dividing by ne²/mₑ = 0.2818, also in that unit, gives 1/m in 1/mₑ:

```
    0.02976     0.00000     0.01643
    0.00000     0.78729     0.00001
    0.01643     0.00001     0.03270
```

Its principal masses are 1.3 along [1 0 0], 21 along [1 2 2] and over 30 along [1 −2 2]. The conductivity mass of grains side by side is their harmonic mean, 3.53 mₑ. The Fermi level lies 0.224 eV from the edge, inside the gap, where one parabolic band of free electrons would hold 4.33×10¹⁵ per cm³. The density-of-states mass is therefore (1.00×10¹⁷/4.33×10¹⁵)^(2/3) = 8.11 mₑ.

With four different tenths of the k-points left out of the fit, though never the two at the edges, the conductivity mass is 3.530, 3.530, 3.530 and 3.530. Its largest change, 5.6×10⁻⁴ mₑ, is taken as the error from the sampling.

For electrons at 300 K, BoltzTraP2 returned these densities and conductivities, with σ/τ in 10¹⁶ S/(m s):

| Fermi level into the band (eV) | Electrons per cm³ | xx | xy | xz | yy | yz | zz |
| --- | --- | --- | --- | --- | --- | --- | --- |
| −0.211 | 1.03×10¹⁶ | 0.0172 | 0.0000 | 0.0037 | 0.0138 | 0.0000 | 0.0397 |
| −0.191 | 2.24×10¹⁶ | 0.0372 | 0.0000 | 0.0080 | 0.0298 | 0.0000 | 0.0860 |
| −0.171 | 4.85×10¹⁶ | 0.0806 | 0.0000 | 0.0174 | 0.0646 | 0.0000 | 0.1863 |
| −0.151 | 1.05×10¹⁷ | 0.1745 | 0.0000 | 0.0377 | 0.1399 | 0.0000 | 0.4037 |
| −0.131 | 2.28×10¹⁷ | 0.3779 | 0.0000 | 0.0816 | 0.3029 | 0.0001 | 0.8740 |
| −0.111 | 4.92×10¹⁷ | 0.8169 | 0.0000 | 0.1766 | 0.6549 | 0.0001 | 1.8896 |
| −0.091 | 1.06×10¹⁸ | 1.7604 | 0.0000 | 0.3810 | 1.4115 | 0.0002 | 4.0732 |
| −0.071 | 2.28×10¹⁸ | 3.7688 | 0.0000 | 0.8183 | 3.0224 | 0.0005 | 8.7256 |
| −0.051 | 4.82×10¹⁸ | 7.9607 | 0.0001 | 1.7399 | 6.3862 | 0.0009 | 18.4538 |
| −0.031 | 9.99×10¹⁸ | 16.3823 | 0.0004 | 3.6283 | 13.1516 | 0.0016 | 38.0709 |
| −0.011 | 1.99×10¹⁹ | 32.2142 | 0.0013 | 7.3160 | 25.8964 | 0.0024 | 75.2052 |
| +0.009 | 3.73×10¹⁹ | 59.1950 | 0.0030 | 14.0387 | 47.6963 | 0.0027 | 139.2190 |
| +0.029 | 6.52×10¹⁹ | 100.1430 | 0.0049 | 25.3966 | 80.9639 | 0.0028 | 237.9150 |

Between those rows, the 1.0×10¹⁷ electrons per cm³ of a net doping of 10¹⁷ have this σ/τ, in the same unit:

```
    0.1660     0.0000     0.0358
    0.0000     0.1331     0.0000
    0.0358     0.0000     0.3839
```

Dividing by ne²/mₑ = 0.2818, also in that unit, gives 1/m in 1/mₑ:

```
    0.589     0.000     0.127
    0.000     0.472     0.000
    0.127     0.000     1.362
```

Its principal masses are 0.72 along (0.16, 0.00, 0.99), 1.8 along (0.99, 0.00, −0.16) and 2.1 along [1 0 0]. The conductivity mass of grains side by side is their harmonic mean, 1.24 mₑ. The Fermi level lies 0.152 eV from the edge, inside the gap, where one parabolic band of free electrons would hold 6.98×10¹⁶ per cm³. The density-of-states mass is therefore (1.00×10¹⁷/6.98×10¹⁶)^(2/3) = 1.27 mₑ.

With four different tenths of the k-points left out of the fit, though never the two at the edges, the conductivity mass is 1.236, 1.237, 1.237 and 1.237. Its largest change, 0.0017 mₑ, is taken as the error from the sampling. BoltzTraP2's four fits and sums, for both carriers, took 8 s on 4 CPUs (Intel Xeon @ 2.80GHz).

Hotter carriers reach further from the edge, where a band is no longer a parabola and other valleys begin:

| Carriers | T (K) | Lightest | Middle | Heaviest | Conductivity mass | Density-of-states mass |
| --- | --- | --- | --- | --- | --- | --- |
| holes | 300 | 1.27 | 21.0 | over 30 | 3.53 | 8.11 |
| holes | 600 | 1.48 | 22.0 | over 30 | 4.08 | 5.93 |
| holes | 900 | 1.79 | 23.7 | over 30 | 4.90 | 4.95 |
| electrons | 300 | 0.723 | 1.76 | 2.12 | 1.24 | 1.27 |
| electrons | 600 | 0.930 | 2.54 | 2.85 | 1.65 | 1.54 |
| electrons | 900 | 1.25 | 3.66 | 3.89 | 2.25 | 1.81 |

### Polarons

A carrier in a polar crystal polarises the ions round it, and drags that cloud along. The coupling comes from the gap between the electronic permittivity ε∞ and the static one ε₀, which were calculated with the infrared response:

```
    3.811     0.000     0.053
    0.000     3.928     0.000
    0.053     0.000     3.899
```

```
    8.813     0.000     0.156
    0.000     7.719     0.000
    0.156     0.000     8.170
```

For long waves along x, y and z the longitudinal modes are the zeros of ε(ω), and each contributes a part of 1/ε∞ − 1/ε₀, here divided by three for the mean over the directions. The strongest are:

| Wave along | Energy (meV) | Frequency (THz) | Part of 1/ε∞ − 1/ε₀ |
| --- | --- | --- | --- |
| z | 11.0 | 2.66 | 0.0138 |
| y | 25.5 | 6.15 | 0.0132 |
| x | 10.5 | 2.53 | 0.0101 |
| y | 15.7 | 3.80 | 0.0091 |
| x | 19.3 | 4.67 | 0.0077 |
| z | 22.9 | 5.53 | 0.0072 |
| z | 57.1 | 13.82 | 0.0071 |
| z | 22.3 | 5.40 | 0.0069 |
| y | 9.5 | 2.29 | 0.0047 |
| y | 7.1 | 1.71 | 0.0045 |
| x | 27.5 | 6.66 | 0.0045 |
| x | 57.0 | 13.77 | 0.0042 |
| x | 20.8 | 5.03 | 0.0041 |
| x | 10.0 | 2.41 | 0.0035 |
| y | 56.1 | 13.56 | 0.0033 |
| y | 8.2 | 1.99 | 0.0029 |
| x | 56.5 | 13.65 | 0.0028 |
| x | 3.1 | 0.74 | 0.0027 |
| y | 8.9 | 2.15 | 0.0020 |
| z | 23.8 | 5.75 | 0.0020 |
| x | 9.6 | 2.32 | 0.0018 |
| x | 6.3 | 1.52 | 0.0018 |
| x | 8.6 | 2.07 | 0.0016 |
| x | 7.4 | 1.78 | 0.0015 |
| y | 10.6 | 2.57 | 0.0013 |
| z | 7.4 | 1.78 | 0.0013 |
| z | 8.5 | 2.06 | 0.0013 |
| x | 12.4 | 3.00 | 0.0009 |
| z | 12.4 | 3.00 | 0.0009 |
| z | 8.9 | 2.15 | 0.0007 |

All of them add up to 0.1360. They are replaced by the one phonon that a slow carrier would absorb as often, which is 15.2 meV at 300 K.

For holes, with their conductivity mass at 300 K, Fröhlich's coupling is α = (1/ε∞ − 1/ε₀) √(m Ry/ħω) = 0.1360 × √(3.53 × 13.606/0.0152) = 7.66. Feynman's model ties the carrier by a spring to a second particle that stands for the cloud, and chooses its two frequencies v and w, in units of ω, to make the energy least. At 0 K they are 6.91 and 1.46, which binds the polaron by 138 meV. At 300 K the free energy is least for 17.96 and 7.79. The length √(ħ/mω) is 11.9 Å, so the radius is 11.9 × √(3v/(2(v² − w²))) = 3.8 Å. That is under 5 Å, no more than a few bonds, so the continuum fails: its binding isn't to be believed, and its mass and mobility aren't given. Such a carrier is likely to trap itself on one site and move by hopping.

For electrons, with their conductivity mass at 300 K, Fröhlich's coupling is α = (1/ε∞ − 1/ε₀) √(m Ry/ħω) = 0.1360 × √(1.24 × 13.606/0.0152) = 4.53. Feynman's model ties the carrier by a spring to a second particle that stands for the cloud, and chooses its two frequencies v and w, in units of ω, to make the energy least. At 0 K they are 3.84 and 2.25, which binds the polaron by 74.0 meV. At 300 K the free energy is least for 14.31 and 9.38. The length √(ħ/mω) is 20.2 Å, so the radius is 20.2 × √(3v/(2(v² − w²))) = 8.6 Å. That is only a few atoms, so the continuum is marginal. The mass rises by a factor of about (v/w)² = 2.33, and Hellwarth and Biaggio's formula gives a mobility of 3.6 cm²/(V s).

| Carriers | T (K) | Phonon (meV) | α | v | w | Radius (Å) | Mobility (cm²/(V s)) |
| --- | --- | --- | --- | --- | --- | --- | --- |
| holes | 300 | 15.2 | 7.66 | 17.96 | 7.79 | 3.8 | none |
| holes | 600 | 15.2 | 7.64 | 30.01 | 17.58 | 3.3 | none |
| holes | 900 | 15.2 | 7.66 | 42.21 | 27.80 | 3.0 | none |
| electrons | 300 | 15.2 | 4.53 | 14.31 | 9.38 | 8.6 | 3.6 |
| electrons | 600 | 15.2 | 4.53 | 26.10 | 19.61 | 7.3 | 3.0 |
| electrons | 900 | 15.2 | 4.53 | 37.93 | 30.18 | 6.6 | 2.7 |

The model takes one round, parabolic band, with its mass at 300 K in every row, and one phonon, and leaves out the short-range pull of the lattice, which can trap a carrier even where the radius is large. Unlike the Boltzmann solver below, it allows for a collision that only deflects a carrier slightly, and doesn't follow hot carriers into other parts of the bands.

### Deformation potentials

A sound wave scatters a carrier by moving its level. So the cell was stretched and sheared by ±1% in each of the six ways, which takes 10 distinct runs, and every level was followed on a 3×3×3 mesh, without spin–orbit coupling. The atoms shift with each strain, as they would in a sound wave, by the linear response of the potential PET-MAD, at most 0.026 Å here. Without rVV10 the cell isn't quite at rest, so a strain can lower the energy. A periodic cell has no vacuum to measure from, so levels are measured from the mean electrostatic potential at the atoms' cores. The table has the highest valence and lowest conduction levels on that mesh.

For the unstrained cell VASP printed:

```
       N       E                     dE             d eps       ncg     rms          rms(c)
DAV:   1    -0.346571376820E+03   -0.34657E+03   -0.49847E+00  2528   0.967E+00    0.227E+01
DAV:   2    -0.346491345582E+03    0.80031E-01   -0.55517E-01  3176   0.553E+00    0.145E+01
DAV:   3    -0.346584773787E+03   -0.93428E-01   -0.59583E-01  2920   0.335E+00    0.512E+00
DAV:   4    -0.346482377262E+03    0.10240E+00   -0.42540E-01  2904   0.233E+00    0.667E+00
DAV:   5    -0.346485523215E+03   -0.31460E-02   -0.54634E-02  2936   0.759E-01    0.459E+00
DAV:   6    -0.346481507808E+03    0.40154E-02   -0.10506E-02  3352   0.473E-01    0.373E+00
DAV:   7    -0.346482160515E+03   -0.65271E-03   -0.54612E-03  2840   0.308E-01    0.112E+00
DAV:   8    -0.346480119993E+03    0.20405E-02   -0.68330E-03  2776   0.353E-01    0.140E+00
DAV:   9    -0.346480333817E+03   -0.21382E-03   -0.19090E-03  3232   0.213E-01    0.793E-01
DAV:  10    -0.346480261529E+03    0.72287E-04   -0.24265E-04  2752   0.102E-01    0.911E-01
DAV:  11    -0.346480229049E+03    0.32480E-04   -0.10060E-04  2264   0.626E-02    0.471E-01
DAV:  12    -0.346480228438E+03    0.61148E-06   -0.16479E-05  1488   0.360E-02
   1 F= -.34648023E+03 E0= -.34648023E+03  d E =-.907623E-45
```

Its potentials at the cores, in eV, are F −117.5838, F −117.5840, S −140.6828, S −140.6549, S −140.6815, S −140.6563, S −140.5963, S −140.5947, Cs −74.5872, Cs −75.2602, Cs −74.8989, Cs −74.8751, Cs −74.8589, Cs −75.3355, Re −101.5627 and Re −101.5736. A shift in the table is the change in a level less the change in their mean.

| Strain | Energy change (meV) | Core potential (eV) | Valence top (eV) | Conduction bottom (eV) | Top's shift (meV) | Bottom's shift (meV) |
| --- | --- | --- | --- | --- | --- | --- |
| none | 0.0 | −108.2492 | 3.1909 | 4.5807 | 0.0 | 0.0 |
| +xx | −18.3 | −108.3235 | 3.1239 | 4.5262 | +7.4 | +19.9 |
| −xx | 28.4 | −108.1749 | 3.2586 | 4.6361 | −6.5 | −18.8 |
| +yy | −17.7 | −108.3228 | 3.1137 | 4.5149 | −3.6 | +7.8 |
| −yy | 32.3 | −108.1749 | 3.2706 | 4.6487 | +5.5 | −6.2 |
| +zz | −18.8 | −108.3239 | 3.1272 | 4.5209 | +11.0 | +14.9 |
| −zz | 30.1 | −108.1742 | 3.2563 | 4.6426 | −9.5 | −13.0 |
| +yz | 2.4 | −108.2495 | 3.1907 | 4.5810 | +0.2 | +0.7 |
| +xz | 1.9 | −108.2504 | 3.1904 | 4.5797 | +0.7 | +0.2 |
| −xz | 2.0 | −108.2488 | 3.1911 | 4.5820 | −0.2 | +0.9 |
| +xy | 2.1 | −108.2497 | 3.1906 | 4.5809 | +0.3 | +0.8 |

A deformation potential is the size of a level's shift over the strain, averaged over both signs. AMSET takes each level's own. To sum them up, each level counts by exp(−ΔE/30 meV), where ΔE is its distance from the edge. These levels have 96% of the weight at the holes' edge, with their potentials in eV:

| Level | k | ΔE (meV) | Weight | xx | yy | zz | yz | xz | xy |
| --- | --- | --- | --- | --- | --- | --- | --- | --- | --- |
| V1 | (0.333, 0, 0.333) | 0 | 0.198 | 0.69 | 0.45 | 1.03 | 0.02 | 0.05 | 0.03 |
| V1 | (−0.333, 0, −0.333) | 0 | 0.198 | 0.69 | 0.45 | 1.03 | 0.02 | 0.05 | 0.03 |
| V1 | (0.333, 0.333, 0) | 36 | 0.059 | 0.61 | 0.41 | 1.18 | 0.07 | 0.17 | 0.14 |
| V1 | (0.333, −0.333, −0.333) | 36 | 0.059 | 0.61 | 0.41 | 1.18 | 0.07 | 0.17 | 0.14 |
| V1 | (−0.333, 0.333, 0.333) | 36 | 0.059 | 0.61 | 0.41 | 1.18 | 0.07 | 0.17 | 0.14 |
| V1 | (−0.333, −0.333, 0) | 36 | 0.059 | 0.61 | 0.41 | 1.18 | 0.07 | 0.17 | 0.14 |
| V1 | (0.333, 0.333, 0.333) | 44 | 0.045 | 0.47 | 0.44 | 1.31 | 0.27 | 0.03 | 0.23 |
| V1 | (0.333, −0.333, 0.333) | 44 | 0.045 | 0.46 | 0.47 | 1.31 | 0.27 | 0.04 | 0.23 |
| V1 | (−0.333, 0.333, −0.333) | 44 | 0.045 | 0.46 | 0.47 | 1.31 | 0.27 | 0.04 | 0.23 |
| V1 | (−0.333, −0.333, −0.333) | 44 | 0.045 | 0.47 | 0.44 | 1.31 | 0.27 | 0.03 | 0.23 |
| V1 | (0.333, 0, 0) | 60 | 0.027 | 0.82 | 0.45 | 1.26 | 0.18 | 0.09 | 0.35 |
| V1 | (0.333, 0, −0.333) | 60 | 0.027 | 0.83 | 0.43 | 1.27 | 0.18 | 0.09 | 0.35 |
| V1 | (−0.333, 0, 0) | 60 | 0.027 | 0.82 | 0.45 | 1.26 | 0.18 | 0.09 | 0.35 |
| V1 | (−0.333, 0, 0.333) | 60 | 0.027 | 0.83 | 0.43 | 1.27 | 0.18 | 0.09 | 0.35 |
| V1 | (0.333, 0.333, −0.333) | 71 | 0.019 | 0.59 | 0.44 | 1.37 | 0.22 | 0.05 | 0.06 |
| V1 | (0.333, −0.333, 0) | 71 | 0.019 | 0.59 | 0.43 | 1.37 | 0.22 | 0.05 | 0.06 |

The mean over all the levels is:

```
    0.64     0.13     0.08
    0.13     0.44     0.11
    0.08     0.11     1.17
```

These levels have 99% of the weight at the electrons' edge, with their potentials in eV:

| Level | k | ΔE (meV) | Weight | xx | yy | zz | yz | xz | xy |
| --- | --- | --- | --- | --- | --- | --- | --- | --- | --- |
| C1 | (0, 0.333, 0) | 0 | 0.354 | 1.93 | 0.70 | 1.40 | 0.07 | 0.06 | 0.08 |
| C1 | (0, −0.333, 0) | 0 | 0.354 | 1.93 | 0.70 | 1.40 | 0.07 | 0.06 | 0.08 |
| C1 | (0, 0.333, 0.333) | 43 | 0.083 | 1.51 | 0.78 | 1.81 | 0.08 | 0.44 | 0.08 |
| C1 | (0, −0.333, −0.333) | 43 | 0.083 | 1.51 | 0.78 | 1.81 | 0.08 | 0.44 | 0.08 |
| C1 | (0.333, 0.333, 0) | 82 | 0.023 | 1.73 | 0.63 | 1.77 | 0.07 | 0.17 | 0.22 |
| C1 | (0.333, −0.333, −0.333) | 82 | 0.023 | 1.74 | 0.65 | 1.78 | 0.07 | 0.17 | 0.22 |
| C1 | (−0.333, 0.333, 0.333) | 82 | 0.023 | 1.74 | 0.65 | 1.78 | 0.07 | 0.17 | 0.22 |
| C1 | (−0.333, −0.333, 0) | 82 | 0.023 | 1.73 | 0.63 | 1.77 | 0.07 | 0.17 | 0.22 |
| C1 | (0, 0, 0.333) | 111 | 0.009 | 0.58 | 0.59 | 1.97 | 0.08 | 0.84 | 0.07 |
| C1 | (0, 0, −0.333) | 111 | 0.009 | 0.58 | 0.59 | 1.97 | 0.08 | 0.84 | 0.07 |
| C1 | (0.333, 0, 0.333) | 143 | 0.003 | 0.95 | 0.29 | 1.87 | 0.09 | 0.72 | 0.06 |
| C1 | (−0.333, 0, −0.333) | 143 | 0.003 | 0.95 | 0.29 | 1.87 | 0.09 | 0.72 | 0.06 |

The mean over all the levels is:

```
    1.81     0.09     0.15
    0.09     0.70     0.07
    0.15     0.07     1.52
```

### Mobility from the Boltzmann equation

AMSET 0.6.0 sums each state's rate of scattering into all the others, weighted by the overlaps of their orbitals (from the strained runs' mesh, without spin–orbit coupling), and then solves the Boltzmann equation with each state's own time. It counts polar optical phonons, from the permittivities and the one effective phonon above; sound waves, from the deformation potentials and the elastic constants; their piezoelectric fields; and ionised dopants, screened by the carriers. The carriers aren't allowed to screen the phonons' fields. To shorten its table of energies, AMSET is given a gap of 25 kT at most, which shows in the Fermi levels that it prints and lets heat excite too many carriers. That can spoil the conductivity and the Seebeck coefficient of the lightest doping, of which only the mobility is used. The elastic constants from the calculation of the elasticity, in GPa, were:

```
   31.5    11.8    24.0     0.0    -3.4     0.0
   11.8    40.9    13.1     0.0     0.4     0.0
   24.0    13.1    36.7     0.0     2.2     0.0
    0.0     0.0     0.0    10.6     0.0     0.3
   -3.4     0.4     2.2     0.0    13.8     0.0
    0.0     0.0     0.0     0.3     0.0     9.6
```

The piezoelectric constants from the calculation of the infrared response, in C/m², with rows for x, y and z and columns for the strains xx, yy, zz, yz, xz and xy, were:

```
   -0.243    -0.024     0.059     0.000    -0.111     0.000
    0.000     0.000     0.000     0.006     0.000    -0.045
    0.080     0.022     0.130     0.000    -0.016     0.000
```

For electrons at 300 K the rates were summed on a 21×19×21 mesh. Its first doping is so light that it stands for the pure crystal, and a negative one means electrons. AMSET printed:

```
DOS parameters:
  ├── emin: -0.33 eV
  ├── emax: 1.28 eV
  ├── dos weight: 2
  └── n points: 374
Generating tetrahedral DOS:
  └── time: 0.6090 s
Intrinsic DOS Fermi level: 0.3231 eV
Calculated Fermi levels:
  conc [cm⁻³]    temp [K]    E_fermi [eV]
-------------  ----------  --------------
    -1.00e+15         300          0.3808
    -3.00e+17         300          0.5230
    -1.00e+18         300          0.5543
    -3.00e+18         300          0.5832
    -1.00e+19         300          0.6159
    -3.00e+19         300          0.6485
    -1.00e+20         300          0.6929
    -3.00e+20         300          0.7487
    -1.00e+21         300          0.8326
Calculated Fermi–Dirac cut-offs:
  ├── min: -0.112 eV
  └── max: 1.059 eV
Scattering mechanisms to be calculated: ADP, IMP, PIE, POP
Initializing deformation potential interpolator
Inverse screening length (β) and impurity concentration (Nᵢᵢ):
  conc [cm⁻³]    temp [K]    β² [a₀⁻²]    Nᵢᵢ [cm⁻³]
-------------  ----------  -----------  ------------
    -1.00e+15         300     3.47e-07      1.00e+15
    -3.00e+17         300     7.12e-05      3.00e+17
    -1.00e+18         300     2.36e-04      1.00e+18
    -3.00e+18         300     6.96e-04      3.00e+18
    -1.00e+19         300     2.19e-03      1.00e+19
    -3.00e+19         300     5.75e-03      3.00e+19
    -1.00e+20         300     1.43e-02      1.00e+20
    -3.00e+20         300     3.15e-02      3.00e+20
    -1.00e+21         300     7.14e-02      1.00e+21
Initializing POP scattering
  ├── average N_po: 1.2495
  ├── ω_po: 23.09 2π THz
  └── ħω: 0.0152 eV
Forking 16 processes to calculate scattering
  └── time: 1.3596 s
Scattering information:
  └── # ir k-points: 2200
Calculating rates for spin-up band 1
  ├── # k-points within Fermi–Dirac cut-offs: 5100
  └── time: 324.1158 s
Calculating rates for spin-up band 2
  ├── # k-points within Fermi–Dirac cut-offs: 8324
  └── time: 766.5119 s
Calculating rates for spin-up band 3
  ├── # k-points within Fermi–Dirac cut-offs: 4292
  └── time: 413.3570 s
Calculating rates for spin-up band 4
  ├── # k-points within Fermi–Dirac cut-offs: 112
  └── time: 9.7927 s
Calculating rates for spin-up band 5
  ├── # k-points within Fermi–Dirac cut-offs: 0
  └── time: 0.0013 s
Interpolating missing scattering rates
  └── time: 0.1530 s
Filling scattering rates [s⁻¹] outside FD cutoffs with:
  conc [cm⁻³]    temp [K]       ADP       IMP       PIE       POP
-------------  ----------  --------  --------  --------  --------
    -1.00e+15         300  1.94e+13  2.06e+11  6.95e+12  7.08e+14
    -3.00e+17         300  1.94e+13  5.01e+12  6.95e+12  7.08e+14
    -1.00e+18         300  1.94e+13  1.01e+13  6.95e+12  7.08e+14
    -3.00e+18         300  1.94e+13  1.94e+13  6.95e+12  7.08e+14
    -1.00e+19         300  1.94e+13  3.74e+13  6.95e+12  7.08e+14
    -3.00e+19         300  1.94e+13  6.24e+13  6.95e+12  7.08e+14
    -1.00e+20         300  1.94e+13  1.03e+14  6.95e+12  7.08e+14
    -3.00e+20         300  1.94e+13  1.44e+14  6.95e+12  7.07e+14
    -1.00e+21         300  1.94e+13  1.85e+14  6.95e+12  7.06e+14
Calculating conductivity, Seebeck, and electronic thermal conductivity
  └── time: 0.3243 s
Calculating overall mobility
  └── time: 0.2489 s
Average conductivity (σ), Seebeck (S) and mobility (μ) results:
  conc [cm⁻³]    temp [K]    σ [S/m]    S [µV/K]    μ [cm²/Vs]
-------------  ----------  ---------  ----------  ------------
    -1.00e+15         300   6.63e-02   -9.69e+02           3.3
    -3.00e+17         300   1.53e+01   -6.08e+02           3.2
    -1.00e+18         300   5.02e+01   -5.06e+02           3.1
    -3.00e+18         300   1.47e+02   -4.14e+02           3.1
    -1.00e+19         300   4.70e+02   -3.13e+02           2.9
    -3.00e+19         300   1.33e+03   -2.26e+02           2.8
    -1.00e+20         300   3.87e+03   -1.43e+02           2.4
    -3.00e+20         300   9.06e+03   -8.49e+01           1.9
    -1.00e+21         300   1.81e+04   -3.37e+01           1.1
```

Without the dopants' scattering, the mobility that it returned for the pure crystal is, in cm²/(V s):

```
    2.31     0.00     0.60
    0.00     1.89     0.00
    0.60     0.00     5.63
```

Its mean is 3.28, and a coarser mesh of 17×15×17 gives 3.50. Single entries are less sure, and any that symmetry forbids come from the mesh. By how much the mobility falls as each cause's rates rise, the scattering is 98% by polar optical phonons, 1% by sound waves' deformation of the bands and 1% by sound waves' piezoelectric fields. With a mass of 1.24 mₑ the time between collisions is τ = μm/e = 2.3 fs. The thermal speed √(3kT/m) is 1.0 Å/fs, so the free path is 2.4 Å. That is no more than an atomic spacing, so the Boltzmann equation has failed here, and the value shows only that the mobility is low. AMSET's two meshes together took 2078 s on 16 CPUs (AMD EPYC).

| Electrons per cm³ | Fermi level into the band (eV) | μ xx | μ yy | μ zz | Mean μ | Mean without the dopants' scattering |
| --- | --- | --- | --- | --- | --- | --- |
| 3×10¹⁷ | −0.123 | 2.25 | 1.83 | 5.49 | 3.19 | 3.27 |
| 10¹⁸ | −0.092 | 2.20 | 1.79 | 5.40 | 3.13 | 3.27 |
| 3×10¹⁸ | −0.063 | 2.15 | 1.75 | 5.27 | 3.05 | 3.24 |
| 10¹⁹ | −0.030 | 2.06 | 1.68 | 5.06 | 2.93 | 3.17 |
| 3×10¹⁹ | +0.002 | 1.93 | 1.57 | 4.77 | 2.76 | 3.02 |
| 10²⁰ | +0.047 | 1.67 | 1.37 | 4.20 | 2.41 | 2.69 |
| 3×10²⁰ | +0.102 | 1.30 | 1.07 | 3.27 | 1.88 | 2.17 |
| 10²¹ | +0.186 | 0.846 | 0.656 | 1.89 | 1.13 | 1.39 |

For electrons at 600 K the rates were summed on a 17×15×17 mesh. Its first doping is so light that it stands for the pure crystal, and a negative one means electrons. AMSET printed:

```
Average conductivity (σ), Seebeck (S) and mobility (μ) results:
  conc [cm⁻³]    temp [K]    σ [S/m]    S [µV/K]    μ [cm²/Vs]
-------------  ----------  ---------  ----------  ------------
    -1.00e+15         600   3.72e-02   -8.17e+02           1.1
    -3.00e+17         600   5.07e+00   -7.18e+02           1.1
    -1.00e+18         600   1.68e+01   -6.14e+02           1.0
    -3.00e+18         600   4.97e+01   -5.20e+02           1.0
    -1.00e+19         600   1.62e+02   -4.18e+02           1.0
    -3.00e+19         600   4.67e+02   -3.25e+02           1.0
    -1.00e+20         600   1.43e+03   -2.27e+02           0.9
    -3.00e+20         600   3.60e+03   -1.46e+02           0.7
    -1.00e+21         600   7.96e+03   -6.62e+01           0.5
```

Without the dopants' scattering, the mobility that it returned for the pure crystal is, in cm²/(V s):

```
    0.74     0.00     0.31
    0.00     0.59     0.00
    0.31     0.00     1.87
```

Its mean is 1.07, and a coarser mesh of 13×13×13 gives 1.09. By how much the mobility falls as each cause's rates rise, the scattering is 97% by polar optical phonons, 2% by sound waves' deformation of the bands and 1% by sound waves' piezoelectric fields. With a mass of 1.65 mₑ the time between collisions is τ = μm/e = 1.0 fs. The thermal speed √(3kT/m) is 1.3 Å/fs, so the free path is 1.3 Å. That is no more than an atomic spacing, so the Boltzmann equation has failed here, and the value shows only that the mobility is low. AMSET's two meshes together took 1558 s on 16 CPUs (Intel Xeon).

| Electrons per cm³ | Fermi level into the band (eV) | μ xx | μ yy | μ zz | Mean μ | Mean without the dopants' scattering |
| --- | --- | --- | --- | --- | --- | --- |
| 3×10¹⁷ | −0.316 | 0.735 | 0.581 | 1.85 | 1.06 | 1.06 |
| 10¹⁸ | −0.254 | 0.729 | 0.577 | 1.84 | 1.05 | 1.06 |
| 3×10¹⁸ | −0.197 | 0.720 | 0.570 | 1.81 | 1.03 | 1.06 |
| 10¹⁹ | −0.134 | 0.703 | 0.557 | 1.77 | 1.01 | 1.05 |
| 3×10¹⁹ | −0.075 | 0.678 | 0.537 | 1.70 | 0.972 | 1.03 |
| 10²⁰ | −0.007 | 0.625 | 0.494 | 1.55 | 0.891 | 0.960 |
| 3×10²⁰ | +0.065 | 0.533 | 0.416 | 1.29 | 0.748 | 0.820 |
| 10²¹ | +0.166 | 0.371 | 0.272 | 0.847 | 0.497 | 0.564 |

For electrons at 900 K the rates were summed on a 15×15×15 mesh. Its first doping is so light that it stands for the pure crystal, and a negative one means electrons. AMSET printed:

```
Average conductivity (σ), Seebeck (S) and mobility (μ) results:
  conc [cm⁻³]    temp [K]    σ [S/m]    S [µV/K]    μ [cm²/Vs]
-------------  ----------  ---------  ----------  ------------
    -1.00e+15         900   2.77e-02   -7.08e+02           0.5
    -3.00e+17         900   2.26e+00   -7.75e+02           0.5
    -1.00e+18         900   7.50e+00   -6.71e+02           0.5
    -3.00e+18         900   2.23e+01   -5.77e+02           0.5
    -1.00e+19         900   7.31e+01   -4.74e+02           0.5
    -3.00e+19         900   2.13e+02   -3.80e+02           0.4
    -1.00e+20         900   6.68e+02   -2.78e+02           0.4
    -3.00e+20         900   1.77e+03   -1.88e+02           0.4
    -1.00e+21         900   4.29e+03   -9.74e+01           0.3
```

Without the dopants' scattering, the mobility that it returned for the pure crystal is, in cm²/(V s):

```
    0.34     0.00     0.17
    0.00     0.26     0.00
    0.17     0.00     0.82
```

Its mean is 0.473, and a coarser mesh of 13×11×13 gives 0.481. By how much the mobility falls as each cause's rates rise, the scattering is 97% by polar optical phonons, 3% by sound waves' deformation of the bands and 1% by sound waves' piezoelectric fields. With a mass of 2.25 mₑ the time between collisions is τ = μm/e = 0.61 fs. The thermal speed √(3kT/m) is 1.3 Å/fs, so the free path is 0.82 Å. That is no more than an atomic spacing, so the Boltzmann equation has failed here, and the value shows only that the mobility is low. AMSET's two meshes together took 1228 s on 16 CPUs (AMD EPYC).

| Electrons per cm³ | Fermi level into the band (eV) | μ xx | μ yy | μ zz | Mean μ | Mean without the dopants' scattering |
| --- | --- | --- | --- | --- | --- | --- |
| 3×10¹⁷ | −0.541 | 0.337 | 0.258 | 0.814 | 0.470 | 0.473 |
| 10¹⁸ | −0.448 | 0.335 | 0.257 | 0.811 | 0.468 | 0.472 |
| 3×10¹⁸ | −0.363 | 0.333 | 0.255 | 0.805 | 0.464 | 0.472 |
| 10¹⁹ | −0.269 | 0.327 | 0.251 | 0.792 | 0.457 | 0.470 |
| 3×10¹⁹ | −0.183 | 0.318 | 0.244 | 0.769 | 0.444 | 0.464 |
| 10²⁰ | −0.086 | 0.300 | 0.230 | 0.720 | 0.417 | 0.445 |
| 3×10²⁰ | +0.009 | 0.269 | 0.204 | 0.633 | 0.368 | 0.399 |
| 10²¹ | +0.133 | 0.202 | 0.147 | 0.454 | 0.268 | 0.296 |

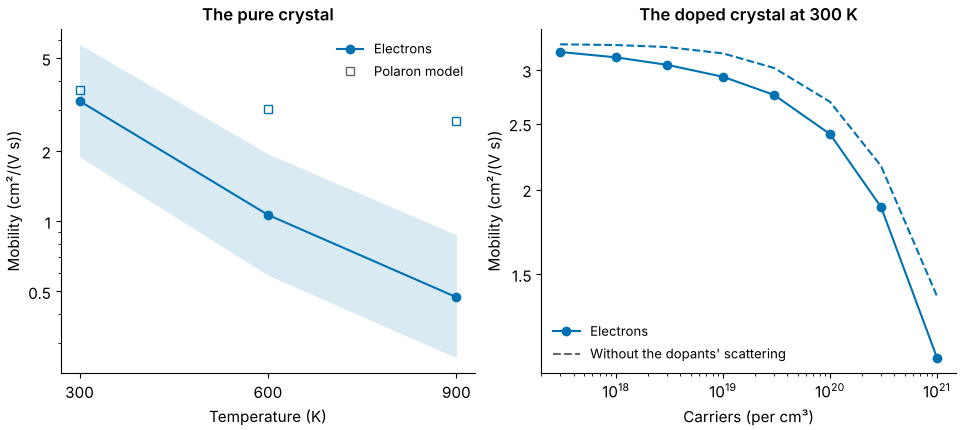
The mobility of electrons in Cs3ReS3F (S3), from the Boltzmann equation with calculated scattering rates. Lines are means over the three directions, and the shading on the left runs from the worst direction to the best. Open squares are the polaron model's values, which count polar phonons alone and keep the mass at 300 K. On the right each carrier comes from one singly charged dopant. The free path is too short for the Boltzmann equation for electrons at 300, 600 and 900 K.

### Rates of scattering

A carrier can emit a polar phonon only once it has that much energy, so that rate steps up there. Dopants scatter slow carriers most.

At 300 K AMSET returned these rates for electrons, per ps, averaged over the states in each range of energy. The dopants' are for 10¹⁹ per cm³.

| Energy from the edge (eV) | States | Deformation | Dopants | Piezoelectric | Polar phonons |
| --- | --- | --- | --- | --- | --- |
| 0.004 | 14 | 1.00 | 87.6 | 11.4 | 273 |
| 0.014 | 20 | 2.02 | 68.8 | 7.01 | 301 |
| 0.024 | 30 | 2.75 | 57.7 | 5.46 | 420 |
| 0.033 | 38 | 3.30 | 46.5 | 4.43 | 475 |
| 0.045 | 36 | 4.27 | 37.7 | 3.88 | 484 |
| 0.052 | 44 | 4.67 | 32.7 | 3.65 | 478 |
| 0.063 | 56 | 5.42 | 29.5 | 3.34 | 492 |
| 0.072 | 66 | 6.03 | 24.3 | 3.14 | 489 |
| 0.082 | 48 | 6.34 | 22.8 | 2.98 | 493 |
| 0.092 | 68 | 7.77 | 21.4 | 2.96 | 495 |
| 0.101 | 94 | 7.96 | 19.0 | 2.78 | 497 |
| 0.112 | 92 | 8.22 | 20.3 | 2.84 | 491 |
| 0.121 | 126 | 9.78 | 30.4 | 4.42 | 480 |
| 0.131 | 120 | 11.1 | 27.5 | 4.03 | 509 |
| 0.140 | 144 | 11.8 | 35.0 | 4.92 | 561 |
| 0.151 | 226 | 15.2 | 41.7 | 5.69 | 580 |
| 0.160 | 200 | 16.3 | 42.8 | 5.95 | 600 |
| 0.170 | 196 | 17.6 | 27.9 | 4.63 | 624 |
| 0.179 | 236 | 18.9 | 26.2 | 4.81 | 647 |
| 0.189 | 240 | 18.8 | 20.5 | 4.16 | 621 |
| 0.199 | 216 | 20.6 | 19.9 | 4.33 | 623 |
| 0.208 | 258 | 21.6 | 18.9 | 4.27 | 634 |
| 0.218 | 282 | 22.4 | 18.7 | 4.46 | 640 |
| 0.228 | 244 | 24.9 | 21.0 | 4.79 | 679 |

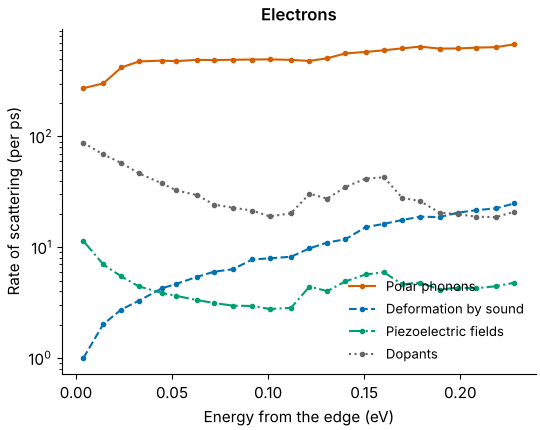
The rates at which electrons in Cs3ReS3F (S3) are scattered at 300 K, by cause, averaged over the states at each energy. The dopants' rate is for the doping that the table gives.

### The undoped crystal, and its dopants

A band holds carriers as N = 2(m kT/2πħ²)^(3/2) levels at its edge would, with m the density-of-states mass above. Heat then excites nᵢ = √(N_c N_v) exp(−E_g/2kT) of each kind. The gap is 1.268 + 1.463 = 2.731 eV, with the correction from the dielectric-dependent hybrid of r²SCAN, and is kept at its value for atoms at rest. Hybrids differ in how much exact exchange they mix in, and so in the gap. In the calculation of this polymorph's optics, HSE06 widens it by 1.823 − 1.256 = 0.567 eV. That would multiply nᵢ at 300 K by exp((1.463 − 0.567) eV/2kT), which is about 3.4×10⁷, and shows how uncertain nᵢ is.

| T (K) | N_c (per cm³) | N_v (per cm³) | E_g/2kT | nᵢ (per cm³) | Fermi level above the valence top (eV) |
| --- | --- | --- | --- | --- | --- |
| 300 | 3.60×10¹⁹ | 5.80×10²⁰ | 52.82 | 0.00167 | 1.401 |
| 600 | 1.36×10²⁰ | 1.02×10²¹ | 26.41 | 1.27×10⁹ | 1.418 |
| 900 | 3.18×10²⁰ | 1.44×10²¹ | 17.61 | 1.53×10¹³ | 1.424 |

A singly charged acceptor that kept the band's shape would hold one of its holes as a hydrogen atom does. With the mean static permittivity of 8.234, it is bound by 13.606 eV × 3.53/8.234² = 708 meV, at a radius of 0.529 Å × 8.234/3.53 = 1.2 Å. That is under 5 Å, too small for this picture, so the real level depends on the dopant and is likely to be deep.

A singly charged donor that kept the band's shape would hold one of its electrons as a hydrogen atom does. With the mean static permittivity of 8.234, it is bound by 13.606 eV × 1.24/8.234² = 248 meV, at a radius of 0.529 Å × 8.234/1.24 = 3.5 Å. That is under 5 Å, too small for this picture, so the real level depends on the dopant and is likely to be deep.

Doping fills the band, which moves the absorption edge up once the Fermi level is inside it, and the free carriers reflect light below their plasma energy ħ√((σ/τ)/(ε_vac ε∞)), where ε_vac is the vacuum's permittivity. Carriers with a mass over 3 are left out. With a mean ε∞ of 3.88, at 300 K:

| Carriers | Per cm³ | Fermi level into the band (eV) | Mean σ/τ (10¹⁶ S/(m s)) | Plasma energy (eV) |
| --- | --- | --- | --- | --- |
| electrons | 10¹⁸ | −0.092 | 2.27 | 0.0169 |
| electrons | 10¹⁹ | −0.031 | 22.5 | 0.0533 |
| electrons | 10²⁰ | +0.047 | 208 | 0.162 |
| electrons | 10²¹ | +0.188 | 1340 | 0.411 |

### The Hall effect

With one kind of carrier alone, a Hall measurement gives n/r in place of the carriers' density n. With one time between collisions, the factor r is 1 for a single parabolic band, and departs from it where bands are warped or where light and heavy carriers conduct together. The sums were taken on a mesh of 75×63×63. For each carrier, S is the sum of v²(−∂f/∂E) along an axis, in 1/mₑ, and A is that of the slopes times the band's curvature in the plane of two axes, in 1/mₑ². For a field along axis 3, r₃ = A₁₂/(S₁S₂), and likewise for the others. None is given where the carriers would have to move along an axis with a mass over 3, since they would hop. A time that changes with energy would raise r.

For electrons, axes 1, 2 and 3 lie along (−0.16, 0.00, −0.99), (−0.99, 0.00, 0.16) and [−1 0 0].

| T (K) | Per cm³ | S₁ | S₂ | S₃ | A₂₃ | A₁₃ | A₁₂ | r₁ | r₂ | r₃ |
| --- | --- | --- | --- | --- | --- | --- | --- | --- | --- | --- |
| 300 | 10¹⁷ | 1.383 | 0.5685 | 0.4723 | 0.2771 | 0.6631 | 0.7927 | 1.03 | 1.02 | 1.01 |
| 300 | 10¹⁹ | 1.373 | 0.5605 | 0.4670 | 0.2704 | 0.6511 | 0.7754 | 1.03 | 1.02 | 1.01 |
| 300 | 10²⁰ | 1.288 | 0.4990 | 0.4265 | 0.2223 | 0.5592 | 0.6399 | 1.04 | 1.02 | 1.00 |
| 600 | 10¹⁷ | 1.067 | 0.4020 | 0.3512 | 0.1665 | 0.4114 | 0.4231 | 1.18 | 1.10 | 1.00 |
| 600 | 10¹⁹ | 1.061 | 0.3988 | 0.3488 | 0.1644 | 0.4066 | 0.4161 | 1.18 | 1.10 | 1.00 |
| 600 | 10²⁰ | 1.010 | 0.3730 | 0.3298 | 0.1478 | 0.3676 | 0.3588 | 1.20 | 1.10 | 0.97 |
| 900 | 10¹⁷ | 0.7870 | 0.2885 | 0.2568 | 0.1034 | 0.2528 | 0.2197 | 1.40 | 1.25 | 1.00 |
| 900 | 10¹⁹ | 0.7837 | 0.2871 | 0.2557 | 0.1026 | 0.2507 | 0.2170 | 1.40 | 1.25 | 1.00 |
| 900 | 10²⁰ | 0.7553 | 0.2750 | 0.2459 | 0.09571 | 0.2335 | 0.1939 | 1.42 | 1.26 | 0.97 |

### Limits

A mass's error bar is its largest change when a tenth of the k-points is left out of the fit. An error bar on a value with calculated scattering is its change on a coarser mesh. That covers the sampling alone, and not the functional or the model. The electrons' coupling to polar phonons is α = 4.5, and AMSET's rates are only of the first order in it, so their mobility from the Boltzmann equation is rough. At 300, 600 and 900 K the electrons' free path is no more than an atomic spacing, so the Boltzmann equation fails there, with all that rests on it. Spin–orbit coupling is left out of S3, though heavy elements make up much of a band edge in the run that relaxed the cell, so that side's mass is uncertain. No Boltzmann mobility is given for holes. The holes' conductivity mass is over 3 electron masses, so they would go only about an atomic spacing between collisions, and band transport doesn't describe them. Scattering by optical phonons' short-range forces, by other defects and by grain boundaries is left out, which makes a mobility too high. AMSET counts each collision with a polar phonon in full, though most only deflect a carrier slightly, which makes it too low. These mobilities are of carriers that stay in their bands. One that traps itself on a site hops in every direction, and its band's mobility then doesn't apply. AMSET can't tell whether that happens. Whether the crystal can be doped is a question for its defects.

Further known sources of error: the electrons' incomplete convergence.

## The gap against temperature of Cs3ReS3F in polymorph S3

Structure: S3 (Cm), 16 atoms

Atoms move even at 0 K, and that moves the band edges. The shift is found here by freezing the motion. In a supercell every phonon is given its root mean square amplitude at a temperature, with a random sign, and DFT gives the levels of that one arrangement. Each pattern of signs is calculated forward and reversed, which cancels every term that is odd in the displacements, and several patterns show how much is left of the cross terms between modes. The same signs serve at every temperature. Freezing the atoms is sound between levels that lie far more than a phonon's energy apart, and is rough for closer ones.

The levels are from VASP with r²SCAN+rVV10 at a cutoff of 500 eV. The density is summed at the one wave vector (¼, ¼, ¼) of the supercell, which can split degenerate levels a little, and the wave vectors of the band edges are added with no weight. The weighted point alone sets the Fermi level, so the occupations that VASP prints at the others mean nothing, and the edges are found by counting bands. Only differences from the same supercell at rest are used. A single edge's shift is measured from the cell's mean electrostatic potential, and only the gap's is free of that reference.

### The supercells and their phonons

A displaced supercell samples only the phonons whose waves fit it, so it should be wide in every direction. Among the multiples of the cell of its size, the roundest was taken, and a smaller one to show how much the size matters.

| Supercell | Atoms | Rows, in the cell's vectors | Lengths (Å) | Volume (Å³) |
| --- | --- | --- | --- | --- |
| Main | 80 | 1 −1 1; 1 0 −1; 2 1 1 | 12.99, 14.18, 15.41 | 2408 |
| Small | 32 | 1 0 1; 0 −1 −1; 1 1 0 | 8.75, 10.62, 11.25 | 963 |

The phonons come from PET-MAD, a potential learned from r²SCAN, which is the one meant here unless another is named, by displacements of 0.02 Å at DFT's lattice. Its atoms were first relaxed, and moved by at most 0.112 Å. The modes are then laid on DFT's own positions. The main supercell has 237 modes besides the translations, all real. Their frequencies in THz are:

```
0.35 0.66 0.66 0.67 0.67 0.79 0.79 0.83 0.83 1.02 1.02 1.04 1.04 1.06 1.06 1.09
1.09 1.12 1.15 1.15 1.15 1.15 1.18 1.22 1.24 1.24 1.28 1.28 1.30 1.30 1.33 1.33
1.37 1.37 1.39 1.43 1.47 1.47 1.48 1.48 1.54 1.56 1.56 1.59 1.59 1.59 1.59 1.62
1.62 1.70 1.71 1.71 1.75 1.75 1.77 1.78 1.78 1.84 1.84 1.87 1.88 1.88 1.89 1.89
1.91 1.91 1.91 1.97 1.97 1.97 1.97 2.00 2.01 2.01 2.02 2.02 2.03 2.08 2.08 2.09
2.09 2.13 2.13 2.13 2.17 2.17 2.22 2.22 2.24 2.28 2.28 2.30 2.30 2.30 2.33 2.33
2.39 2.44 2.52 2.52 2.61 2.61 2.67 2.67 2.69 2.74 2.74 2.77 2.77 2.79 2.79 2.97
3.02 3.02 3.10 3.10 3.13 3.15 3.17 3.17 3.18 3.18 3.41 3.68 3.68 3.84 3.84 3.90
3.90 3.97 3.97 4.04 4.04 4.05 4.12 4.12 4.15 4.15 4.16 4.20 4.20 4.29 4.30 4.30
4.34 4.34 4.36 4.38 4.38 4.41 4.41 4.42 4.53 4.53 4.54 4.54 4.59 4.63 4.68 4.68
4.69 4.69 4.74 4.76 4.78 4.78 4.80 4.80 4.82 4.82 4.88 4.89 4.89 4.94 4.94 5.01
5.01 5.05 5.12 5.12 5.13 5.13 5.14 5.16 5.16 5.19 5.19 5.21 5.27 5.27 5.31 5.31
5.43 5.43 5.48 5.62 5.62 5.82 5.82 5.96 5.96 6.06 7.01 7.01 7.07 7.07 7.22 11.91
11.91 11.93 11.93 12.06 12.13 12.13 12.16 12.16 12.34 12.37 12.42 12.42 12.43 12.43 12.55 12.55
12.60 12.60 12.72 12.76 12.76 12.77 12.82 12.82 12.91 12.91 13.05 13.12 13.12
```

A mode of angular frequency ω has the mean square amplitude σ² = (ħ/2ω) coth(ħω/2kT), in coordinates weighted by the square root of the mass. Summed over the modes, that gives each element's root mean square displacement along one axis, in pm:

| T (K) | F | S | Cs | Re |
| --- | --- | --- | --- | --- |
| 0 | 8.0 | 6.2 | 4.9 | 3.3 |
| 75 | 9.1 | 8.2 | 8.2 | 4.9 |
| 150 | 11.4 | 10.7 | 11.3 | 6.7 |
| 300 | 15.5 | 14.8 | 15.9 | 9.4 |
| 600 | 21.7 | 20.8 | 22.5 | 13.2 |

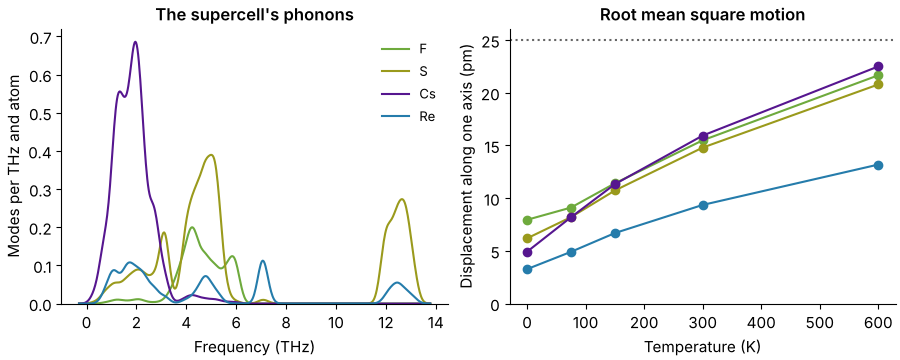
The phonons from which the supercell of 80 atoms is displaced, divided among the elements by their shares of each mode's kinetic energy (left), and each element's harmonic motion (right). Temperatures at which any element passes the dotted line aren't used.

Harmonic motion is taken as a guide only up to 25 pm, and the supercells are displaced as at 0, 300 and 600 K.

### The main supercell, of 80 atoms

At rest its 670 electrons fill 335 bands. VASP's settings, its cycles and its levels round the gap were:

```
ENCUT = 500
EDIFF = 2.4e-05
NBANDS = 407
ISMEAR = 0
SIGMA = 0.02
METAGGA = R2SCAN
LUSE_VDW = True
BPARAM = 11.95
CPARAM = 0.0093
ISYM = -1
```

```
       N       E                     dE             d eps       ncg     rms          rms(c)
DAV:   1    -0.171046303572E+04   -0.17105E+04   -0.18903E+01  2745   0.986E+00    0.536E+01
DAV:   2    -0.171028655577E+04    0.17648E+00   -0.22481E+00  3870   0.397E+00    0.338E+01
DAV:   3    -0.171436260709E+04   -0.40761E+01   -0.92972E+00  3060   0.596E+00    0.227E+01
DAV:   4    -0.170946192381E+04    0.49007E+01   -0.39642E+00  3120   0.427E+00    0.120E+01
DAV:   5    -0.170998899172E+04   -0.52707E+00   -0.16356E+00  3165   0.166E+00    0.730E+00
DAV:   6    -0.170999327471E+04   -0.42830E-02   -0.15718E-01  3840   0.735E-01    0.558E+00
DAV:   7    -0.170999755477E+04   -0.42801E-02   -0.28091E-02  3030   0.366E-01    0.169E+00
DAV:   8    -0.170998783255E+04    0.97222E-02   -0.18674E-02  3285   0.383E-01    0.899E-01
DAV:   9    -0.170998711679E+04    0.71576E-03   -0.62013E-03  3075   0.174E-01    0.103E+00
DAV:  10    -0.170998716983E+04   -0.53040E-04   -0.16025E-03  3255   0.698E-02    0.580E-01
DAV:  11    -0.170998715219E+04    0.17644E-04   -0.19867E-04  3000   0.260E-02    0.519E-01
DAV:  12    -0.170998715057E+04    0.16202E-05   -0.39483E-05  2070   0.184E-02
   1 F= -.17099872E+04 E0= -.17099872E+04  d E =-.204096E-40
```

```
 k-point     2 :       0.0000    0.0000   -0.5000
  band No.  band energies     occupation
    330       2.9400      2.00000
    331       2.9615      2.00000
    332       2.9616      2.00000
    333       3.0825      2.00000
    334       3.0826      2.00000
    335       3.1799      2.00000
    336       4.6709      0.00000
    337       4.6711      0.00000
    338       4.7417      0.00000
    339       4.7418      0.00000
    340       4.8122      0.00000
    341       4.8468      0.00000
 k-point     3 :      -0.5000    0.0000   -0.5000
  band No.  band energies     occupation
    330       2.9173      2.00000
    331       2.9211      2.00000
    332       3.0285      2.00000
    333       3.0286      2.00000
    334       3.1482      2.00000
    335       3.1483      2.00000
    336       4.4360      0.00000
    337       4.7659      0.00000
    338       4.7663      0.00000
    339       4.7827      0.00000
    340       4.7829      0.00000
    341       4.8674      0.00000
```

In the supercell's zone the valence edge lies at (0, 0, −0.5), and the conduction edge at (−0.5, 0, −0.5). The gap at rest is 4.4360 − 3.1799 = 1.2561 eV, the energy is −1709.9872 eV, and the root mean square force 0.004 eV/Å.

Vibrations mix levels that are closer than a phonon's energy, which here reaches 54 meV. So each edge is followed as the mean of a group of levels, cut off at the widest spacing that starts within 54 meV of the edge and ends beyond 35 meV. That is one level for the valence edge, at 3.1799 eV, and one level for the conduction edge, at 4.4360 eV. Their separation at rest is 1.2561 eV, and its change is taken as the gap's shift.

#### Main supercell at 0 K

Pattern 1, forward: 14 cycles, energy −1708.7783 eV, root mean square force 0.433 eV/Å.

```
 k-point     2 :       0.0000    0.0000   -0.5000
  band No.  band energies     occupation
    330       2.9582      2.00000
    331       3.0099      2.00000
    332       3.0700      2.00000
    333       3.0762      2.00000
    334       3.1323      2.00000
    335       3.2467      2.00000
    336       4.5984      0.00000
    337       4.6604      0.00000
    338       4.7610      0.00000
    339       4.7698      0.00000
    340       4.8050      0.00000
    341       4.8253      0.00000
 k-point     3 :      -0.5000    0.0000   -0.5000
  band No.  band energies     occupation
    330       2.9502      2.00000
    331       3.0283      2.00000
    332       3.0551      2.00000
    333       3.0920      2.00000
    334       3.1441      2.00000
    335       3.2404      2.00000
    336       4.4503      0.00000
    337       4.6765      0.00000
    338       4.7475      0.00000
    339       4.7711      0.00000
    340       4.7998      0.00000
    341       4.8482      0.00000
```

Pattern 1, reversed: 14 cycles, energy −1708.8117 eV, root mean square force 0.411 eV/Å.

```
 k-point     2 :       0.0000    0.0000   -0.5000
  band No.  band energies     occupation
    330       2.8656      2.00000
    331       2.9434      2.00000
    332       2.9530      2.00000
    333       3.0577      2.00000
    334       3.0804      2.00000
    335       3.2065      2.00000
    336       4.5114      0.00000
    337       4.5714      0.00000
    338       4.6771      0.00000
    339       4.7056      0.00000
    340       4.7425      0.00000
    341       4.7912      0.00000
 k-point     3 :      -0.5000    0.0000   -0.5000
  band No.  band energies     occupation
    330       2.8419      2.00000
    331       2.9379      2.00000
    332       2.9898      2.00000
    333       3.0282      2.00000
    334       3.1070      2.00000
    335       3.2004      2.00000
    336       4.3584      0.00000
    337       4.6184      0.00000
    338       4.6769      0.00000
    339       4.6909      0.00000
    340       4.7554      0.00000
    341       4.7774      0.00000
```

Pattern 2, forward: 14 cycles, energy −1708.7832 eV, root mean square force 0.433 eV/Å.

```
 k-point     2 :       0.0000    0.0000   -0.5000
  band No.  band energies     occupation
    330       2.9255      2.00000
    331       2.9667      2.00000
    332       3.0654      2.00000
    333       3.0945      2.00000
    334       3.1381      2.00000
    335       3.2544      2.00000
    336       4.5945      0.00000
    337       4.6730      0.00000
    338       4.7048      0.00000
    339       4.7951      0.00000
    340       4.8205      0.00000
    341       4.8409      0.00000
 k-point     3 :      -0.5000    0.0000   -0.5000
  band No.  band energies     occupation
    330       2.9327      2.00000
    331       2.9723      2.00000
    332       3.0715      2.00000
    333       3.0958      2.00000
    334       3.1494      2.00000
    335       3.2525      2.00000
    336       4.4323      0.00000
    337       4.6730      0.00000
    338       4.7765      0.00000
    339       4.7995      0.00000
    340       4.8390      0.00000
    341       4.8430      0.00000
```

Pattern 2, reversed: 14 cycles, energy −1708.7434 eV, root mean square force 0.447 eV/Å.

```
 k-point     2 :       0.0000    0.0000   -0.5000
  band No.  band energies     occupation
    330       2.9093      2.00000
    331       2.9718      2.00000
    332       3.0241      2.00000
    333       3.0533      2.00000
    334       3.1408      2.00000
    335       3.2057      2.00000
    336       4.4954      0.00000
    337       4.6193      0.00000
    338       4.6843      0.00000
    339       4.7067      0.00000
    340       4.7487      0.00000
    341       4.7980      0.00000
 k-point     3 :      -0.5000    0.0000   -0.5000
  band No.  band energies     occupation
    330       2.9237      2.00000
    331       2.9824      2.00000
    332       3.0077      2.00000
    333       3.0638      2.00000
    334       3.1543      2.00000
    335       3.1944      2.00000
    336       4.3754      0.00000
    337       4.6000      0.00000
    338       4.6973      0.00000
    339       4.7338      0.00000
    340       4.7784      0.00000
    341       4.7848      0.00000
```

Pattern 3, forward: 15 cycles, energy −1708.7843 eV, root mean square force 0.438 eV/Å.

```
 k-point     2 :       0.0000    0.0000   -0.5000
  band No.  band energies     occupation
    330       2.9876      2.00000
    331       3.0191      2.00000
    332       3.0410      2.00000
    333       3.0975      2.00000
    334       3.1402      2.00000
    335       3.2257      2.00000
    336       4.6496      0.00000
    337       4.6994      0.00000
    338       4.7415      0.00000
    339       4.7687      0.00000
    340       4.8018      0.00000
    341       4.8398      0.00000
 k-point     3 :      -0.5000    0.0000   -0.5000
  band No.  band energies     occupation
    330       2.9813      2.00000
    331       3.0321      2.00000
    332       3.0526      2.00000
    333       3.0807      2.00000
    334       3.1781      2.00000
    335       3.2084      2.00000
    336       4.4593      0.00000
    337       4.7402      0.00000
    338       4.7595      0.00000
    339       4.7904      0.00000
    340       4.8106      0.00000
    341       4.8537      0.00000
```

Pattern 3, reversed: 15 cycles, energy −1708.7734 eV, root mean square force 0.420 eV/Å.

```
 k-point     2 :       0.0000    0.0000   -0.5000
  band No.  band energies     occupation
    330       2.8948      2.00000
    331       2.8981      2.00000
    332       2.9483      2.00000
    333       3.0571      2.00000
    334       3.0604      2.00000
    335       3.1655      2.00000
    336       4.5417      0.00000
    337       4.6088      0.00000
    338       4.6827      0.00000
    339       4.7113      0.00000
    340       4.7264      0.00000
    341       4.7412      0.00000
 k-point     3 :      -0.5000    0.0000   -0.5000
  band No.  band energies     occupation
    330       2.8738      2.00000
    331       2.8981      2.00000
    332       2.9736      2.00000
    333       3.0232      2.00000
    334       3.1013      2.00000
    335       3.1529      2.00000
    336       4.3866      0.00000
    337       4.6197      0.00000
    338       4.6927      0.00000
    339       4.7055      0.00000
    340       4.7220      0.00000
    341       4.7925      0.00000
```

| Pattern | Separation, forward (eV) | Reversed (eV) | Their mean (eV) | Less that at rest (meV) | Valence edge's shift (meV) | Conduction edge's shift (meV) |
| --- | --- | --- | --- | --- | --- | --- |
| 1 | 1.2036 | 1.1519 | 1.1777 | −78.4 | +46.7 | −31.6 |
| 2 | 1.1779 | 1.1697 | 1.1738 | −82.3 | +50.2 | −32.1 |
| 3 | 1.2336 | 1.2211 | 1.2273 | −28.8 | +15.7 | −13.0 |

The mean shift of the gap is −63.1 meV, with a standard error of 17.2 meV over the 3 patterns.

#### Main supercell at 300 K

Pattern 1, forward: 15 cycles, energy −1705.9548 eV, root mean square force 0.555 eV/Å.

```
 k-point     2 :       0.0000    0.0000   -0.5000
  band No.  band energies     occupation
    330       2.9576      2.00000
    331       2.9721      2.00000
    332       3.0599      2.00000
    333       3.0667      2.00000
    334       3.1041      2.00000
    335       3.1853      2.00000
    336       4.4856      0.00000
    337       4.5325      0.00000
    338       4.6706      0.00000
    339       4.6990      0.00000
    340       4.7500      0.00000
    341       4.7668      0.00000
 k-point     3 :      -0.5000    0.0000   -0.5000
  band No.  band energies     occupation
    330       2.9414      2.00000
    331       2.9855      2.00000
    332       3.0550      2.00000
    333       3.0836      2.00000
    334       3.1092      2.00000
    335       3.1834      2.00000
    336       4.4154      0.00000
    337       4.5073      0.00000
    338       4.6610      0.00000
    339       4.6957      0.00000
    340       4.7385      0.00000
    341       4.7444      0.00000
```

Pattern 1, reversed: 15 cycles, energy −1706.1720 eV, root mean square force 0.550 eV/Å.

```
 k-point     2 :       0.0000    0.0000   -0.5000
  band No.  band energies     occupation
    330       2.8370      2.00000
    331       2.9213      2.00000
    332       2.9521      2.00000
    333       3.0777      2.00000
    334       3.0882      2.00000
    335       3.2378      2.00000
    336       4.4182      0.00000
    337       4.4498      0.00000
    338       4.5553      0.00000
    339       4.6575      0.00000
    340       4.6960      0.00000
    341       4.7309      0.00000
 k-point     3 :      -0.5000    0.0000   -0.5000
  band No.  band energies     occupation
    330       2.8114      2.00000
    331       2.9316      2.00000
    332       2.9778      2.00000
    333       3.0535      2.00000
    334       3.1056      2.00000
    335       3.2360      2.00000
    336       4.2822      0.00000
    337       4.5037      0.00000
    338       4.5813      0.00000
    339       4.6302      0.00000
    340       4.6734      0.00000
    341       4.7276      0.00000
```

Pattern 2, forward: 13 cycles, energy −1706.2074 eV, root mean square force 0.559 eV/Å.

```
 k-point     2 :       0.0000    0.0000   -0.5000
  band No.  band energies     occupation
    330       2.8958      2.00000
    331       2.9255      2.00000
    332       3.0427      2.00000
    333       3.1331      2.00000
    334       3.1624      2.00000
    335       3.3510      2.00000
    336       4.5065      0.00000
    337       4.6006      0.00000
    338       4.6527      0.00000
    339       4.7316      0.00000
    340       4.7664      0.00000
    341       4.7783      0.00000
 k-point     3 :      -0.5000    0.0000   -0.5000
  band No.  band energies     occupation
    330       2.8928      2.00000
    331       2.9263      2.00000
    332       3.0519      2.00000
    333       3.1345      2.00000
    334       3.1685      2.00000
    335       3.3556      2.00000
    336       4.3843      0.00000
    337       4.5945      0.00000
    338       4.7244      0.00000
    339       4.7382      0.00000
    340       4.7534      0.00000
    341       4.7874      0.00000
```

Pattern 2, reversed: 13 cycles, energy −1705.7159 eV, root mean square force 0.619 eV/Å.

```
 k-point     2 :       0.0000    0.0000   -0.5000
  band No.  band energies     occupation
    330       2.9230      2.00000
    331       3.0044      2.00000
    332       3.0729      2.00000
    333       3.1030      2.00000
    334       3.1624      2.00000
    335       3.2123      2.00000
    336       4.2763      0.00000
    337       4.4890      0.00000
    338       4.5736      0.00000
    339       4.6434      0.00000
    340       4.6894      0.00000
    341       4.7221      0.00000
 k-point     3 :      -0.5000    0.0000   -0.5000
  band No.  band energies     occupation
    330       2.9214      2.00000
    331       3.0149      2.00000
    332       3.0609      2.00000
    333       3.1146      2.00000
    334       3.1631      2.00000
    335       3.2126      2.00000
    336       4.2572      0.00000
    337       4.4261      0.00000
    338       4.5583      0.00000
    339       4.6581      0.00000
    340       4.6802      0.00000
    341       4.7201      0.00000
```

Pattern 3, forward: 13 cycles, energy −1706.0553 eV, root mean square force 0.564 eV/Å.

```
 k-point     2 :       0.0000    0.0000   -0.5000
  band No.  band energies     occupation
    330       2.9735      2.00000
    331       3.0652      2.00000
    332       3.0704      2.00000
    333       3.1370      2.00000
    334       3.1498      2.00000
    335       3.2528      2.00000
    336       4.5162      0.00000
    337       4.6111      0.00000
    338       4.6373      0.00000
    339       4.6794      0.00000
    340       4.7288      0.00000
    341       4.7343      0.00000
 k-point     3 :      -0.5000    0.0000   -0.5000
  band No.  band energies     occupation
    330       2.9693      2.00000
    331       3.0516      2.00000
    332       3.0905      2.00000
    333       3.1477      2.00000
    334       3.1555      2.00000
    335       3.2541      2.00000
    336       4.4189      0.00000
    337       4.6174      0.00000
    338       4.6458      0.00000
    339       4.6496      0.00000
    340       4.7147      0.00000
    341       4.7462      0.00000
```

Pattern 3, reversed: 14 cycles, energy −1706.0128 eV, root mean square force 0.569 eV/Å.

```
 k-point     2 :       0.0000    0.0000   -0.5000
  band No.  band energies     occupation
    330       2.8695      2.00000
    331       2.9251      2.00000
    332       2.9663      2.00000
    333       3.0331      2.00000
    334       3.0689      2.00000
    335       3.2310      2.00000
    336       4.3544      0.00000
    337       4.4925      0.00000
    338       4.5605      0.00000
    339       4.5776      0.00000
    340       4.5911      0.00000
    341       4.7135      0.00000
 k-point     3 :      -0.5000    0.0000   -0.5000
  band No.  band energies     occupation
    330       2.8820      2.00000
    331       2.9281      2.00000
    332       2.9799      2.00000
    333       3.0070      2.00000
    334       3.0949      2.00000
    335       3.2253      2.00000
    336       4.3051      0.00000
    337       4.4523      0.00000
    338       4.5219      0.00000
    339       4.5765      0.00000
    340       4.6425      0.00000
    341       4.7083      0.00000
```

| Pattern | Separation, forward (eV) | Reversed (eV) | Their mean (eV) | Less that at rest (meV) | Valence edge's shift (meV) | Conduction edge's shift (meV) |
| --- | --- | --- | --- | --- | --- | --- |
| 1 | 1.2301 | 1.0444 | 1.1372 | −118.9 | +31.6 | −87.2 |
| 2 | 1.0333 | 1.0449 | 1.0391 | −217.0 | +101.8 | −115.2 |
| 3 | 1.1661 | 1.0741 | 1.1201 | −136.0 | +62.0 | −74.0 |

The mean shift of the gap is −157.3 meV, with a standard error of 30.3 meV over the 3 patterns.

#### Main supercell at 600 K

Pattern 1, forward: 15 cycles, energy −1701.7193 eV, root mean square force 0.777 eV/Å.

```
 k-point     2 :       0.0000    0.0000   -0.5000
  band No.  band energies     occupation
    330       2.9431      2.00000
    331       2.9549      2.00000
    332       3.0451      2.00000
    333       3.0693      2.00000
    334       3.1315      2.00000
    335       3.1852      2.00000
    336       4.3034      0.00000
    337       4.4435      0.00000
    338       4.5633      0.00000
    339       4.6058      0.00000
    340       4.6600      0.00000
    341       4.6927      0.00000
 k-point     3 :      -0.5000    0.0000   -0.5000
  band No.  band energies     occupation
    330       2.9284      2.00000
    331       2.9723      2.00000
    332       3.0379      2.00000
    333       3.0853      2.00000
    334       3.1284      2.00000
    335       3.1895      2.00000
    336       4.3001      0.00000
    337       4.3842      0.00000
    338       4.5552      0.00000
    339       4.6112      0.00000
    340       4.6391      0.00000
    341       4.6658      0.00000
```

Pattern 1, reversed: 13 cycles, energy −1702.2796 eV, root mean square force 0.771 eV/Å.

```
 k-point     2 :       0.0000    0.0000   -0.5000
  band No.  band energies     occupation
    330       2.7898      2.00000
    331       2.8658      2.00000
    332       2.9399      2.00000
    333       3.0676      2.00000
    334       3.0825      2.00000
    335       3.2591      2.00000
    336       4.2942      0.00000
    337       4.3120      0.00000
    338       4.4123      0.00000
    339       4.5659      0.00000
    340       4.6117      0.00000
    341       4.6500      0.00000
 k-point     3 :      -0.5000    0.0000   -0.5000
  band No.  band energies     occupation
    330       2.7649      2.00000
    331       2.8943      2.00000
    332       2.9431      2.00000
    333       3.0587      2.00000
    334       3.0894      2.00000
    335       3.2585      2.00000
    336       4.1813      0.00000
    337       4.3592      0.00000
    338       4.4375      0.00000
    339       4.5312      0.00000
    340       4.5888      0.00000
    341       4.6508      0.00000
```

Pattern 2, forward: 15 cycles, energy −1702.5069 eV, root mean square force 0.771 eV/Å.

```
 k-point     2 :       0.0000    0.0000   -0.5000
  band No.  band energies     occupation
    330       2.8774      2.00000
    331       2.9013      2.00000
    332       3.0291      2.00000
    333       3.1533      2.00000
    334       3.1781      2.00000
    335       3.4305      2.00000
    336       4.3970      0.00000
    337       4.5234      0.00000
    338       4.5907      0.00000
    339       4.6651      0.00000
    340       4.6799      0.00000
    341       4.6973      0.00000
 k-point     3 :      -0.5000    0.0000   -0.5000
  band No.  band energies     occupation
    330       2.8713      2.00000
    331       2.8972      2.00000
    332       3.0386      2.00000
    333       3.1480      2.00000
    334       3.1905      2.00000
    335       3.4378      2.00000
    336       4.3218      0.00000
    337       4.4979      0.00000
    338       4.6339      0.00000
    339       4.6474      0.00000
    340       4.6885      0.00000
    341       4.7143      0.00000
```

Pattern 2, reversed: 15 cycles, energy −1701.1708 eV, root mean square force 0.872 eV/Å.

```
 k-point     2 :       0.0000    0.0000   -0.5000
  band No.  band energies     occupation
    330       2.9381      2.00000
    331       3.0461      2.00000
    332       3.1055      2.00000
    333       3.1372      2.00000
    334       3.2099      2.00000
    335       3.2529      2.00000
    336       4.0523      0.00000
    337       4.3341      0.00000
    338       4.4420      0.00000
    339       4.5657      0.00000
    340       4.6174      0.00000
    341       4.6541      0.00000
 k-point     3 :      -0.5000    0.0000   -0.5000
  band No.  band energies     occupation
    330       2.9344      2.00000
    331       3.0540      2.00000
    332       3.1007      2.00000
    333       3.1426      2.00000
    334       3.2089      2.00000
    335       3.2581      2.00000
    336       4.0552      0.00000
    337       4.2997      0.00000
    338       4.4229      0.00000
    339       4.5422      0.00000
    340       4.6284      0.00000
    341       4.6417      0.00000
```

Pattern 3, forward: 15 cycles, energy −1702.0373 eV, root mean square force 0.778 eV/Å.

```
 k-point     2 :       0.0000    0.0000   -0.5000
  band No.  band energies     occupation
    330       2.9528      2.00000
    331       3.0618      2.00000
    332       3.1453      2.00000
    333       3.1637      2.00000
    334       3.2332      2.00000
    335       3.2951      2.00000
    336       4.4032      0.00000
    337       4.5049      0.00000
    338       4.5448      0.00000
    339       4.6017      0.00000
    340       4.6333      0.00000
    341       4.6665      0.00000
 k-point     3 :      -0.5000    0.0000   -0.5000
  band No.  band energies     occupation
    330       2.9574      2.00000
    331       3.0545      2.00000
    332       3.1567      2.00000
    333       3.1720      2.00000
    334       3.2358      2.00000
    335       3.2995      2.00000
    336       4.3602      0.00000
    337       4.5073      0.00000
    338       4.5301      0.00000
    339       4.5654      0.00000
    340       4.6286      0.00000
    341       4.6553      0.00000
```

Pattern 3, reversed: 12 cycles, energy −1701.8214 eV, root mean square force 0.827 eV/Å.

```
 k-point     2 :       0.0000    0.0000   -0.5000
  band No.  band energies     occupation
    330       2.8808      2.00000
    331       2.9204      2.00000
    332       2.9641      2.00000
    333       3.0078      2.00000
    334       3.0699      2.00000
    335       3.2765      2.00000
    336       4.1593      0.00000
    337       4.3146      0.00000
    338       4.4214      0.00000
    339       4.4678      0.00000
    340       4.4864      0.00000
    341       4.6276      0.00000
 k-point     3 :      -0.5000    0.0000   -0.5000
  band No.  band energies     occupation
    330       2.8972      2.00000
    331       2.9197      2.00000
    332       2.9670      2.00000
    333       2.9979      2.00000
    334       3.0882      2.00000
    335       3.2738      2.00000
    336       4.1556      0.00000
    337       4.2959      0.00000
    338       4.3755      0.00000
    339       4.4285      0.00000
    340       4.5391      0.00000
    341       4.6228      0.00000
```

| Pattern | Separation, forward (eV) | Reversed (eV) | Their mean (eV) | Less that at rest (meV) | Valence edge's shift (meV) | Conduction edge's shift (meV) |
| --- | --- | --- | --- | --- | --- | --- |
| 1 | 1.1149 | 0.9222 | 1.0185 | −237.6 | +42.3 | −195.3 |
| 2 | 0.8913 | 0.8023 | 0.8468 | −409.3 | +161.8 | −247.5 |
| 3 | 1.0651 | 0.8791 | 0.9721 | −284.0 | +105.9 | −178.1 |

The mean shift of the gap is −310.3 meV, with a standard error of 51.3 meV over the 3 patterns.

### The small supercell, of 32 atoms

At rest its 268 electrons fill 134 bands. VASP's settings, its cycles and its levels round the gap were:

```
ENCUT = 500
EDIFF = 9.6e-06
NBANDS = 163
ISMEAR = 0
SIGMA = 0.02
METAGGA = R2SCAN
LUSE_VDW = True
BPARAM = 11.95
CPARAM = 0.0093
ISYM = -1
```

```
       N       E                     dE             d eps       ncg     rms          rms(c)
DAV:   1    -0.686894799375E+03   -0.68689E+03   -0.44337E+01   984   0.336E+01    0.280E+01
DAV:   2    -0.684018851664E+03    0.28759E+01   -0.17694E+01   880   0.175E+01    0.286E+01
DAV:   3    -0.684030974420E+03   -0.12123E-01   -0.22048E+00   784   0.400E+00    0.256E+01
DAV:   4    -0.684985889117E+03   -0.95491E+00   -0.20182E+00  1040   0.611E+00    0.142E+01
DAV:   5    -0.684093016775E+03    0.89287E+00   -0.18614E+00   752   0.400E+00    0.913E+00
DAV:   6    -0.684065529399E+03    0.27487E-01   -0.72220E-01   888   0.269E+00    0.492E+00
DAV:   7    -0.684031681257E+03    0.33848E-01   -0.11325E-01   888   0.108E+00    0.398E+00
DAV:   8    -0.684037644832E+03   -0.59636E-02   -0.35809E-02   880   0.588E-01    0.237E+00
DAV:   9    -0.684030416204E+03    0.72286E-02   -0.27601E-02  1024   0.691E-01    0.215E+00
DAV:  10    -0.684028675139E+03    0.17411E-02   -0.12254E-02   944   0.453E-01    0.178E+00
DAV:  11    -0.684028697219E+03   -0.22080E-04   -0.18702E-03   856   0.152E-01    0.386E-01
DAV:  12    -0.684028597957E+03    0.99262E-04   -0.24085E-04   736   0.770E-02    0.223E-01
DAV:  13    -0.684028567608E+03    0.30349E-04   -0.21285E-04   680   0.447E-02    0.406E-01
DAV:  14    -0.684028553101E+03    0.14507E-04   -0.11455E-04   816   0.418E-02    0.212E-01
DAV:  15    -0.684028539725E+03    0.13376E-04   -0.25140E-05   496   0.228E-02    0.955E-02
DAV:  16    -0.684028532844E+03    0.68815E-05   -0.71144E-06   400   0.187E-02
   1 F= -.68402853E+03 E0= -.68402853E+03  d E =-.155863E-59
```

```
 k-point     2 :       0.0000   -0.5000   -0.5000
  band No.  band energies     occupation
    129       2.0370      2.00000
    130       2.0804      2.00000
    131       2.7633      2.00000
    132       2.9185      2.00000
    133       2.9385      2.00000
    134       3.1772      2.00000
    135       4.4350      0.00000
    136       4.8115      0.00000
    137       4.8874      0.00000
    138       4.9977      0.00000
    139       5.0125      0.00000
    140       5.0286      0.00000
```

In the supercell's zone the valence edge lies at (0, −0.5, −0.5), and the conduction edge at (0, −0.5, −0.5). The gap at rest is 4.4350 − 3.1772 = 1.2578 eV, the energy is −684.0285 eV, and the root mean square force 0.009 eV/Å.

Vibrations mix levels that are closer than a phonon's energy, which here reaches 54 meV. So each edge is followed as the mean of a group of levels, cut off at the widest spacing that starts within 54 meV of the edge and ends beyond 35 meV. That is one level for the valence edge, at 3.1772 eV, and one level for the conduction edge, at 4.4350 eV. Their separation at rest is 1.2578 eV, and its change is taken as the gap's shift.

#### Small supercell at 300 K

Pattern 1, forward: 14 cycles, energy −682.6095 eV, root mean square force 0.560 eV/Å.

```
 k-point     2 :       0.0000   -0.5000   -0.5000
  band No.  band energies     occupation
    129       2.0581      2.00000
    130       2.2377      2.00000
    131       2.7062      2.00000
    132       2.8386      2.00000
    133       2.9849      2.00000
    134       3.2503      2.00000
    135       4.4147      0.00000
    136       4.8003      0.00000
    137       4.8661      0.00000
    138       4.9273      0.00000
    139       5.0478      0.00000
    140       5.0594      0.00000
```

Pattern 1, reversed: 12 cycles, energy −682.2243 eV, root mean square force 0.618 eV/Å.

```
 k-point     2 :       0.0000   -0.5000   -0.5000
  band No.  band energies     occupation
    129       2.0101      2.00000
    130       2.1838      2.00000
    131       2.7537      2.00000
    132       2.8024      2.00000
    133       2.9696      2.00000
    134       3.0473      2.00000
    135       4.3667      0.00000
    136       4.6429      0.00000
    137       4.6945      0.00000
    138       4.8363      0.00000
    139       4.8674      0.00000
    140       4.9167      0.00000
```

Pattern 2, forward: 12 cycles, energy −682.1095 eV, root mean square force 0.626 eV/Å.

```
 k-point     2 :       0.0000   -0.5000   -0.5000
  band No.  band energies     occupation
    129       1.9769      2.00000
    130       2.1858      2.00000
    131       2.6056      2.00000
    132       2.7701      2.00000
    133       2.9000      2.00000
    134       3.0046      2.00000
    135       4.3187      0.00000
    136       4.4497      0.00000
    137       4.5872      0.00000
    138       4.7791      0.00000
    139       4.8370      0.00000
    140       4.8867      0.00000
```

Pattern 2, reversed: 12 cycles, energy −682.5463 eV, root mean square force 0.515 eV/Å.

```
 k-point     2 :       0.0000   -0.5000   -0.5000
  band No.  band energies     occupation
    129       2.1109      2.00000
    130       2.2884      2.00000
    131       2.7928      2.00000
    132       2.8949      2.00000
    133       2.9581      2.00000
    134       3.2942      2.00000
    135       4.4215      0.00000
    136       4.7262      0.00000
    137       4.8583      0.00000
    138       4.9248      0.00000
    139       4.9840      0.00000
    140       5.0194      0.00000
```

| Pattern | Separation, forward (eV) | Reversed (eV) | Their mean (eV) | Less that at rest (meV) | Valence edge's shift (meV) | Conduction edge's shift (meV) |
| --- | --- | --- | --- | --- | --- | --- |
| 1 | 1.1644 | 1.3194 | 1.2419 | −15.9 | −28.4 | −44.3 |
| 2 | 1.3141 | 1.1273 | 1.2207 | −37.1 | −27.8 | −64.9 |

The mean shift of the gap is −26.5 meV, with a standard error of 10.6 meV over the 2 patterns.

### Wider groups of levels

Displacements also make the edge's levels repel those a little further out. That narrows the gap in the real crystal too, but a supercell holds only a few of those levels, and one that happens to lie close can push far too hard. In a flat band the outermost level is also just that of the site which the displacements favour most. The mean of a wider group, cut off at the widest spacing between 0.15 and 0.35 eV from the edge, has none of these effects among its own levels, real or not, though it keeps those with deeper ones, and may take in other bands that move differently. Its difference from the edge's own shift is counted as an error. In the main supercell the wide groups have 3 and 1 of the valence and conduction levels, whose means lie 1.3210 eV apart at rest. In the small supercell the wide groups have 1 and 1 of the valence and conduction levels, whose means lie 1.2578 eV apart at rest.

| Supercell | T (K) | Pattern | Separation, forward (eV) | Reversed (eV) | Their mean less that at rest (meV) |
| --- | --- | --- | --- | --- | --- |
| Main | 0 | 1 | 1.2986 | 1.2435 | −49.9 |
| Main | 0 | 2 | 1.2700 | 1.2421 | −65.0 |
| Main | 0 | 3 | 1.3048 | 1.2923 | −22.5 |
| Main | 300 | 1 | 1.2967 | 1.1476 | −98.8 |
| Main | 300 | 2 | 1.1688 | 1.0980 | −187.6 |
| Main | 300 | 3 | 1.2390 | 1.1941 | −104.4 |
| Main | 600 | 1 | 1.1714 | 1.0449 | −212.8 |
| Main | 600 | 2 | 1.0678 | 0.8552 | −359.5 |
| Main | 600 | 3 | 1.1295 | 1.0375 | −237.5 |
| Small | 300 | 1 | 1.1644 | 1.3194 | −15.9 |
| Small | 300 | 2 | 1.3141 | 1.1273 | −37.1 |

### The amplitudes against DFT's forces

The displaced supercells also test the amplitudes. DFT's forces F do the work W = −F·u against the displacements u, which for harmonic motion is twice the energy E above rest. So 2E − W/2 is the quadratic part of DFT's energy, which should equal the potential's harmonic energy, and W/2 − E is the quartic part.

| T (K) | Pattern | Potential's harmonic energy (eV) | E, mean of the pair (eV) | W, mean of the pair (eV) | Quadratic part (eV) | Quartic part (eV) |
| --- | --- | --- | --- | --- | --- | --- |
| 0 | 1 | 1.049 | 1.192 | 2.397 | 1.186 | 0.006 |
| 0 | 2 | 1.049 | 1.224 | 2.458 | 1.219 | 0.005 |
| 0 | 3 | 1.049 | 1.208 | 2.435 | 1.199 | 0.009 |
| 300 | 1 | 3.254 | 3.924 | 8.299 | 3.698 | 0.226 |
| 300 | 2 | 3.254 | 4.025 | 8.467 | 3.817 | 0.208 |
| 300 | 3 | 3.254 | 3.953 | 8.379 | 3.716 | 0.237 |
| 600 | 1 | 6.225 | 7.988 | 17.867 | 7.042 | 0.946 |
| 600 | 2 | 6.225 | 8.148 | 18.064 | 7.265 | 0.884 |
| 600 | 3 | 6.225 | 8.058 | 18.117 | 7.057 | 1.001 |

The mean work over twice the potential's mean harmonic energy is r = 1.158 at 0 K, r = 1.288 at 300 K and r = 1.447 at 600 K. A ratio above 1, from either part, means that DFT's own amplitudes would be smaller. Their squares, and with them the shift, go as 1/√r at 0 K and nearer to 1/r when warm.

### Along molecular dynamics at 300 K

Harmonic displacements can strain bonds that real motion would keep, both because they run in straight lines and because the potential's modes are laid on DFT's positions, which aren't quite its own. As a check, the main supercell was also run by classical Langevin dynamics in PET-MAD at the static lattice, in steps of 3 fs. Every atom was given a mass of 30 u, which leaves classical averages over positions unchanged. This has the potential's full anharmonicity, and no zero-point motion. The shifts are measured from the potential's own structure at rest, which cancels part of its error in the structure. In DFT that structure lies +0.484 eV from the one used above, with a root mean square force of 0.130 eV/Å, and its levels were:

```
 k-point     2 :       0.0000    0.0000   -0.5000
  band No.  band energies     occupation
    330       2.9856      2.00000
    331       2.9858      2.00000
    332       3.0139      2.00000
    333       3.1705      2.00000
    334       3.1706      2.00000
    335       3.2659      2.00000
    336       4.5899      0.00000
    337       4.5900      0.00000
    338       4.6625      0.00000
    339       4.6626      0.00000
    340       4.7045      0.00000
    341       4.7885      0.00000
 k-point     3 :      -0.5000    0.0000   -0.5000
  band No.  band energies     occupation
    330       2.9801      2.00000
    331       2.9803      2.00000
    332       3.0859      2.00000
    333       3.0860      2.00000
    334       3.2375      2.00000
    335       3.2377      2.00000
    336       4.3678      0.00000
    337       4.7024      0.00000
    338       4.7028      0.00000
    339       4.7062      0.00000
    340       4.7064      0.00000
    341       4.7652      0.00000
```

Its gap is 1.1019 eV, −154.2 meV from that of DFT's structure. As above, the valence edge is the mean of 1 and the conduction edge of 1 of its levels, and their separation is 4.3678 − 3.2659 = 1.1019 eV.

Snapshot 1, at 3 ps:

```
 k-point     2 :       0.0000    0.0000   -0.5000
  band No.  band energies     occupation
    330       2.9961      2.00000
    331       3.0237      2.00000
    332       3.0714      2.00000
    333       3.1318      2.00000
    334       3.2532      2.00000
    335       3.3006      2.00000
    336       4.5087      0.00000
    337       4.5873      0.00000
    338       4.6149      0.00000
    339       4.6687      0.00000
    340       4.7002      0.00000
    341       4.7315      0.00000
 k-point     3 :      -0.5000    0.0000   -0.5000
  band No.  band energies     occupation
    330       2.9814      2.00000
    331       3.0644      2.00000
    332       3.0773      2.00000
    333       3.1219      2.00000
    334       3.2531      2.00000
    335       3.3073      2.00000
    336       4.3568      0.00000
    337       4.6247      0.00000
    338       4.6497      0.00000
    339       4.6836      0.00000
    340       4.7229      0.00000
    341       4.7368      0.00000
```

Snapshot 2, at 4.2 ps:

```
 k-point     2 :       0.0000    0.0000   -0.5000
  band No.  band energies     occupation
    330       2.9695      2.00000
    331       3.0002      2.00000
    332       3.0218      2.00000
    333       3.1486      2.00000
    334       3.2190      2.00000
    335       3.2878      2.00000
    336       4.4292      0.00000
    337       4.4897      0.00000
    338       4.6069      0.00000
    339       4.6302      0.00000
    340       4.6580      0.00000
    341       4.6661      0.00000
 k-point     3 :      -0.5000    0.0000   -0.5000
  band No.  band energies     occupation
    330       2.9633      2.00000
    331       3.0143      2.00000
    332       3.0318      2.00000
    333       3.1253      2.00000
    334       3.2377      2.00000
    335       3.2839      2.00000
    336       4.3174      0.00000
    337       4.5053      0.00000
    338       4.5826      0.00000
    339       4.6447      0.00000
    340       4.6664      0.00000
    341       4.6903      0.00000
```

Snapshot 3, at 5.4 ps:

```
 k-point     2 :       0.0000    0.0000   -0.5000
  band No.  band energies     occupation
    330       2.9262      2.00000
    331       2.9582      2.00000
    332       3.0424      2.00000
    333       3.1306      2.00000
    334       3.1639      2.00000
    335       3.2586      2.00000
    336       4.4036      0.00000
    337       4.4695      0.00000
    338       4.5715      0.00000
    339       4.5795      0.00000
    340       4.6105      0.00000
    341       4.6250      0.00000
 k-point     3 :      -0.5000    0.0000   -0.5000
  band No.  band energies     occupation
    330       2.9337      2.00000
    331       2.9958      2.00000
    332       3.0400      2.00000
    333       3.1095      2.00000
    334       3.1711      2.00000
    335       3.2489      2.00000
    336       4.2669      0.00000
    337       4.5143      0.00000
    338       4.5483      0.00000
    339       4.5840      0.00000
    340       4.6232      0.00000
    341       4.6516      0.00000
```

Snapshot 4, at 6.6 ps:

```
 k-point     2 :       0.0000    0.0000   -0.5000
  band No.  band energies     occupation
    330       2.9507      2.00000
    331       3.0281      2.00000
    332       3.0865      2.00000
    333       3.1593      2.00000
    334       3.2541      2.00000
    335       3.3259      2.00000
    336       4.3627      0.00000
    337       4.4973      0.00000
    338       4.5626      0.00000
    339       4.6143      0.00000
    340       4.6301      0.00000
    341       4.6867      0.00000
 k-point     3 :      -0.5000    0.0000   -0.5000
  band No.  band energies     occupation
    330       2.9629      2.00000
    331       3.0462      2.00000
    332       3.0735      2.00000
    333       3.1529      2.00000
    334       3.2692      2.00000
    335       3.3197      2.00000
    336       4.3120      0.00000
    337       4.4537      0.00000
    338       4.5653      0.00000
    339       4.6081      0.00000
    340       4.6661      0.00000
    341       4.6922      0.00000
```

Snapshot 5, at 7.8 ps:

```
 k-point     2 :       0.0000    0.0000   -0.5000
  band No.  band energies     occupation
    330       2.9437      2.00000
    331       3.0188      2.00000
    332       3.0814      2.00000
    333       3.1054      2.00000
    334       3.1969      2.00000
    335       3.2413      2.00000
    336       4.3856      0.00000
    337       4.4750      0.00000
    338       4.5435      0.00000
    339       4.5791      0.00000
    340       4.6112      0.00000
    341       4.6630      0.00000
 k-point     3 :      -0.5000    0.0000   -0.5000
  band No.  band energies     occupation
    330       2.9457      2.00000
    331       3.0411      2.00000
    332       3.0858      2.00000
    333       3.0930      2.00000
    334       3.2052      2.00000
    335       3.2340      2.00000
    336       4.3161      0.00000
    337       4.4545      0.00000
    338       4.5377      0.00000
    339       4.5570      0.00000
    340       4.6279      0.00000
    341       4.6788      0.00000
```

Snapshot 6, at 9 ps:

```
 k-point     2 :       0.0000    0.0000   -0.5000
  band No.  band energies     occupation
    330       3.0180      2.00000
    331       3.0904      2.00000
    332       3.1342      2.00000
    333       3.2018      2.00000
    334       3.2492      2.00000
    335       3.4310      2.00000
    336       4.3792      0.00000
    337       4.4463      0.00000
    338       4.5473      0.00000
    339       4.5970      0.00000
    340       4.6437      0.00000
    341       4.6631      0.00000
 k-point     3 :      -0.5000    0.0000   -0.5000
  band No.  band energies     occupation
    330       3.0255      2.00000
    331       3.0907      2.00000
    332       3.1385      2.00000
    333       3.2081      2.00000
    334       3.2452      2.00000
    335       3.4295      2.00000
    336       4.2907      0.00000
    337       4.4628      0.00000
    338       4.5360      0.00000
    339       4.5770      0.00000
    340       4.6464      0.00000
    341       4.6925      0.00000
```

Snapshot 7, at 10.2 ps:

```
 k-point     2 :       0.0000    0.0000   -0.5000
  band No.  band energies     occupation
    330       3.0026      2.00000
    331       3.0742      2.00000
    332       3.1867      2.00000
    333       3.2113      2.00000
    334       3.2308      2.00000
    335       3.4596      2.00000
    336       4.4112      0.00000
    337       4.5229      0.00000
    338       4.5642      0.00000
    339       4.5948      0.00000
    340       4.6871      0.00000
    341       4.7016      0.00000
 k-point     3 :      -0.5000    0.0000   -0.5000
  band No.  band energies     occupation
    330       2.9890      2.00000
    331       3.0894      2.00000
    332       3.1825      2.00000
    333       3.1892      2.00000
    334       3.2564      2.00000
    335       3.4588      2.00000
    336       4.3117      0.00000
    337       4.5397      0.00000
    338       4.5538      0.00000
    339       4.5853      0.00000
    340       4.6756      0.00000
    341       4.7447      0.00000
```

Snapshot 8, at 11.4 ps:

```
 k-point     2 :       0.0000    0.0000   -0.5000
  band No.  band energies     occupation
    330       2.9731      2.00000
    331       3.0409      2.00000
    332       3.0836      2.00000
    333       3.1122      2.00000
    334       3.2567      2.00000
    335       3.4340      2.00000
    336       4.2770      0.00000
    337       4.4497      0.00000
    338       4.5206      0.00000
    339       4.5217      0.00000
    340       4.6256      0.00000
    341       4.6654      0.00000
 k-point     3 :      -0.5000    0.0000   -0.5000
  band No.  band energies     occupation
    330       3.0253      2.00000
    331       3.0323      2.00000
    332       3.0859      2.00000
    333       3.0985      2.00000
    334       3.2564      2.00000
    335       3.4325      2.00000
    336       4.2201      0.00000
    337       4.4184      0.00000
    338       4.5114      0.00000
    339       4.5914      0.00000
    340       4.6392      0.00000
    341       4.6569      0.00000
```

| Snapshot | Potential's energy above rest (eV) | DFT's (eV) | Valence edge (eV) | Conduction edge (eV) | Shift of their separation (meV) | The same by the wide groups (meV) |
| --- | --- | --- | --- | --- | --- | --- |
| 1 | 3.062 | 3.215 | 3.3006 | 4.3568 | −45.7 | −37.2 |
| 2 | 3.088 | 3.329 | 3.2878 | 4.3174 | −72.3 | −66.5 |
| 3 | 2.591 | 2.806 | 3.2586 | 4.2669 | −93.6 | −82.9 |
| 4 | 2.624 | 2.930 | 3.3259 | 4.3120 | −115.8 | −99.9 |
| 5 | 3.347 | 3.654 | 3.2413 | 4.3161 | −27.1 | −30.6 |
| 6 | 3.279 | 3.732 | 3.4310 | 4.2907 | −242.2 | −168.8 |
| 7 | 3.003 | 3.295 | 3.4596 | 4.3117 | −249.8 | −154.3 |
| 8 | 2.945 | 3.467 | 3.4340 | 4.2201 | −315.8 | −213.0 |

The mean shift is −145.3 meV, with a standard error of 38.3 meV over the 8 snapshots. The wide groups, of 3 and 1 levels, give −106.7 meV, and that difference, the standard error and the difference between the two gaps at rest make an error bar of 163.5 meV in quadrature. DFT's mean energy above rest is 1.10 times the potential's. In the snapshots the root mean square displacements along one axis are 14.0 pm for F, 13.1 pm for S, 14.6 pm for Cs and 8.7 pm for Re, and the farthest that any atom lies from its site is 0.56 Å.

### Polar waves longer than the supercell

A periodic supercell holds no wave longer than itself, and so misses the long-range field of those longitudinal optical phonons, which binds a free electron and a free hole. That part is added by Fröhlich's model, to lowest order, over a sphere of wave vectors with the volume of the supercell's zone. Its radius is q = (6π²/2408)^(1/3) = 0.2908 Å⁻¹. A phonon of energy ħω and strength s moves an edge of mass m into the gap by s (e²k/π) [(n + 1) arctan(q/k) + (n/2) ln|(q − k)/(q + k)|], where k = √(2mω/ħ), n is its Bose occupation and e² = 14.400 eV Å. The second term, for absorption, works against the first, so this part need not grow on warming. Its singularity at q = k is rounded off over a tenth of k.

The phonons and strengths are the poles of the inverse of the direction-averaged permittivity, from this structure's Born charges, modes at Γ and electronic permittivity, ε∞ = 3.879. Those three are taken from the calculation of the permittivity and Born charges, by perturbation theory and finite displacements. The strengths add up to 0.1361, which is 1/ε∞ less the inverse of the static permittivity. The bands' curvatures are second differences of VASP's r²SCAN levels in the relaxed structure, at each edge and 0.05 Å⁻¹ to either side of it:

| Inverse mass (1/mₑ) | Along x | Along y | Along z |
| --- | --- | --- | --- |
| Holes | 0.031 | 0.861 | 0.052 |
| Electrons | 0.766 | 0.609 | 1.575 |

The masses are the inverses of these, and are capped at 50 electron masses. An inverse mass under 0.1 means that the level moves by under 1 meV over that step, or the wrong way, so it shows little more than that the band is flat there. The formula is averaged over 400 directions d, along each of which the inverse mass is the sum of d²/m over x, y and z.

| Phonon (meV) | Strength s | Hole at 0 K (meV) | Electron at 0 K (meV) | Hole at 300 K (meV) | Electron at 300 K (meV) | Hole at 600 K (meV) | Electron at 600 K (meV) |
| --- | --- | --- | --- | --- | --- | --- | --- |
| 2.99 | 0.0031 | 1.2 | 0.6 | 8.9 | 5.1 | 17.0 | 9.9 |
| 5.11 | 0.0007 | 0.4 | 0.2 | 1.5 | 1.0 | 2.7 | 1.8 |
| 5.70 | 0.0006 | 0.3 | 0.2 | 1.1 | 0.7 | 1.9 | 1.4 |
| 6.15 | 0.0011 | 0.6 | 0.3 | 1.9 | 1.3 | 3.4 | 2.5 |
| 6.71 | 0.0034 | 1.9 | 1.0 | 5.5 | 3.9 | 9.7 | 7.2 |
| 7.34 | 0.0044 | 2.5 | 1.3 | 6.6 | 4.8 | 11.3 | 8.8 |
| 8.00 | 0.0007 | 0.4 | 0.2 | 1.0 | 0.7 | 1.6 | 1.3 |
| 8.49 | 0.0043 | 2.5 | 1.3 | 5.7 | 4.4 | 9.4 | 8.0 |
| 8.74 | 0.0004 | 0.2 | 0.1 | 0.5 | 0.4 | 0.8 | 0.7 |
| 8.83 | 0.0013 | 0.8 | 0.4 | 1.7 | 1.3 | 2.8 | 2.4 |
| 9.17 | 0.0013 | 0.8 | 0.4 | 1.6 | 1.3 | 2.5 | 2.3 |
| 9.32 | 0.0039 | 2.4 | 1.3 | 4.8 | 3.8 | 7.6 | 6.9 |
| 10.08 | 0.0040 | 2.5 | 1.4 | 4.6 | 3.8 | 7.1 | 6.8 |
| 10.38 | 0.0126 | 8.0 | 4.3 | 14.1 | 11.9 | 21.6 | 21.1 |
| 10.65 | 0.0153 | 9.8 | 5.3 | 16.8 | 14.2 | 25.3 | 25.2 |
| 11.24 | 0.0002 | 0.1 | 0.1 | 0.2 | 0.1 | 0.2 | 0.2 |
| 12.38 | 0.0012 | 0.8 | 0.4 | 1.2 | 1.1 | 1.6 | 1.8 |
| 13.47 | 0.0003 | 0.2 | 0.1 | 0.3 | 0.2 | 0.3 | 0.4 |
| 14.98 | 0.0085 | 6.0 | 3.4 | 7.5 | 7.0 | 9.4 | 11.8 |
| 18.41 | 0.0045 | 3.4 | 2.0 | 3.8 | 3.5 | 4.3 | 5.7 |
| 18.74 | 0.0043 | 3.2 | 1.9 | 3.5 | 3.3 | 4.0 | 5.3 |
| 21.08 | 0.0092 | 7.2 | 4.3 | 7.6 | 6.9 | 8.2 | 10.9 |
| 21.29 | 0.0020 | 1.6 | 0.9 | 1.7 | 1.5 | 1.8 | 2.4 |
| 21.43 | 0.0027 | 2.1 | 1.3 | 2.2 | 2.0 | 2.4 | 3.2 |
| 22.51 | 0.0001 | 0.1 | 0.1 | 0.1 | 0.1 | 0.1 | 0.2 |
| 22.62 | 0.0003 | 0.2 | 0.1 | 0.3 | 0.2 | 0.3 | 0.4 |
| 23.10 | 0.0005 | 0.4 | 0.3 | 0.4 | 0.4 | 0.5 | 0.6 |
| 24.37 | 0.0196 | 15.9 | 9.6 | 16.3 | 14.3 | 16.9 | 21.8 |
| 27.18 | 0.0076 | 6.4 | 3.9 | 6.4 | 5.5 | 6.5 | 8.1 |
| 54.36 | 0.0008 | 0.8 | 0.5 | 0.8 | 0.6 | 0.7 | 0.7 |
| 56.52 | 0.0098 | 9.6 | 6.6 | 9.5 | 7.1 | 8.9 | 8.5 |
| 56.80 | 0.0073 | 7.2 | 4.9 | 7.0 | 5.2 | 6.6 | 6.3 |
| Sum | 0.1361 | 99.7 | 58.5 | 144.8 | 117.7 | 197.7 | 194.7 |

Both edges move into the gap, so its shift is minus their sum. A band isn't parabolic over the whole sphere, so the sum is repeated with every mass halved and doubled, and the larger change is its error bar.

| T (K) | Shift of the gap (meV) | With the masses halved | Doubled | Error bar |
| --- | --- | --- | --- | --- |
| 0 | −158.2 | −124.8 | −194.9 | 36.7 |
| 300 | −262.6 | −230.6 | −282.2 | 31.9 |
| 600 | −392.4 | −364.9 | −388.5 | 27.5 |

Fröhlich's coupling constant, the sum of s e²k/2ħω averaged over directions, is 10.06 for holes and 4.27 for electrons with these masses. The carriers' calculation uses its own bands' thermally averaged masses and one effective phonon, so its constants differ.

### Thermal expansion

The supercells keep the static lattice. In the calculation of compression and biaxial strain, VASP's relaxations under pressure changed this polymorph's gap by dE/d ln V = 0.95 eV. The calculation of thermal expansion and heat capacity works to first order in the phonons' Grüneisen tensors, in the structure search's learned potential, which isn't PET-MAD. It gave the volume's expansion coefficient, in 10⁻⁶/K, as 71.8 at 100 K, 81.6 at 200 K, 84.2 at 300 K, 85.2 at 400 K and 85.9 at 600 K. That is joined by straight lines from zero at 0 K and integrated. This leaves out the expansion by zero-point motion, and takes the cell to swell in the shape in which it shrinks under pressure.

| T (K) | ΔV/V | Shift of the gap (meV) |
| --- | --- | --- |
| 300 | 0.01955 | 0.95 eV × 0.01955 = +18.6 |
| 600 | 0.04513 | 0.95 eV × 0.04513 = +42.9 |

### Error bars and the sum

The sampling error is the standard error over the patterns. The error from the choice of levels is the difference from the wide groups' mean shifts, of −45.8 meV at 0 K, −130.3 meV at 300 K and −269.9 meV at 600 K. The error from the size is the difference between the two supercells' wide groups at 300 K, |−130.3 − (−26.5)| = 103.8 meV, or that difference's standard error of 30.6 meV if it is more. It includes the smaller supercell's sampling noise and its coarser sum over the electrons' wave vectors, and tests no direction in which the two are equally long. At another temperature it is multiplied by the ratio of the wide groups' shifts, capped at 2. The error from the amplitudes is the shift times |1/√r − 1| at 0 K, and times |1/r − 1| above.

| T (K) | Sampling (meV) | Choice of levels (meV) | Supercell's size, by the wider groups (meV) | Amplitudes (meV) | In quadrature (meV) | DFT's restoring work over the harmonic one |
| --- | --- | --- | --- | --- | --- | --- |
| 0 | 17.2 | 17.3 | 36.5 | 4.5 | 44.1 | 1.16 |
| 300 | 30.3 | 27.0 | 103.8 | 35.2 | 116.9 | 1.29 |
| 600 | 51.3 | 40.4 | 207.6 | 95.8 | 237.8 | 1.45 |

The parts add up as follows, and their bars in quadrature.

| T (K) | In the supercell (meV) | By longer polar waves (meV) | By expansion (meV) | In all (meV) |
| --- | --- | --- | --- | --- |
| 0 | −63 ± 44 | −158 ± 37 | 0 | −221 ± 57 |
| 300 | −157 ± 117 | −263 ± 32 | +19 | −401 ± 121 |
| 600 | −310 ± 238 | −392 ± 28 | +43 | −659 ± 239 |
| 300, by classical dynamics | −145 ± 164 | −263 ± 32 | +19 | −389 ± 167 |

Between 300 and 600 K the slope is (−659 − (−401))/300 = −0.860 meV/K. The patterns' own slopes in the supercell are −0.396, −0.641 and −0.493 meV/K, with a standard error of 0.071. The errors from the levels, the size and the amplitudes change between those temperatures by 0.045, 0.346 and 0.202 meV/K, and all four in quadrature give ±0.409 meV/K.

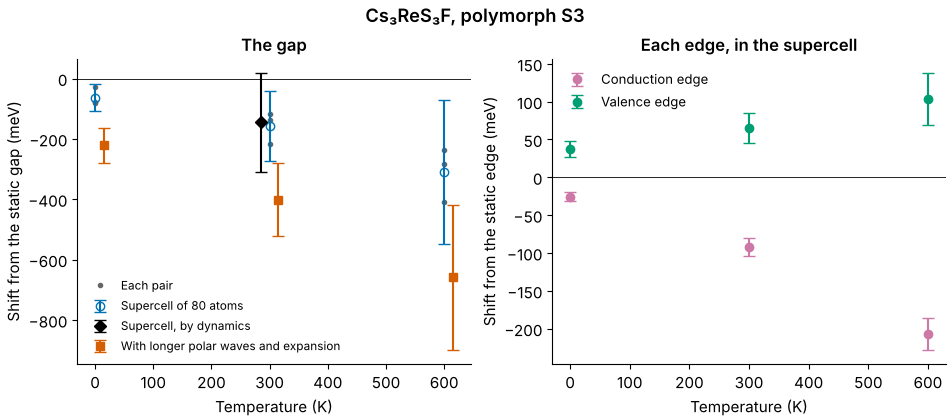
The gap's shift from its value with the atoms at rest, with its error bars (left), and each edge's shift in the main supercell, with its standard error (right). Points of one temperature are set a little apart. The diamond is measured from the potential's own structure at rest.

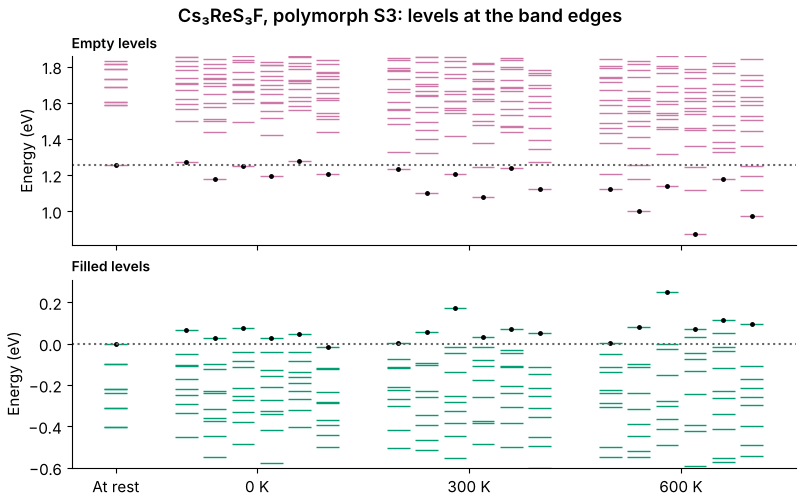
The levels at each band edge's wave vector in the main supercell, at rest and in each displaced arrangement that is used, measured from the highest filled level at rest. Black dots are the means that stand for the edges, and the dotted lines are those at rest.

### Limits

No bar covers the functional's error in the coupling, or the error of the expansion's part. Self-trapping and spin–orbit coupling are left out. Each edge is followed at one wave vector, and another may pass it.

The phonons are those of the potential's own structure, whose atoms lie up to 0.11 Å from DFT's.

At 300 and 600 K DFT's restoring work is over 1.25 times the harmonic one. The amplitudes' error is then one-sided, towards a smaller shift.

The row by dynamics has 8 snapshots of the potential's anharmonic motion, in which DFT's energy above rest is 1.10 times the potential's and atoms lie up to 0.56 Å from their sites. It is measured from the potential's own structure, whose gap is 1.102 eV and on which DFT's root mean square force is 0.13 eV/Å. Its bar covers that gap's difference from DFT's structure's, sampling and the choice of levels. It lacks the supercell's zero-point motion, so it can't be set against the row at 0 K.

Fröhlich's coupling constant is 10.1 for holes and 4.3 for electrons, from the masses at the very edges and summed over all polar phonons (thermally averaged masses and one effective phonon, as used for mobility, give other values). The longer polar waves are taken only to lowest order, which no bar covers.

The longer polar waves' part is for a free electron and a free hole, and would be smaller for a bound pair. Its bar is from halving and doubling the masses.

The expansion by zero-point motion is left out.

Of the two rows at 300 K the harmonic one is the main result, as it has the zero-point motion, and the one by dynamics is a check on it.

### Wall time and hardware

Phonons by finite displacements in PET-MAD, supercells of 80 and 32 atoms: 40 s of wall time on 16 virtual x86-64 CPUs (AMD EPYC), loading included
Molecular dynamics in PET-MAD, 80 atoms, 3800 steps: 657 s of wall time on 16 virtual x86-64 CPUs (AMD EPYC), loading included

## Molecular dynamics of Cs3ReS3F, polymorph S3

Classical molecular dynamics in a learned interatomic potential, by velocity Verlet with stochastic rescaling of the velocities and of the cell, which sample the constant-temperature, constant-pressure ensemble. It asks whether the structure survives heat, where it melts, and how its atoms move. The nuclei are classical, which overstates the heat capacity and the expansion of light or stiffly bound atoms near room temperature, and understates their motion. The potential has no explicit electrons. The runs last tens of picoseconds in small boxes, so surviving them shows that nothing happens quickly, and says nothing of slow decomposition.

### The box

Relaxed again in the learned potential, the cell has 16 atoms, with a = 7.852, b = 7.962 and c = 8.710 Å, α = 101.4°, β = 116.8° and γ = 90.0°. Its volume is 29.618 Å³ per atom, 1.6% less than in r²SCAN+rVV10. This is the smallest cell with its shortest edges, and all directions below refer to it.

| Atom | Element | x | y | z |
| --- | --- | --- | --- | --- |
| 1 | F | 0.4907 | 0.3598 | 0.4820 |
| 2 | F | 0.9913 | 0.3598 | 0.4820 |
| 3 | S | 0.3226 | 0.7880 | 0.0780 |
| 4 | S | 0.5260 | 0.8311 | 0.6207 |
| 5 | S | 0.7554 | 0.7880 | 0.0780 |
| 6 | S | 0.0947 | 0.8311 | 0.6207 |
| 7 | S | 0.2596 | 0.2210 | 0.9887 |
| 8 | S | 0.7290 | 0.2210 | 0.9887 |
| 9 | Cs | 0.3770 | 0.4583 | 0.7539 |
| 10 | Cs | 0.8882 | 0.5387 | 0.7765 |
| 11 | Cs | 0.1632 | 0.0762 | 0.3264 |
| 12 | Cs | 0.7224 | 0.0808 | 0.4449 |
| 13 | Cs | 0.6500 | 0.5183 | 0.3001 |
| 14 | Cs | 0.1441 | 0.5340 | 0.2883 |
| 15 | Re | 0.5967 | 0.9530 | 0.8945 |
| 16 | Re | 0.2978 | 0.9530 | 0.8945 |

It was repeated 3×2×3 times, which gives 288 atoms and a box 15.5 Å wide at its narrowest. The time step was 2 fs, set by the lightest atom.

### Heating until it flows

Three independent runs began at 100 K and were heated at 20 K/ps at zero pressure, with the cell free to change size and shape. The first run's table has every element. Each row is a mean over 2 ps. An element's order is the projection of its 20 strongest Bragg amplitudes on those of the crystal at rest, Re Σ F(hkl) F₀(hkl)* / Σ |F₀(hkl)|². Vibration lowers it gently, and melting takes it to 0. Its move is the mean squared shift, in Å², of its atoms' mean positions since two rows before. The order counts as lost from where its mean over the atoms stays under 0.25, which sliding layers or turning groups can bring about too. The box flows from where every element's move stays over 1.5 Å².

| T (K) | Enthalpy (meV/atom) | V (Å³/atom) | F order | S order | Cs order | Re order | Mean order | F move | S move | Cs move | Re move |
| --- | --- | --- | --- | --- | --- | --- | --- | --- | --- | --- | --- |
| 120 | 0.0 | 29.890 | 0.99 | 0.98 | 0.97 | 0.99 | 0.98 | 0.00 | 0.00 | 0.00 | 0.00 |
| 160 | 9.6 | 29.983 | 0.98 | 0.97 | 0.96 | 0.99 | 0.97 | 0.00 | 0.00 | 0.00 | 0.00 |
| 200 | 19.6 | 29.979 | 0.98 | 0.97 | 0.95 | 0.99 | 0.96 | 0.00 | 0.00 | 0.00 | 0.00 |
| 240 | 31.3 | 30.108 | 0.97 | 0.95 | 0.94 | 0.98 | 0.95 | 0.00 | 0.00 | 0.00 | 0.00 |
| 280 | 41.6 | 30.434 | 0.96 | 0.93 | 0.92 | 0.98 | 0.94 | 0.00 | 0.00 | 0.01 | 0.00 |
| 320 | 54.1 | 30.547 | 0.96 | 0.93 | 0.90 | 0.97 | 0.93 | 0.00 | 0.01 | 0.01 | 0.00 |
| 360 | 62.9 | 30.606 | 0.96 | 0.92 | 0.89 | 0.97 | 0.92 | 0.00 | 0.01 | 0.01 | 0.00 |
| 400 | 74.1 | 30.873 | 0.95 | 0.91 | 0.88 | 0.97 | 0.91 | 0.00 | 0.00 | 0.01 | 0.00 |
| 440 | 87.8 | 31.144 | 0.95 | 0.90 | 0.86 | 0.96 | 0.90 | 0.01 | 0.01 | 0.01 | 0.00 |
| 480 | 96.5 | 31.262 | 0.94 | 0.89 | 0.85 | 0.95 | 0.89 | 0.01 | 0.01 | 0.01 | 0.00 |
| 520 | 104.4 | 31.296 | 0.93 | 0.88 | 0.83 | 0.95 | 0.88 | 0.01 | 0.02 | 0.02 | 0.01 |
| 560 | 114.4 | 31.328 | 0.92 | 0.86 | 0.83 | 0.94 | 0.87 | 0.01 | 0.01 | 0.02 | 0.01 |
| 600 | 126.7 | 31.463 | 0.92 | 0.84 | 0.82 | 0.94 | 0.85 | 0.01 | 0.02 | 0.02 | 0.01 |
| 640 | 142.7 | 31.497 | 0.91 | 0.85 | 0.80 | 0.94 | 0.85 | 0.02 | 0.02 | 0.02 | 0.01 |
| 680 | 152.0 | 31.710 | 0.90 | 0.83 | 0.79 | 0.93 | 0.84 | 0.01 | 0.02 | 0.02 | 0.01 |
| 720 | 157.0 | 31.711 | 0.90 | 0.84 | 0.79 | 0.93 | 0.84 | 0.02 | 0.02 | 0.03 | 0.01 |
| 760 | 173.6 | 32.287 | 0.88 | 0.80 | 0.76 | 0.93 | 0.81 | 0.01 | 0.02 | 0.04 | 0.01 |
| 800 | 180.1 | 32.141 | 0.88 | 0.81 | 0.75 | 0.93 | 0.81 | 0.02 | 0.02 | 0.03 | 0.01 |
| 840 | 203.8 | 32.624 | 0.86 | 0.76 | 0.70 | 0.90 | 0.77 | 0.03 | 0.04 | 0.11 | 0.02 |
| 880 | 212.4 | 32.773 | 0.87 | 0.74 | 0.70 | 0.89 | 0.76 | 0.04 | 0.05 | 0.07 | 0.03 |
| 920 | 222.4 | 33.108 | 0.84 | 0.72 | 0.67 | 0.89 | 0.74 | 0.06 | 0.08 | 0.15 | 0.05 |
| 960 | 240.6 | 33.784 | 0.81 | 0.68 | 0.61 | 0.87 | 0.69 | 0.06 | 0.08 | 0.18 | 0.05 |
| 1000 | 252.9 | 34.117 | 0.78 | 0.64 | 0.57 | 0.86 | 0.66 | 0.10 | 0.15 | 0.35 | 0.09 |
| 1040 | 249.2 | 33.592 | 0.80 | 0.68 | 0.60 | 0.88 | 0.69 | 0.08 | 0.10 | 0.45 | 0.05 |
| 1080 | 278.6 | 33.952 | 0.77 | 0.62 | 0.58 | 0.85 | 0.65 | 0.16 | 0.18 | 0.63 | 0.09 |
| 1120 | 293.3 | 34.934 | 0.75 | 0.59 | 0.54 | 0.83 | 0.62 | 0.15 | 0.23 | 0.28 | 0.07 |
| 1160 | 299.5 | 34.549 | 0.72 | 0.58 | 0.51 | 0.84 | 0.60 | 0.22 | 0.20 | 0.24 | 0.10 |
| 1200 | 322.6 | 35.289 | 0.65 | 0.51 | 0.44 | 0.80 | 0.53 | 0.42 | 0.37 | 0.43 | 0.15 |
| 1240 | 328.9 | 35.434 | 0.68 | 0.53 | 0.46 | 0.79 | 0.55 | 0.45 | 0.30 | 0.51 | 0.16 |
| 1280 | 357.6 | 35.900 | 0.53 | 0.36 | 0.31 | 0.65 | 0.40 | 0.85 | 1.06 | 2.25 | 0.49 |
| 1320 | 370.6 | 36.924 | 0.42 | 0.20 | 0.18 | 0.49 | 0.26 | 2.09 | 2.31 | 2.71 | 0.80 |
| 1360 | 399.4 | 37.836 | 0.19 | 0.09 | 0.08 | 0.29 | 0.12 | 5.54 | 6.20 | 5.38 | 2.95 |
| 1400 | 419.7 | 39.516 | 0.09 | 0.02 | 0.02 | 0.18 | 0.05 | 6.67 | 5.92 | 6.85 | 2.73 |
| 1440 | 454.6 | 40.258 | 0.03 | 0.02 | 0.00 | 0.10 | 0.02 | 8.50 | 7.22 | 10.10 | 3.34 |
| 1480 | 478.5 | 41.486 | 0.03 | 0.02 | 0.01 | 0.11 | 0.03 | 15.18 | 10.15 | 12.67 | 4.79 |
| 1520 | 483.7 | 41.653 | 0.01 | 0.00 | -0.01 | 0.07 | 0.01 | 17.76 | 11.32 | 15.48 | 5.79 |
| 1560 | 500.0 | 42.805 | 0.04 | 0.02 | 0.02 | 0.00 | 0.02 | 17.11 | 10.25 | 14.39 | 5.13 |

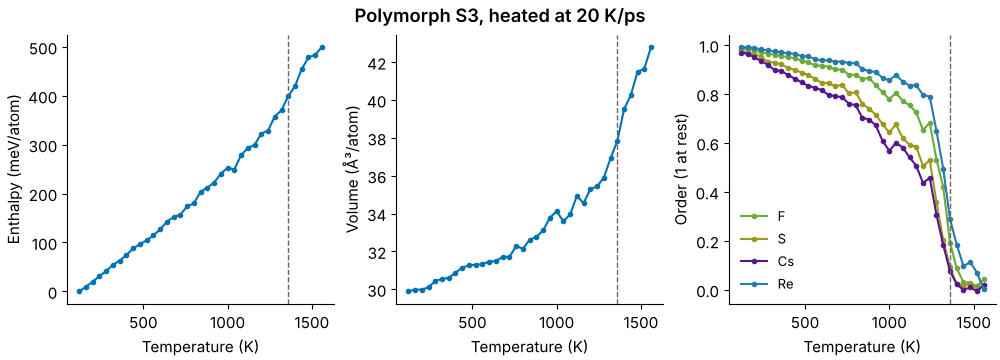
The enthalpy (from the first point), volume and each element's order as polymorph S3 is heated at 20 K/ps in the learned potential. The dashed line, at 1360 K, is where the order's mean over the atoms falls under 0.25 for good.

Heated at 20 K/ps, the crystal lost its order at about 1360 K and flowed from there. A perfect crystal with no surface superheats at this rate, so it would melt below where it flowed.

Another run, with the order's mean over the atoms, and the least move among the elements:

| T (K) | Enthalpy (meV/atom) | V (Å³/atom) | Mean order | Move |
| --- | --- | --- | --- | --- |
| 120 | 0.0 | 29.823 | 0.98 | 0.00 |
| 160 | 9.6 | 29.932 | 0.97 | 0.00 |
| 200 | 18.8 | 30.142 | 0.96 | 0.00 |
| 240 | 28.5 | 30.303 | 0.96 | 0.00 |
| 280 | 38.2 | 30.302 | 0.95 | 0.00 |
| 320 | 51.6 | 30.241 | 0.94 | 0.00 |
| 360 | 61.5 | 30.396 | 0.93 | 0.00 |
| 400 | 71.8 | 30.550 | 0.92 | 0.00 |
| 440 | 84.0 | 30.968 | 0.90 | 0.00 |
| 480 | 96.6 | 31.160 | 0.90 | 0.00 |
| 520 | 103.5 | 31.091 | 0.89 | 0.00 |
| 560 | 115.3 | 30.836 | 0.89 | 0.00 |
| 600 | 128.3 | 31.562 | 0.87 | 0.01 |
| 640 | 140.7 | 31.580 | 0.84 | 0.01 |
| 680 | 152.4 | 31.678 | 0.84 | 0.01 |
| 720 | 164.6 | 31.858 | 0.81 | 0.01 |
| 760 | 174.5 | 32.041 | 0.80 | 0.02 |
| 800 | 185.2 | 32.103 | 0.80 | 0.01 |
| 840 | 193.7 | 32.391 | 0.80 | 0.02 |
| 880 | 206.1 | 32.443 | 0.78 | 0.02 |
| 920 | 217.5 | 32.523 | 0.78 | 0.03 |
| 960 | 228.8 | 32.947 | 0.75 | 0.03 |
| 1000 | 237.3 | 33.468 | 0.71 | 0.04 |
| 1040 | 248.3 | 33.659 | 0.68 | 0.04 |
| 1080 | 270.4 | 34.055 | 0.67 | 0.06 |
| 1120 | 293.9 | 34.461 | 0.62 | 0.10 |
| 1160 | 298.7 | 34.850 | 0.59 | 0.08 |
| 1200 | 318.3 | 35.037 | 0.58 | 0.13 |
| 1240 | 330.4 | 35.493 | 0.53 | 0.22 |
| 1280 | 355.6 | 36.069 | 0.39 | 0.49 |
| 1320 | 374.2 | 36.757 | 0.23 | 1.33 |
| 1360 | 390.4 | 37.802 | 0.13 | 1.46 |
| 1400 | 420.8 | 39.267 | 0.08 | 1.72 |
| 1440 | 440.6 | 40.663 | 0.04 | 2.56 |
| 1480 | 450.7 | 40.526 | 0.05 | 2.91 |
| 1520 | 472.4 | 41.257 | 0.02 | 3.23 |
| 1560 | 500.0 | 42.301 | 0.01 | 5.91 |

Another run, with the order's mean over the atoms, and the least move among the elements:

| T (K) | Enthalpy (meV/atom) | V (Å³/atom) | Mean order | Move |
| --- | --- | --- | --- | --- |
| 120 | 0.0 | 29.801 | 0.98 | 0.00 |
| 160 | 12.6 | 29.928 | 0.97 | 0.00 |
| 200 | 20.9 | 30.123 | 0.96 | 0.00 |
| 240 | 32.0 | 30.183 | 0.95 | 0.00 |
| 280 | 45.0 | 30.411 | 0.94 | 0.00 |
| 320 | 54.7 | 30.512 | 0.93 | 0.00 |
| 360 | 66.7 | 30.648 | 0.92 | 0.00 |
| 400 | 75.8 | 30.877 | 0.91 | 0.00 |
| 440 | 84.5 | 30.796 | 0.90 | 0.00 |
| 480 | 95.4 | 31.061 | 0.90 | 0.00 |
| 520 | 111.8 | 31.393 | 0.88 | 0.01 |
| 560 | 122.4 | 31.475 | 0.87 | 0.01 |
| 600 | 129.9 | 31.398 | 0.86 | 0.01 |
| 640 | 138.8 | 31.514 | 0.84 | 0.01 |
| 680 | 154.8 | 31.837 | 0.81 | 0.01 |
| 720 | 167.1 | 32.354 | 0.80 | 0.02 |
| 760 | 179.5 | 32.179 | 0.80 | 0.02 |
| 800 | 190.7 | 32.412 | 0.78 | 0.02 |
| 840 | 200.2 | 32.806 | 0.77 | 0.02 |
| 880 | 224.4 | 33.214 | 0.75 | 0.03 |
| 920 | 235.8 | 33.447 | 0.72 | 0.04 |
| 960 | 238.9 | 33.073 | 0.73 | 0.03 |
| 1000 | 250.3 | 33.715 | 0.69 | 0.07 |
| 1040 | 256.0 | 33.766 | 0.67 | 0.06 |
| 1080 | 266.9 | 33.758 | 0.69 | 0.09 |
| 1120 | 281.1 | 33.970 | 0.66 | 0.06 |
| 1160 | 306.4 | 34.512 | 0.60 | 0.08 |
| 1200 | 309.1 | 34.512 | 0.58 | 0.09 |
| 1240 | 330.1 | 34.851 | 0.55 | 0.21 |
| 1280 | 363.3 | 35.944 | 0.44 | 0.43 |
| 1320 | 372.1 | 36.575 | 0.32 | 0.71 |
| 1360 | 395.0 | 37.751 | 0.21 | 1.87 |
| 1400 | 423.3 | 39.001 | 0.13 | 2.09 |
| 1440 | 446.8 | 39.918 | 0.06 | 3.14 |
| 1480 | 464.0 | 40.180 | 0.02 | 4.96 |
| 1520 | 496.9 | 40.933 | 0.02 | 6.26 |
| 1560 | 497.3 | 42.629 | 0.01 | 6.07 |
| 1600 | 498.6 | 42.013 | 0.01 | 4.45 |

Read in the same way, the runs give:

| Run | Order lost (K) | Flows (K) |
| --- | --- | --- |
| 1 | 1360 | 1360 |
| 2 | 1320 | 1400 |
| 3 | 1360 | 1360 |

Over 3 independent heating runs the order was lost at 1347 ± 20 K. That error is the runs' scatter, and leaves out the potential's own. It is the standard error of the mean, or half the step between rows if that is larger.

### The crystal beside its own melt

A second copy of the box was melted, and cooled to 960 K. That melt and the crystal were each followed there for 8 ps at zero pressure. The enthalpy is from the crystal at rest. Errors are from five blocks, and are doubled, since blocks so short are correlated.

|  | Enthalpy (meV/atom) | V (Å³/atom) |
| --- | --- | --- |
| Crystal | 270.7 ± 7.8 | 33.442 ± 0.257 |
| Melt | 342.7 ± 2.5 | 39.393 ± 0.229 |

So the heat of melting at that temperature is 342.7 − 270.7 = 72 ± 8 meV per atom, and the volume changes by 39.393/33.442 − 1 = 18%. A melt that is thick at that temperature may not have had time to settle, which those errors leave out.

A surface takes away the barrier to melting, so such a melt was stacked on a slab of the crystal 32.7 Å thick, cut across the b axis where that leaves the least dipole. That gave 864 atoms, 52.7 Å long, with two interfaces of 595 Å². Copies settled for 4 ps at each temperature and then ran for 40 ps at zero pressure. Melting takes up heat and freezing gives it out, so the enthalpy shows which side grows. The table has it in meV per atom, from the mean of each run's first three values.

| Time (ps) | 780 K | 880 K | 980 K | 1080 K | 1180 K | 1270 K |
| --- | --- | --- | --- | --- | --- | --- |
| 1 | 2.6 | -1.8 | -0.7 | 1.8 | -3.8 | -2.3 |
| 3 | 0.9 | 1.7 | 0.8 | -3.4 | -1.2 | -0.9 |
| 5 | -3.5 | 0.0 | -0.1 | 1.5 | 5.0 | 3.2 |
| 7 | -4.4 | 0.6 | -2.4 | 3.6 | 15.2 | 15.4 |
| 9 | -0.3 | -3.3 | 2.4 | 6.3 | 16.6 | 18.3 |
| 11 | -2.0 | -4.6 | 1.9 | 9.4 | 15.4 | 10.3 |
| 13 | -2.2 | -0.1 | 9.2 | 6.4 | 21.0 | 12.2 |
| 15 | -1.2 | -2.1 | 5.2 | 14.5 | 15.5 | 20.3 |
| 17 | 0.9 | 0.6 | 7.5 | 7.0 | 14.3 | 15.5 |
| 19 | -0.1 | -4.9 | 5.7 | 15.7 | 15.6 | 12.2 |
| 21 | -8.0 | -3.0 | 9.9 | 16.9 | 11.9 | 12.0 |
| 23 | -8.8 | -3.5 | 11.9 | 20.5 | 15.8 | 4.3 |
| 25 | -2.9 | -1.8 | 9.3 | 13.2 | 10.8 | 19.3 |
| 27 | -3.2 | 0.9 | 10.3 | 15.2 | 11.2 | 20.3 |
| 29 | -3.0 | -3.7 | 10.0 | 19.2 | 27.2 | 23.8 |
| 31 | -2.5 | -5.3 | 8.5 | 17.1 | 24.9 | 15.8 |
| 33 | -6.2 | -5.6 | 10.8 | 18.8 | 32.3 | 17.8 |
| 35 | -5.5 | -5.2 | 3.5 | 12.7 | 23.1 | 16.2 |
| 37 | -1.3 | -5.8 | 8.5 | 10.8 | 13.5 | 20.3 |
| 39 | -13.2 | -6.1 | 5.7 | 15.9 | 22.6 | 14.9 |

The mean of the last three values, over the heat of melting of 72 meV per atom, is the run's rise, which is about the share of the box that melted between those times. It misses what melted sooner, so it can be small in a hot run whose slab has gone. Its error is from the scatter between successive values, taken 1.6 times since they are correlated. The table also gives the share of each element's atoms in the slab that ended within 1.5 Å of where they began, and the share of the melt's atoms within 0.7 Å of the crystal's lattice, carried on beyond its faces, at the start and at the end. A run melts if its rise is over 6% and over twice its error. If instead no element kept 30% of its places, its slab counts as gone, by melting while it settled, provided that a colder run melted. Otherwise it has only left its places, as sliding would do too. It grows if half the melt ends on the lattice, or if the enthalpy fell by 6% and the share on the lattice rose by 10 points, since a cold melt also gives out heat by relaxing.

| T (K) | Rise (%) | F kept (%) | S kept (%) | Cs kept (%) | Re kept (%) | Melt on the lattice (%) | Verdict |
| --- | --- | --- | --- | --- | --- | --- | --- |
| 780 | -9 ± 5 | 83 | 94 | 92 | 100 | 3 to 4 | steady |
| 880 | -8 ± 3 | 64 | 80 | 61 | 92 | 3 to 1 | steady |
| 980 | 8 ± 4 | 1 | 8 | 4 | 12 | 1 to 1 | left its places |
| 1080 | 18 ± 6 | 3 | 4 | 0 | 12 | 1 to 0 | melts |
| 1180 | 27 ± 8 | 3 | 4 | 1 | 8 | 2 to 1 | melts |
| 1270 | 24 ± 8 | 0 | 1 | 0 | 3 | 1 to 1 | melts |

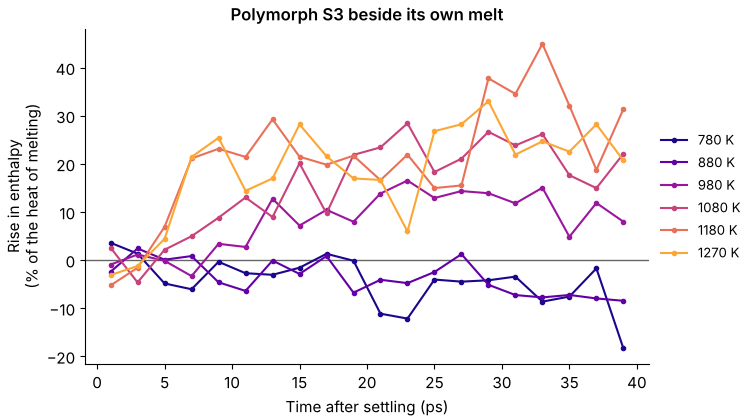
The enthalpy of a box of polymorph S3 and its melt against time, at 6 temperatures, from each run's start and as a share of the heat of melting. A rising line is melting, and a falling one is growth or a relaxing melt. A level line is a slab that neither melts nor grows, or one that has already gone.

Beside its own melt it melted from 1080 K, and at 980 K did not clearly melt in 40 ps. It was never seen to grow, so the melting point may be well below 1080 K, and below runs in which the slab stood. A complex crystal grows far more slowly than it melts, and a slab this thin can melt a little below the bulk. This is melting to a liquid of the same composition, and a real sample may first split into other compounds, which takes longer than any of these runs.

### Runs at fixed temperatures

Independent runs began from the crystal at rest. Each settled for 10 ps and was measured for 20 ps at zero pressure, and then ran for 20 ps in its mean cell with a weak thermostat, so that the vibrations are undisturbed. The temperatures were chosen from the runs above. The enthalpy is measured from the crystal at rest, and errors are from five blocks.

| T set (K) | T found (K) | Enthalpy (meV/atom) | V (Å³/atom) | a (Å) | b (Å) | c (Å) | α (°) | β (°) | γ (°) |
| --- | --- | --- | --- | --- | --- | --- | --- | --- | --- |
| 300 | 305 | 80.2 ± 0.6 | 30.462 ± 0.041 | 7.928 ± 0.007 | 8.039 ± 0.010 | 8.799 ± 0.013 | 101.54 ± 0.10 | 116.89 ± 0.08 | 90.01 ± 0.15 |
| 450 | 446 | 119.0 ± 1.1 | 31.040 ± 0.041 | 7.998 ± 0.013 | 8.081 ± 0.006 | 8.802 ± 0.024 | 101.37 ± 0.08 | 116.45 ± 0.08 | 90.14 ± 0.07 |
| 600 | 598 | 160.2 ± 0.6 | 31.456 ± 0.071 | 8.027 ± 0.009 | 8.065 ± 0.005 | 8.944 ± 0.014 | 101.43 ± 0.16 | 117.03 ± 0.19 | 89.51 ± 0.13 |
| 750 | 749 | 204.4 ± 1.8 | 32.217 ± 0.077 | 8.117 ± 0.018 | 8.203 ± 0.009 | 8.901 ± 0.017 | 100.47 ± 0.15 | 117.31 ± 0.20 | 89.91 ± 0.41 |
| 900 | 899 | 251.1 ± 1.0 | 33.090 ± 0.061 | 8.172 ± 0.010 | 8.213 ± 0.032 | 9.100 ± 0.063 | 100.47 ± 0.17 | 117.74 ± 0.39 | 89.38 ± 0.31 |

A run that is still changing shows a drift. These are successive tenths of each measured stretch, as the enthalpy in meV per atom and V in Å³ per atom.

| Tenth | 300 K | 450 K | 600 K | 750 K | 900 K |
| --- | --- | --- | --- | --- | --- |
| 1 | 80.1, 30.444 | 121.9, 30.855 | 160.2, 31.080 | 200.9, 32.368 | 249.2, 33.183 |
| 2 | 81.2, 30.551 | 120.9, 31.076 | 158.7, 31.320 | 201.4, 32.159 | 255.0, 33.145 |
| 3 | 77.2, 30.411 | 120.6, 31.216 | 161.3, 31.612 | 205.3, 32.064 | 255.0, 33.135 |
| 4 | 82.0, 30.404 | 121.7, 31.102 | 163.5, 31.571 | 202.3, 32.125 | 249.7, 33.067 |
| 5 | 81.2, 30.505 | 113.7, 30.767 | 160.6, 31.581 | 203.3, 32.151 | 249.5, 33.054 |
| 6 | 78.4, 30.224 | 117.9, 31.093 | 160.2, 31.513 | 214.5, 32.640 | 245.1, 33.334 |
| 7 | 83.0, 30.469 | 118.8, 31.091 | 157.2, 31.343 | 205.9, 32.605 | 258.3, 33.150 |
| 8 | 81.5, 30.409 | 119.5, 31.053 | 162.9, 31.475 | 210.2, 32.087 | 245.9, 32.554 |
| 9 | 78.1, 30.660 | 115.8, 31.006 | 158.1, 31.447 | 203.1, 32.010 | 248.9, 32.802 |
| 10 | 79.4, 30.541 | 119.6, 31.138 | 159.5, 31.613 | 197.3, 31.963 | 254.3, 33.476 |

Straight lines were put through the runs at 300, 450, 600, 750 and 900 K. They take the two coldest runs, and further ones for as long as the framework stands, no element diffuses and the relaxed frame stays within 3 meV per atom of the coldest's (below). A line's slope is Σ (T − T̄) y / Σ (T − T̄)², where T is the temperature found and Σ (T − T̄)² = 222345 K². With y = ln V, the volume's expansion is 30.246/222345 = 136 ± 10 × 10⁻⁶/K. The same for a, b and c gives 51 ± 4, 39 ± 10 and 53 ± 15 × 10⁻⁶/K. With y the enthalpy in meV, the heat capacity is 63705/222345 = 0.2865 meV/K per atom, or 3.32 ± 0.06 k. The errors are from the blocks' errors, or from the points' scatter about the line where that is larger. These are means over that range with classical nuclei, and a classical harmonic crystal has exactly 3 k.

### Whether it survives

The last frame of each run was relaxed at 0 K, cell and all. A crystal that only vibrated returns to its starting energy, one that gathered defects ends above it, and an end below it is a lower structure or distortion that this box can hold. The framework counts as standing if the order's mean over the atoms is over 0.2 and some element's is over 0.3.

| T (K) | F order | S order | Cs order | Re order | Mean order | Relaxed energy (meV/atom) | Relaxed V (Å³/atom) | Atoms off their sites |
| --- | --- | --- | --- | --- | --- | --- | --- | --- |
| 300 | 0.97 | 0.94 | 0.92 | 0.98 | 0.94 | 0.0 | 29.618 | 0 |
| 450 | 0.94 | 0.89 | 0.86 | 0.96 | 0.90 | 0.0 | 29.616 | 0 |
| 600 | 0.91 | 0.84 | 0.81 | 0.94 | 0.85 | 0.0 | 29.614 | 0 |
| 750 | 0.89 | 0.79 | 0.76 | 0.92 | 0.81 | 0.0 | 29.616 | 0 |
| 900 | 0.85 | 0.75 | 0.68 | 0.91 | 0.76 | 0.0 | 29.616 | 0 |

The framework stood for 50 ps at 300, 450, 600, 750 and 900 K. Relaxed at 0 K, the last frame from 300, 450, 600, 750 and 900 K returned to the starting structure. No element's own diffusion was resolved while the framework stood.

### Thermal motion

The atoms' paths were followed over the last 40 ps of each run.

The mean squared displacement of F, in Å²:

| Time (ps) | 300 K | 450 K | 600 K | 750 K | 900 K |
| --- | --- | --- | --- | --- | --- |
| 0.05 | 0.078 | 0.122 | 0.161 | 0.203 | 0.242 |
| 0.10 | 0.175 | 0.279 | 0.370 | 0.481 | 0.584 |
| 0.15 | 0.163 | 0.275 | 0.377 | 0.523 | 0.664 |
| 0.25 | 0.135 | 0.227 | 0.320 | 0.456 | 0.600 |
| 0.45 | 0.168 | 0.289 | 0.396 | 0.577 | 0.756 |
| 0.75 | 0.167 | 0.285 | 0.397 | 0.580 | 0.804 |
| 1.35 | 0.159 | 0.268 | 0.375 | 0.562 | 0.818 |
| 2.30 | 0.161 | 0.263 | 0.367 | 0.528 | 0.736 |
| 4.00 | 0.162 | 0.275 | 0.376 | 0.542 | 0.793 |
| 6.00 | 0.154 | 0.272 | 0.387 | 0.540 | 0.791 |
| 8.00 | 0.141 | 0.271 | 0.365 | 0.534 | 0.770 |
| 10.00 | 0.153 | 0.270 | 0.376 | 0.546 | 0.787 |
| 12.00 | 0.161 | 0.262 | 0.385 | 0.550 | 0.770 |
| 14.00 | 0.156 | 0.268 | 0.382 | 0.535 | 0.811 |
| 16.00 | 0.148 | 0.265 | 0.368 | 0.547 | 0.773 |

The mean squared displacement of S, in Å²:

| Time (ps) | 300 K | 450 K | 600 K | 750 K | 900 K |
| --- | --- | --- | --- | --- | --- |
| 0.05 | 0.039 | 0.059 | 0.079 | 0.099 | 0.116 |
| 0.10 | 0.091 | 0.138 | 0.186 | 0.233 | 0.276 |
| 0.15 | 0.100 | 0.155 | 0.213 | 0.271 | 0.330 |
| 0.25 | 0.129 | 0.200 | 0.279 | 0.363 | 0.450 |
| 0.45 | 0.154 | 0.242 | 0.333 | 0.455 | 0.580 |
| 0.75 | 0.152 | 0.239 | 0.337 | 0.474 | 0.633 |
| 1.35 | 0.128 | 0.206 | 0.297 | 0.435 | 0.640 |
| 2.30 | 0.133 | 0.209 | 0.293 | 0.405 | 0.579 |
| 4.00 | 0.134 | 0.216 | 0.294 | 0.411 | 0.610 |
| 6.00 | 0.129 | 0.213 | 0.300 | 0.427 | 0.601 |
| 8.00 | 0.120 | 0.206 | 0.302 | 0.417 | 0.605 |
| 10.00 | 0.128 | 0.208 | 0.315 | 0.413 | 0.603 |
| 12.00 | 0.135 | 0.206 | 0.303 | 0.421 | 0.601 |
| 14.00 | 0.127 | 0.203 | 0.307 | 0.447 | 0.614 |
| 16.00 | 0.126 | 0.212 | 0.310 | 0.422 | 0.630 |

The mean squared displacement of Cs, in Å²:

| Time (ps) | 300 K | 450 K | 600 K | 750 K | 900 K |
| --- | --- | --- | --- | --- | --- |
| 0.05 | 0.014 | 0.021 | 0.028 | 0.035 | 0.042 |
| 0.10 | 0.050 | 0.075 | 0.100 | 0.126 | 0.151 |
| 0.15 | 0.097 | 0.147 | 0.195 | 0.248 | 0.299 |
| 0.25 | 0.177 | 0.274 | 0.367 | 0.479 | 0.588 |
| 0.45 | 0.205 | 0.331 | 0.452 | 0.636 | 0.820 |
| 0.75 | 0.195 | 0.321 | 0.439 | 0.638 | 0.877 |
| 1.35 | 0.169 | 0.288 | 0.409 | 0.606 | 0.912 |
| 2.30 | 0.173 | 0.282 | 0.380 | 0.538 | 0.853 |
| 4.00 | 0.171 | 0.293 | 0.389 | 0.567 | 0.909 |
| 6.00 | 0.167 | 0.286 | 0.387 | 0.574 | 0.915 |
| 8.00 | 0.161 | 0.283 | 0.397 | 0.578 | 0.939 |
| 10.00 | 0.167 | 0.277 | 0.398 | 0.586 | 1.009 |
| 12.00 | 0.178 | 0.276 | 0.394 | 0.574 | 1.006 |
| 14.00 | 0.173 | 0.288 | 0.389 | 0.580 | 1.058 |
| 16.00 | 0.174 | 0.293 | 0.392 | 0.575 | 1.116 |

The mean squared displacement of Re, in Å²:

| Time (ps) | 300 K | 450 K | 600 K | 750 K | 900 K |
| --- | --- | --- | --- | --- | --- |
| 0.05 | 0.008 | 0.012 | 0.016 | 0.020 | 0.024 |
| 0.10 | 0.022 | 0.032 | 0.044 | 0.055 | 0.065 |
| 0.15 | 0.037 | 0.054 | 0.074 | 0.093 | 0.111 |
| 0.25 | 0.067 | 0.100 | 0.138 | 0.177 | 0.213 |
| 0.45 | 0.086 | 0.133 | 0.188 | 0.259 | 0.324 |
| 0.75 | 0.087 | 0.139 | 0.197 | 0.289 | 0.381 |
| 1.35 | 0.064 | 0.102 | 0.153 | 0.239 | 0.366 |
| 2.30 | 0.071 | 0.110 | 0.153 | 0.212 | 0.309 |
| 4.00 | 0.072 | 0.115 | 0.152 | 0.220 | 0.337 |
| 6.00 | 0.065 | 0.114 | 0.163 | 0.234 | 0.331 |
| 8.00 | 0.058 | 0.106 | 0.163 | 0.229 | 0.340 |
| 10.00 | 0.069 | 0.106 | 0.173 | 0.226 | 0.332 |
| 12.00 | 0.069 | 0.108 | 0.168 | 0.224 | 0.323 |
| 14.00 | 0.065 | 0.111 | 0.173 | 0.259 | 0.328 |
| 16.00 | 0.063 | 0.109 | 0.163 | 0.224 | 0.344 |

U is the variance of an atom's position along one direction, for the atoms that kept to one site, with their mean position over each picosecond within 1 Å of it, and B = 8π²U is the thermal factor that diffraction would measure. Their errors are from the scatter among copies of one site, and from how far the run was off its temperature, and are doubled, since the copies don't move independently. The counts and the furthest move compare an atom's mean position in the last picosecond with that in the first, so they leave out vibration and fast turning. D is a sixth of the slope of the mean squared displacement, between a tenth and four tenths of the run. It is resolved if it's over three times its error, from resampling the atoms, and ten atoms went beyond 2 Å, or if it's over twice its error and five went beyond 6 Å. The element then diffuses if two went beyond 6 Å, and otherwise D is an upper limit. Short of that, it changes place if any atom went beyond 2 Å, and strays if over a quarter of its atoms didn't keep to one site. Otherwise it vibrates, off its site if half its atoms ended over 0.5 Å from any.

| T (K) | Element | Atoms | Kept one site | Median from a site (Å) | U (Å²) | B (Å²) | Over 2 Å | Over 6 Å | Furthest (Å) | D (cm²/s) | Verdict |
| --- | --- | --- | --- | --- | --- | --- | --- | --- | --- | --- | --- |
| 300 | F | 36 | 36 | 0.06 | 0.0262 ± 0.0010 | 2.07 ± 0.08 | 0 | 0 | 0.2 | not resolved | vibrates |
| 300 | S | 108 | 108 | 0.08 | 0.0218 ± 0.0008 | 1.72 ± 0.06 | 0 | 0 | 0.4 | not resolved | vibrates |
| 300 | Cs | 108 | 108 | 0.07 | 0.0283 ± 0.0011 | 2.23 ± 0.09 | 0 | 0 | 0.6 | not resolved | vibrates |
| 300 | Re | 36 | 36 | 0.06 | 0.0115 ± 0.0005 | 0.90 ± 0.04 | 0 | 0 | 0.2 | not resolved | vibrates |
| 450 | F | 36 | 36 | 0.09 | 0.0443 ± 0.0012 | 3.50 ± 0.09 | 0 | 0 | 0.2 | not resolved | vibrates |
| 450 | S | 108 | 108 | 0.10 | 0.0348 ± 0.0007 | 2.75 ± 0.06 | 0 | 0 | 0.3 | not resolved | vibrates |
| 450 | Cs | 108 | 108 | 0.11 | 0.0463 ± 0.0012 | 3.65 ± 0.09 | 0 | 0 | 0.6 | not resolved | vibrates |
| 450 | Re | 36 | 36 | 0.08 | 0.0181 ± 0.0006 | 1.43 ± 0.05 | 0 | 0 | 0.2 | not resolved | vibrates |
| 600 | F | 36 | 36 | 0.14 | 0.0619 ± 0.0014 | 4.89 ± 0.11 | 0 | 0 | 0.4 | not resolved | vibrates |
| 600 | S | 108 | 108 | 0.14 | 0.0497 ± 0.0007 | 3.92 ± 0.05 | 0 | 0 | 0.8 | not resolved | vibrates |
| 600 | Cs | 108 | 104 | 0.15 | 0.0635 ± 0.0011 | 5.01 ± 0.08 | 0 | 0 | 1.1 | not resolved | vibrates |
| 600 | Re | 36 | 36 | 0.12 | 0.0262 ± 0.0006 | 2.07 ± 0.04 | 0 | 0 | 0.4 | not resolved | vibrates |
| 750 | F | 36 | 36 | 0.20 | 0.0909 ± 0.0016 | 7.17 ± 0.12 | 0 | 0 | 0.6 | not resolved | vibrates |
| 750 | S | 108 | 108 | 0.22 | 0.0706 ± 0.0008 | 5.58 ± 0.06 | 0 | 0 | 0.7 | not resolved | vibrates |
| 750 | Cs | 108 | 96 | 0.23 | 0.0899 ± 0.0017 | 7.09 ± 0.14 | 0 | 0 | 1.3 | not resolved | vibrates |
| 750 | Re | 36 | 36 | 0.19 | 0.0387 ± 0.0008 | 3.05 ± 0.07 | 0 | 0 | 0.5 | not resolved | vibrates |
| 900 | F | 36 | 36 | 0.18 | 0.1272 ± 0.0030 | 10.05 ± 0.24 | 0 | 0 | 0.7 | not resolved | vibrates |
| 900 | S | 108 | 106 | 0.22 | 0.0990 ± 0.0017 | 7.82 ± 0.14 | 0 | 0 | 0.8 | not resolved | vibrates |
| 900 | Cs | 108 | 69 | 0.26 | 0.1172 ± 0.0024 | 9.26 ± 0.19 | 3 | 0 | 4.4 | not resolved | changes place |
| 900 | Re | 36 | 36 | 0.18 | 0.0545 ± 0.0016 | 4.30 ± 0.13 | 0 | 0 | 0.5 | not resolved | vibrates |

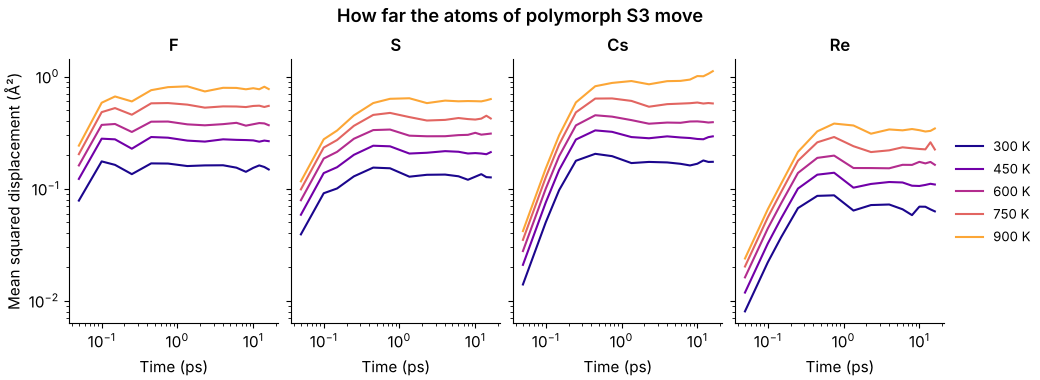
Each element's mean squared displacement against time in polymorph S3, with no defects put in. A level line is bounded motion, such as vibration or a group's turning, and one that keeps rising is hopping, diffusion or the sliding of layers or chains.

### Radial distributions

g(r) is the density of one element's atoms at a distance r from another's, over their mean density. It was gathered in the mean cell in steps of 0.05 Å, and is printed in steps of 0.1 Å from the first that isn't empty.

At 300 K:

| r (Å) | F–F | F–S | F–Cs | F–Re | S–S | S–Cs | S–Re | Cs–Cs | Cs–Re | Re–Re |
| --- | --- | --- | --- | --- | --- | --- | --- | --- | --- | --- |
| 2.05 | 0 | 0 | 0 | 0 | 0 | 0 | 0.10 | 0 | 0 | 0 |
| 2.15 | 0 | 0 | 0 | 0 | 0 | 0 | 18.30 | 0 | 0 | 0 |
| 2.25 | 0 | 0 | 0 | 0 | 0 | 0 | 20.97 | 0 | 0 | 3.25 |
| 2.35 | 0 | 0 | 0 | 0 | 0 | 0 | 0.51 | 0 | 0 | 29.59 |
| 2.45 | 0 | 0 | 0 | 0 | 0 | 0 | 0 | 0 | 0 | 2.45 |
| 2.55 | 0 | 0 | 0.11 | 0 | 0 | 0 | 0 | 0 | 0 | 0 |
| 2.65 | 0 | 0 | 1.24 | 0 | 0 | 0 | 0 | 0 | 0 | 0 |
| 2.75 | 0 | 0 | 4.90 | 0 | 0 | 0 | 0 | 0 | 0 | 0 |
| 2.85 | 0 | 0 | 9.29 | 0 | 0 | 0 | 0 | 0 | 0 | 0 |
| 2.95 | 0 | 0 | 9.62 | 0 | 0.02 | 0 | 0 | 0 | 0 | 0 |
| 3.05 | 0 | 0 | 7.60 | 0 | 0.05 | 0 | 0 | 0 | 0 | 0 |
| 3.15 | 0 | 0.01 | 4.65 | 0 | 0.27 | 0.16 | 0 | 0 | 0 | 0 |
| 3.25 | 0 | 0.06 | 2.81 | 0 | 0.73 | 0.88 | 0 | 0 | 0 | 0 |
| 3.35 | 0.02 | 0.23 | 1.66 | 0 | 1.01 | 2.59 | 0.11 | 0.01 | 0 | 0 |
| 3.45 | 0.05 | 0.72 | 0.81 | 0 | 1.33 | 4.15 | 1.63 | 0.12 | 0 | 0 |
| 3.55 | 0.43 | 1.03 | 0.31 | 0 | 2.41 | 4.94 | 5.40 | 0.42 | 0 | 0 |
| 3.65 | 1.31 | 1.67 | 0.14 | 0 | 4.39 | 4.65 | 5.02 | 1.25 | 0 | 0 |
| 3.75 | 2.64 | 1.90 | 0.06 | 0 | 3.30 | 3.71 | 2.19 | 2.18 | 0.07 | 0 |
| 3.85 | 4.59 | 1.57 | 0.03 | 0 | 1.11 | 2.61 | 0.48 | 3.19 | 0.46 | 0 |
| 3.95 | 5.58 | 1.19 | 0.01 | 0 | 0.44 | 1.83 | 0.03 | 3.68 | 1.16 | 0 |
| 4.05 | 4.72 | 0.79 | 0 | 0 | 0.59 | 1.08 | 0 | 3.50 | 2.06 | 0 |
| 4.15 | 3.17 | 0.74 | 0 | 0 | 0.83 | 0.71 | 0 | 2.73 | 2.67 | 0 |
| 4.25 | 1.60 | 0.80 | 0 | 0 | 1.11 | 0.48 | 0 | 1.82 | 2.62 | 0 |
| 4.35 | 0.35 | 0.90 | 0 | 0 | 1.27 | 0.38 | 0 | 1.08 | 2.54 | 0 |
| 4.45 | 0.15 | 0.90 | 0 | 0 | 1.35 | 0.32 | 0 | 0.62 | 2.27 | 0 |
| 4.55 | 0.05 | 1.08 | 0 | 0.02 | 1.07 | 0.27 | 0 | 0.36 | 2.15 | 0 |
| 4.65 | 0.01 | 1.08 | 0 | 0.15 | 0.76 | 0.24 | 0 | 0.22 | 1.92 | 0 |
| 4.75 | 0 | 1.02 | 0 | 0.50 | 0.49 | 0.21 | 0 | 0.14 | 1.74 | 0 |
| 4.85 | 0 | 1.17 | 0 | 1.22 | 0.58 | 0.21 | 0.01 | 0.18 | 1.61 | 0 |
| 4.95 | 0 | 1.41 | 0 | 2.73 | 1.00 | 0.23 | 0.05 | 0.26 | 1.49 | 0 |
| 5.05 | 0 | 1.90 | 0 | 4.16 | 1.44 | 0.26 | 0.21 | 0.56 | 1.28 | 0 |
| 5.15 | 0 | 2.11 | 0 | 5.21 | 1.28 | 0.28 | 0.47 | 0.83 | 1.47 | 0 |
| 5.25 | 0 | 2.09 | 0 | 4.08 | 0.75 | 0.27 | 0.85 | 1.15 | 1.53 | 0.04 |
| 5.35 | 0 | 1.97 | 0 | 2.38 | 0.36 | 0.28 | 1.23 | 1.45 | 1.55 | 0.35 |
| 5.45 | 0 | 1.75 | 0 | 1.17 | 0.50 | 0.30 | 1.36 | 1.65 | 1.41 | 1.04 |
| 5.55 | 0 | 1.64 | 0 | 0.49 | 0.89 | 0.31 | 1.18 | 1.58 | 1.34 | 2.02 |
| 5.65 | 0 | 1.72 | 0.02 | 0.64 | 1.33 | 0.38 | 0.75 | 1.53 | 1.50 | 1.72 |
| 5.75 | 0 | 1.59 | 0.08 | 1.48 | 1.67 | 0.47 | 0.36 | 1.58 | 1.64 | 0.75 |
| 5.85 | 0 | 1.51 | 0.26 | 2.89 | 1.49 | 0.53 | 0.31 | 1.42 | 1.64 | 0.25 |
| 5.95 | 0 | 1.49 | 0.62 | 3.85 | 1.23 | 0.69 | 0.48 | 1.16 | 1.72 | 0.04 |

At 450 K:

| r (Å) | F–F | F–S | F–Cs | F–Re | S–S | S–Cs | S–Re | Cs–Cs | Cs–Re | Re–Re |
| --- | --- | --- | --- | --- | --- | --- | --- | --- | --- | --- |
| 2.05 | 0 | 0 | 0 | 0 | 0 | 0 | 0.33 | 0 | 0 | 0 |
| 2.15 | 0 | 0 | 0 | 0 | 0 | 0 | 18.20 | 0 | 0 | 0 |
| 2.25 | 0 | 0 | 0 | 0 | 0 | 0 | 21.00 | 0 | 0 | 3.70 |
| 2.35 | 0 | 0 | 0 | 0 | 0 | 0 | 1.06 | 0 | 0 | 26.10 |
| 2.45 | 0 | 0 | 0.04 | 0 | 0 | 0 | 0 | 0 | 0 | 5.79 |
| 2.55 | 0 | 0 | 0.49 | 0 | 0 | 0 | 0 | 0 | 0 | 0 |
| 2.65 | 0 | 0 | 2.30 | 0 | 0 | 0 | 0 | 0 | 0 | 0 |
| 2.75 | 0 | 0 | 5.76 | 0 | 0 | 0 | 0 | 0 | 0 | 0 |
| 2.85 | 0 | 0 | 7.60 | 0 | 0 | 0 | 0 | 0 | 0 | 0 |
| 2.95 | 0 | 0 | 8.08 | 0 | 0.04 | 0 | 0 | 0 | 0 | 0 |
| 3.05 | 0 | 0.03 | 6.49 | 0 | 0.11 | 0.05 | 0 | 0 | 0 | 0 |
| 3.15 | 0 | 0.08 | 4.50 | 0 | 0.38 | 0.35 | 0 | 0 | 0 | 0 |
| 3.25 | 0 | 0.19 | 3.30 | 0 | 0.70 | 1.26 | 0.01 | 0 | 0 | 0 |
| 3.35 | 0.08 | 0.38 | 2.02 | 0 | 0.97 | 2.69 | 0.25 | 0.04 | 0 | 0 |
| 3.45 | 0.16 | 0.78 | 1.19 | 0 | 1.47 | 3.82 | 1.92 | 0.22 | 0 | 0 |
| 3.55 | 0.83 | 1.02 | 0.84 | 0 | 2.50 | 4.18 | 4.72 | 0.58 | 0 | 0 |
| 3.65 | 1.56 | 1.24 | 0.45 | 0 | 3.81 | 4.05 | 4.84 | 1.34 | 0.03 | 0 |
| 3.75 | 2.62 | 1.43 | 0.22 | 0 | 3.28 | 3.43 | 2.43 | 2.01 | 0.21 | 0 |
| 3.85 | 3.52 | 1.45 | 0.13 | 0 | 1.44 | 2.68 | 0.76 | 2.66 | 0.59 | 0 |
| 3.95 | 3.98 | 1.25 | 0.06 | 0 | 0.60 | 1.88 | 0.13 | 3.07 | 1.16 | 0 |
| 4.05 | 3.90 | 1.12 | 0.04 | 0 | 0.51 | 1.42 | 0.02 | 3.18 | 1.93 | 0 |
| 4.15 | 3.15 | 0.94 | 0.01 | 0 | 0.72 | 0.98 | 0 | 2.65 | 2.54 | 0 |
| 4.25 | 2.38 | 0.92 | 0.01 | 0 | 0.90 | 0.72 | 0 | 2.05 | 2.57 | 0 |
| 4.35 | 1.35 | 0.93 | 0 | 0.01 | 1.10 | 0.53 | 0 | 1.36 | 2.37 | 0 |
| 4.45 | 0.81 | 0.86 | 0 | 0.02 | 1.17 | 0.40 | 0 | 0.91 | 2.21 | 0 |
| 4.55 | 0.28 | 0.91 | 0 | 0.14 | 1.03 | 0.33 | 0 | 0.58 | 2.10 | 0 |
| 4.65 | 0.06 | 1.02 | 0 | 0.22 | 0.90 | 0.26 | 0.01 | 0.39 | 1.86 | 0 |
| 4.75 | 0.01 | 1.05 | 0 | 0.71 | 0.78 | 0.24 | 0.01 | 0.30 | 1.63 | 0 |
| 4.85 | 0 | 1.28 | 0 | 1.49 | 0.85 | 0.24 | 0.03 | 0.31 | 1.59 | 0 |
| 4.95 | 0 | 1.58 | 0 | 2.46 | 1.11 | 0.26 | 0.10 | 0.45 | 1.45 | 0 |
| 5.05 | 0 | 1.75 | 0 | 3.16 | 1.32 | 0.23 | 0.21 | 0.60 | 1.49 | 0 |
| 5.15 | 0 | 1.93 | 0 | 3.99 | 1.26 | 0.26 | 0.40 | 0.80 | 1.50 | 0.01 |
| 5.25 | 0 | 1.85 | 0 | 3.57 | 0.89 | 0.29 | 0.62 | 1.07 | 1.68 | 0.07 |
| 5.35 | 0 | 1.89 | 0 | 2.91 | 0.55 | 0.29 | 0.91 | 1.23 | 1.51 | 0.30 |
| 5.45 | 0 | 1.79 | 0.01 | 2.02 | 0.55 | 0.33 | 1.17 | 1.36 | 1.44 | 0.86 |
| 5.55 | 0 | 1.70 | 0.02 | 1.28 | 0.71 | 0.36 | 1.08 | 1.47 | 1.49 | 1.14 |
| 5.65 | 0 | 1.66 | 0.09 | 1.11 | 1.04 | 0.40 | 0.89 | 1.46 | 1.39 | 1.61 |
| 5.75 | 0 | 1.59 | 0.21 | 1.69 | 1.28 | 0.49 | 0.68 | 1.42 | 1.51 | 1.23 |
| 5.85 | 0 | 1.47 | 0.44 | 2.21 | 1.38 | 0.60 | 0.57 | 1.36 | 1.50 | 0.61 |
| 5.95 | 0 | 1.51 | 0.80 | 2.82 | 1.26 | 0.73 | 0.58 | 1.18 | 1.52 | 0.30 |

At 600 K:

| r (Å) | F–F | F–S | F–Cs | F–Re | S–S | S–Cs | S–Re | Cs–Cs | Cs–Re | Re–Re |
| --- | --- | --- | --- | --- | --- | --- | --- | --- | --- | --- |
| 2.05 | 0 | 0 | 0 | 0 | 0 | 0 | 0.77 | 0 | 0 | 0 |
| 2.15 | 0 | 0 | 0 | 0 | 0 | 0 | 18.06 | 0 | 0 | 0.09 |
| 2.25 | 0 | 0 | 0 | 0 | 0 | 0 | 19.69 | 0 | 0 | 5.39 |
| 2.35 | 0 | 0 | 0.01 | 0 | 0 | 0 | 2.45 | 0 | 0 | 22.65 |
| 2.45 | 0 | 0 | 0.14 | 0 | 0 | 0 | 0.04 | 0 | 0 | 7.41 |
| 2.55 | 0 | 0 | 0.95 | 0 | 0 | 0 | 0 | 0 | 0 | 0.45 |
| 2.65 | 0 | 0 | 2.90 | 0 | 0 | 0 | 0 | 0 | 0 | 0 |
| 2.75 | 0 | 0 | 5.49 | 0 | 0.01 | 0 | 0 | 0 | 0 | 0 |
| 2.85 | 0 | 0 | 7.16 | 0 | 0.01 | 0 | 0 | 0 | 0 | 0 |
| 2.95 | 0 | 0.01 | 7.16 | 0 | 0.08 | 0.03 | 0 | 0 | 0 | 0 |
| 3.05 | 0 | 0.05 | 5.83 | 0 | 0.17 | 0.12 | 0 | 0 | 0 | 0 |
| 3.15 | 0 | 0.08 | 4.60 | 0 | 0.38 | 0.62 | 0 | 0 | 0 | 0 |
| 3.25 | 0.08 | 0.20 | 3.30 | 0 | 0.62 | 1.54 | 0.05 | 0.01 | 0 | 0 |
| 3.35 | 0.24 | 0.45 | 2.27 | 0 | 0.93 | 2.55 | 0.43 | 0.05 | 0 | 0 |
| 3.45 | 0.50 | 0.66 | 1.40 | 0 | 1.68 | 3.49 | 1.97 | 0.26 | 0 | 0 |
| 3.55 | 0.93 | 0.91 | 1.09 | 0 | 2.59 | 3.81 | 4.16 | 0.71 | 0.01 | 0 |
| 3.65 | 1.53 | 1.21 | 0.58 | 0 | 3.50 | 3.74 | 4.63 | 1.36 | 0.06 | 0 |
| 3.75 | 2.35 | 1.34 | 0.34 | 0 | 3.03 | 3.20 | 2.59 | 1.91 | 0.24 | 0 |
| 3.85 | 3.09 | 1.34 | 0.23 | 0 | 1.68 | 2.63 | 1.07 | 2.57 | 0.60 | 0 |
| 3.95 | 3.52 | 1.19 | 0.13 | 0 | 0.72 | 2.01 | 0.27 | 2.85 | 1.25 | 0 |
| 4.05 | 3.89 | 1.10 | 0.09 | 0.01 | 0.49 | 1.52 | 0.05 | 2.83 | 1.88 | 0 |
| 4.15 | 3.09 | 1.03 | 0.03 | 0 | 0.72 | 1.13 | 0 | 2.38 | 2.32 | 0 |
| 4.25 | 2.11 | 0.97 | 0.02 | 0 | 0.86 | 0.84 | 0 | 2.06 | 2.40 | 0 |
| 4.35 | 1.47 | 0.99 | 0.01 | 0.02 | 1.00 | 0.60 | 0 | 1.62 | 2.42 | 0 |
| 4.45 | 0.92 | 0.90 | 0.01 | 0.04 | 1.13 | 0.49 | 0 | 1.09 | 2.31 | 0 |
| 4.55 | 0.54 | 1.06 | 0 | 0.17 | 1.03 | 0.39 | 0 | 0.78 | 1.96 | 0 |
| 4.65 | 0.35 | 1.03 | 0 | 0.42 | 0.97 | 0.32 | 0.02 | 0.55 | 1.83 | 0 |
| 4.75 | 0.18 | 1.13 | 0 | 0.74 | 0.81 | 0.29 | 0.02 | 0.44 | 1.65 | 0 |
| 4.85 | 0.03 | 1.32 | 0 | 1.28 | 0.93 | 0.23 | 0.07 | 0.39 | 1.47 | 0 |
| 4.95 | 0.01 | 1.42 | 0 | 2.15 | 1.09 | 0.26 | 0.14 | 0.45 | 1.50 | 0 |
| 5.05 | 0 | 1.70 | 0 | 2.93 | 1.37 | 0.26 | 0.28 | 0.59 | 1.46 | 0.01 |
| 5.15 | 0 | 1.77 | 0 | 3.57 | 1.25 | 0.28 | 0.43 | 0.80 | 1.49 | 0.03 |
| 5.25 | 0 | 1.80 | 0.01 | 3.25 | 0.94 | 0.30 | 0.62 | 0.95 | 1.67 | 0.11 |
| 5.35 | 0 | 1.77 | 0.01 | 2.90 | 0.73 | 0.30 | 0.81 | 1.20 | 1.56 | 0.41 |
| 5.45 | 0 | 1.76 | 0.02 | 2.17 | 0.59 | 0.33 | 0.93 | 1.31 | 1.64 | 0.76 |
| 5.55 | 0 | 1.70 | 0.07 | 1.83 | 0.74 | 0.37 | 0.95 | 1.37 | 1.54 | 1.06 |
| 5.65 | 0 | 1.71 | 0.13 | 1.58 | 0.92 | 0.40 | 0.89 | 1.49 | 1.49 | 1.14 |
| 5.75 | 0 | 1.63 | 0.33 | 1.67 | 1.08 | 0.51 | 0.67 | 1.36 | 1.46 | 1.00 |
| 5.85 | 0 | 1.52 | 0.50 | 2.21 | 1.15 | 0.61 | 0.62 | 1.30 | 1.51 | 0.92 |
| 5.95 | 0 | 1.54 | 0.82 | 2.45 | 1.24 | 0.79 | 0.69 | 1.12 | 1.50 | 0.44 |

At 750 K:

| r (Å) | F–F | F–S | F–Cs | F–Re | S–S | S–Cs | S–Re | Cs–Cs | Cs–Re | Re–Re |
| --- | --- | --- | --- | --- | --- | --- | --- | --- | --- | --- |
| 2.05 | 0 | 0 | 0 | 0 | 0 | 0 | 1.05 | 0 | 0 | 0 |
| 2.15 | 0 | 0 | 0 | 0 | 0 | 0 | 17.78 | 0 | 0 | 0 |
| 2.25 | 0 | 0 | 0 | 0 | 0 | 0 | 20.28 | 0 | 0 | 6.51 |
| 2.35 | 0 | 0 | 0.04 | 0 | 0 | 0 | 2.79 | 0 | 0 | 21.51 |
| 2.45 | 0 | 0 | 0.32 | 0 | 0 | 0 | 0.08 | 0 | 0 | 8.39 |
| 2.55 | 0 | 0 | 1.48 | 0 | 0 | 0 | 0.01 | 0 | 0 | 0.42 |
| 2.65 | 0 | 0 | 3.35 | 0 | 0 | 0 | 0 | 0 | 0 | 0 |
| 2.75 | 0 | 0.01 | 5.48 | 0 | 0.01 | 0 | 0 | 0 | 0 | 0 |
| 2.85 | 0 | 0.01 | 6.23 | 0 | 0.03 | 0 | 0 | 0 | 0 | 0 |
| 2.95 | 0.03 | 0.04 | 6.21 | 0 | 0.08 | 0.04 | 0 | 0 | 0 | 0 |
| 3.05 | 0 | 0.06 | 5.45 | 0 | 0.21 | 0.25 | 0 | 0 | 0 | 0 |
| 3.15 | 0.07 | 0.20 | 4.21 | 0 | 0.49 | 0.77 | 0.01 | 0.01 | 0 | 0 |
| 3.25 | 0.13 | 0.26 | 3.17 | 0 | 0.64 | 1.66 | 0.04 | 0.02 | 0 | 0 |
| 3.35 | 0.32 | 0.40 | 2.26 | 0 | 1.06 | 2.59 | 0.64 | 0.09 | 0 | 0 |
| 3.45 | 0.56 | 0.69 | 1.66 | 0 | 1.67 | 3.26 | 2.29 | 0.29 | 0 | 0 |
| 3.55 | 1.08 | 0.79 | 1.24 | 0 | 2.57 | 3.39 | 4.11 | 0.70 | 0.04 | 0 |
| 3.65 | 1.95 | 1.00 | 0.93 | 0 | 3.35 | 3.26 | 4.19 | 1.21 | 0.10 | 0 |
| 3.75 | 1.99 | 1.17 | 0.59 | 0 | 2.92 | 2.92 | 2.67 | 1.73 | 0.31 | 0 |
| 3.85 | 2.52 | 1.24 | 0.46 | 0 | 1.85 | 2.48 | 1.17 | 2.36 | 0.71 | 0 |
| 3.95 | 2.56 | 1.21 | 0.33 | 0 | 0.87 | 1.99 | 0.36 | 2.56 | 1.29 | 0 |
| 4.05 | 2.96 | 1.25 | 0.19 | 0 | 0.58 | 1.63 | 0.09 | 2.57 | 1.78 | 0 |
| 4.15 | 2.58 | 1.09 | 0.14 | 0.01 | 0.61 | 1.32 | 0.02 | 2.26 | 2.09 | 0 |
| 4.25 | 2.68 | 1.04 | 0.08 | 0.03 | 0.68 | 1.05 | 0 | 2.05 | 2.26 | 0 |
| 4.35 | 1.73 | 0.99 | 0.06 | 0.04 | 0.75 | 0.77 | 0 | 1.63 | 2.28 | 0 |
| 4.45 | 1.52 | 0.89 | 0.04 | 0.07 | 0.89 | 0.64 | 0 | 1.29 | 2.14 | 0 |
| 4.55 | 0.81 | 1.01 | 0.02 | 0.32 | 0.84 | 0.51 | 0 | 0.97 | 2.09 | 0 |
| 4.65 | 0.63 | 1.10 | 0.01 | 0.42 | 0.93 | 0.41 | 0.01 | 0.79 | 1.83 | 0 |
| 4.75 | 0.37 | 1.11 | 0 | 0.78 | 1.00 | 0.38 | 0.03 | 0.62 | 1.68 | 0 |
| 4.85 | 0.18 | 1.30 | 0 | 1.19 | 1.13 | 0.30 | 0.07 | 0.56 | 1.59 | 0 |
| 4.95 | 0.06 | 1.38 | 0.01 | 1.81 | 1.31 | 0.31 | 0.13 | 0.67 | 1.51 | 0 |
| 5.05 | 0.08 | 1.53 | 0 | 2.33 | 1.42 | 0.28 | 0.19 | 0.69 | 1.59 | 0.01 |
| 5.15 | 0.03 | 1.72 | 0 | 2.72 | 1.32 | 0.28 | 0.34 | 0.83 | 1.64 | 0.06 |
| 5.25 | 0.02 | 1.78 | 0.01 | 2.77 | 1.05 | 0.31 | 0.48 | 0.92 | 1.65 | 0.08 |
| 5.35 | 0 | 1.77 | 0.04 | 2.95 | 0.78 | 0.33 | 0.65 | 1.11 | 1.59 | 0.28 |
| 5.45 | 0.02 | 1.74 | 0.08 | 2.58 | 0.64 | 0.34 | 0.74 | 1.19 | 1.54 | 0.41 |
| 5.55 | 0 | 1.68 | 0.14 | 2.15 | 0.70 | 0.40 | 0.81 | 1.21 | 1.49 | 0.72 |
| 5.65 | 0 | 1.64 | 0.27 | 2.00 | 0.81 | 0.44 | 0.84 | 1.28 | 1.38 | 0.86 |
| 5.75 | 0 | 1.60 | 0.44 | 1.82 | 0.92 | 0.53 | 0.90 | 1.27 | 1.29 | 1.12 |
| 5.85 | 0 | 1.55 | 0.63 | 2.09 | 1.00 | 0.63 | 0.82 | 1.17 | 1.42 | 0.84 |
| 5.95 | 0 | 1.53 | 0.88 | 2.06 | 1.09 | 0.79 | 0.80 | 1.13 | 1.39 | 0.77 |

At 900 K:

| r (Å) | F–F | F–S | F–Cs | F–Re | S–S | S–Cs | S–Re | Cs–Cs | Cs–Re | Re–Re |
| --- | --- | --- | --- | --- | --- | --- | --- | --- | --- | --- |
| 2.05 | 0 | 0 | 0 | 0 | 0 | 0 | 1.57 | 0 | 0 | 0 |
| 2.15 | 0 | 0 | 0 | 0 | 0 | 0 | 17.76 | 0 | 0 | 0.20 |
| 2.25 | 0 | 0 | 0 | 0 | 0 | 0 | 19.50 | 0 | 0 | 5.33 |
| 2.35 | 0 | 0 | 0.07 | 0 | 0 | 0 | 3.87 | 0 | 0 | 21.40 |
| 2.45 | 0 | 0 | 0.57 | 0 | 0 | 0 | 0.32 | 0 | 0 | 9.79 |
| 2.55 | 0 | 0 | 1.72 | 0 | 0 | 0 | 0.01 | 0 | 0 | 0.84 |
| 2.65 | 0 | 0 | 3.59 | 0 | 0 | 0 | 0 | 0 | 0 | 0.07 |
| 2.75 | 0 | 0 | 5.38 | 0 | 0 | 0 | 0 | 0 | 0 | 0 |
| 2.85 | 0 | 0.04 | 6.09 | 0 | 0.04 | 0.01 | 0 | 0 | 0 | 0 |
| 2.95 | 0 | 0.03 | 5.88 | 0 | 0.15 | 0.08 | 0 | 0 | 0 | 0 |
| 3.05 | 0.08 | 0.10 | 4.71 | 0 | 0.29 | 0.36 | 0 | 0 | 0 | 0 |
| 3.15 | 0.09 | 0.17 | 3.76 | 0 | 0.47 | 0.88 | 0.01 | 0.01 | 0 | 0 |
| 3.25 | 0.11 | 0.31 | 3.04 | 0 | 0.65 | 1.76 | 0.16 | 0.03 | 0 | 0 |
| 3.35 | 0.36 | 0.35 | 2.35 | 0 | 1.09 | 2.46 | 0.78 | 0.08 | 0 | 0 |
| 3.45 | 0.76 | 0.62 | 1.86 | 0 | 1.71 | 2.92 | 2.24 | 0.30 | 0.02 | 0 |
| 3.55 | 1.37 | 0.80 | 1.35 | 0 | 2.52 | 3.22 | 3.89 | 0.76 | 0.09 | 0 |
| 3.65 | 1.74 | 0.90 | 1.07 | 0 | 3.26 | 3.12 | 3.97 | 1.17 | 0.13 | 0 |
| 3.75 | 1.85 | 0.99 | 0.78 | 0 | 2.84 | 2.77 | 2.84 | 1.63 | 0.46 | 0 |
| 3.85 | 2.15 | 1.15 | 0.72 | 0 | 1.83 | 2.28 | 1.45 | 1.98 | 0.73 | 0 |
| 3.95 | 2.37 | 1.12 | 0.44 | 0.01 | 1.07 | 2.00 | 0.47 | 2.17 | 1.22 | 0 |
| 4.05 | 2.68 | 1.05 | 0.30 | 0.01 | 0.64 | 1.64 | 0.11 | 2.21 | 1.69 | 0 |
| 4.15 | 2.62 | 1.21 | 0.22 | 0 | 0.49 | 1.33 | 0.05 | 2.32 | 1.97 | 0 |
| 4.25 | 2.36 | 1.04 | 0.16 | 0.03 | 0.58 | 1.11 | 0.01 | 1.99 | 2.23 | 0 |
| 4.35 | 2.08 | 1.06 | 0.12 | 0.05 | 0.69 | 0.90 | 0 | 1.75 | 2.13 | 0 |
| 4.45 | 1.35 | 1.04 | 0.07 | 0.12 | 0.74 | 0.77 | 0.01 | 1.56 | 2.15 | 0 |
| 4.55 | 1.08 | 1.00 | 0.05 | 0.27 | 0.90 | 0.61 | 0 | 1.19 | 1.98 | 0 |
| 4.65 | 0.82 | 1.07 | 0.04 | 0.44 | 0.94 | 0.51 | 0.02 | 1.01 | 1.72 | 0 |
| 4.75 | 0.54 | 1.17 | 0.02 | 0.77 | 1.11 | 0.46 | 0.04 | 0.83 | 1.69 | 0 |
| 4.85 | 0.33 | 1.24 | 0.01 | 1.11 | 1.26 | 0.39 | 0.07 | 0.76 | 1.51 | 0 |
| 4.95 | 0.20 | 1.44 | 0.02 | 1.49 | 1.37 | 0.35 | 0.13 | 0.71 | 1.51 | 0 |
| 5.05 | 0.13 | 1.45 | 0.02 | 2.06 | 1.40 | 0.33 | 0.19 | 0.78 | 1.54 | 0.01 |
| 5.15 | 0.05 | 1.69 | 0.03 | 2.35 | 1.38 | 0.33 | 0.34 | 0.84 | 1.59 | 0.04 |
| 5.25 | 0.06 | 1.69 | 0.04 | 2.46 | 1.12 | 0.33 | 0.44 | 0.90 | 1.63 | 0.11 |
| 5.35 | 0.03 | 1.67 | 0.06 | 2.69 | 0.90 | 0.34 | 0.51 | 1.01 | 1.57 | 0.19 |
| 5.45 | 0.01 | 1.78 | 0.13 | 2.50 | 0.70 | 0.37 | 0.66 | 1.03 | 1.62 | 0.36 |
| 5.55 | 0 | 1.62 | 0.16 | 2.34 | 0.68 | 0.44 | 0.80 | 1.22 | 1.50 | 0.61 |
| 5.65 | 0 | 1.71 | 0.28 | 2.32 | 0.71 | 0.47 | 0.76 | 1.16 | 1.51 | 0.71 |
| 5.75 | 0 | 1.65 | 0.44 | 2.19 | 0.79 | 0.53 | 0.85 | 1.14 | 1.45 | 0.98 |
| 5.85 | 0 | 1.56 | 0.65 | 2.16 | 0.90 | 0.62 | 0.80 | 1.15 | 1.45 | 0.95 |
| 5.95 | 0 | 1.52 | 0.77 | 2.05 | 0.95 | 0.75 | 0.77 | 1.06 | 1.34 | 0.89 |

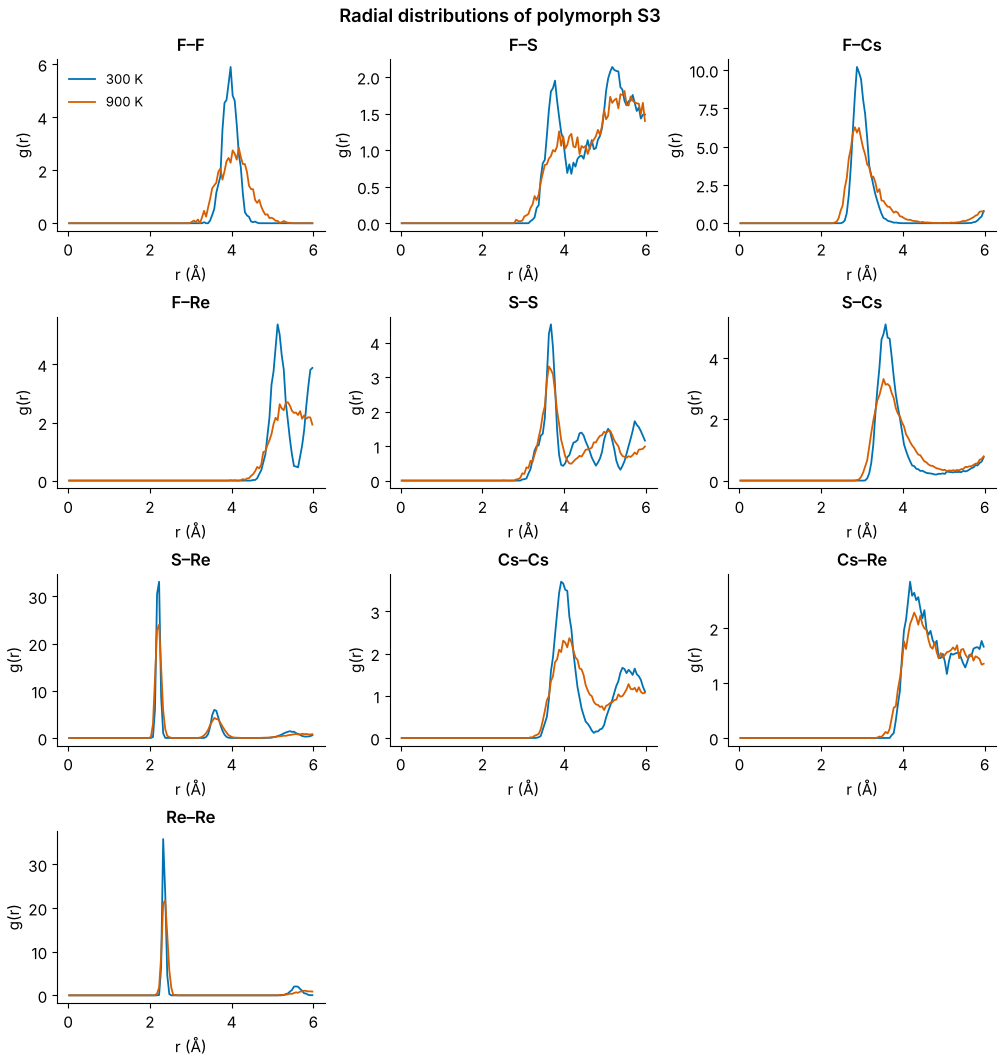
The radial distribution of each pair of elements in polymorph S3, at 300 and 900 K.

The number of neighbours is the integral of 4πr²ρ g(r) out to the minimum after the first peak, on the finer steps. A peak under 0.8 doesn't count, and a pair is left out unless g(r), smoothed, then falls to under 1 and under 0.6 of the peak within the range gathered.

| T (K) | Pair | Peak (Å) | Height | Minimum (Å) | Of the second round the first | Of the first round the second |
| --- | --- | --- | --- | --- | --- | --- |
| 300 | F–F | 3.98 | 5.9 | 4.80 | 2.00 | 2.00 |
| 450 | F–F | 4.03 | 4.3 | 4.95 | 2.00 | 2.00 |
| 600 | F–F | 4.08 | 4.2 | 5.10 | 2.00 | 2.00 |
| 750 | F–F | 4.08 | 3.3 | 5.65 | 2.00 | 2.00 |
| 900 | F–F | 4.17 | 2.8 | 5.60 | 2.00 | 2.00 |
| 300 | F–S | 3.78 | 2.0 | 4.20 | 2.19 | 0.73 |
| 300 | F–Cs | 2.88 | 10.2 | 4.50 | 6.00 | 2.00 |
| 450 | F–Cs | 2.93 | 8.2 | 4.65 | 6.00 | 2.00 |
| 600 | F–Cs | 2.93 | 7.6 | 4.85 | 6.00 | 2.00 |
| 750 | F–Cs | 2.93 | 6.6 | 5.10 | 6.00 | 2.00 |
| 900 | F–Cs | 2.83 | 6.3 | 4.90 | 6.00 | 2.00 |
| 300 | F–Re | 5.12 | 5.4 | 5.60 | 3.02 | 3.02 |
| 300 | S–S | 3.68 | 4.5 | 4.00 | 3.04 | 3.04 |
| 450 | S–S | 3.68 | 3.9 | 4.05 | 3.10 | 3.10 |
| 600 | S–S | 3.68 | 3.6 | 4.10 | 3.13 | 3.13 |
| 750 | S–S | 3.68 | 3.5 | 4.15 | 3.22 | 3.22 |
| 900 | S–S | 3.62 | 3.3 | 4.20 | 3.22 | 3.22 |
| 300 | S–Cs | 3.58 | 5.1 | 4.85 | 6.23 | 6.23 |
| 450 | S–Cs | 3.62 | 4.3 | 4.85 | 6.20 | 6.20 |
| 600 | S–Cs | 3.58 | 3.9 | 4.90 | 6.21 | 6.21 |
| 750 | S–Cs | 3.58 | 3.5 | 5.15 | 6.44 | 6.44 |
| 900 | S–Cs | 3.53 | 3.3 | 5.20 | 6.42 | 6.42 |
| 300 | S–Re | 2.23 | 33.1 | 2.55 | 1.00 | 3.00 |
| 450 | S–Re | 2.23 | 30.7 | 2.55 | 1.00 | 3.00 |
| 600 | S–Re | 2.23 | 25.8 | 2.65 | 1.00 | 3.00 |
| 750 | S–Re | 2.23 | 26.2 | 2.70 | 1.00 | 3.00 |
| 900 | S–Re | 2.23 | 24.0 | 2.70 | 1.00 | 3.00 |
| 300 | Cs–Cs | 3.93 | 3.7 | 4.80 | 5.33 | 5.33 |
| 450 | Cs–Cs | 4.08 | 3.2 | 4.80 | 5.31 | 5.31 |
| 600 | Cs–Cs | 3.98 | 2.9 | 4.85 | 5.38 | 5.38 |
| 750 | Cs–Cs | 3.98 | 2.6 | 4.85 | 5.28 | 5.28 |
| 900 | Cs–Cs | 4.12 | 2.4 | 5.00 | 5.59 | 5.59 |
| 300 | Re–Re | 2.33 | 35.8 | 2.65 | 1.00 | 1.00 |
| 450 | Re–Re | 2.38 | 26.9 | 2.65 | 1.00 | 1.00 |
| 600 | Re–Re | 2.33 | 23.1 | 2.75 | 1.00 | 1.00 |
| 750 | Re–Re | 2.38 | 22.8 | 2.75 | 1.00 | 1.00 |
| 900 | Re–Re | 2.38 | 21.7 | 2.80 | 1.00 | 1.00 |

### Vibrational spectra

Each element's spectrum is the power of the Fourier transform of its velocities, in overlapping windows of 4 ps, with the frequencies corrected for the time step. For comparison the 864 harmonic modes of the same box were found at 0 K by finite displacements, up to 13.8 THz, and none is imaginary beyond 0.3i THz. The difference between the two is from expansion and anharmonic motion.

The spectrum of F in 1/THz, smoothed by a Gaussian of σ = 0.15 THz, up to 15.9 THz and without the empty rows:

| THz | Harmonic | 300 K | 450 K | 600 K | 750 K | 900 K |
| --- | --- | --- | --- | --- | --- | --- |
| 0.12 | 0.002 | 0.001 | 0.001 | 0.001 | 0.002 | 0.003 |
| 0.38 | 0.002 | 0.004 | 0.005 | 0.005 | 0.008 | 0.010 |
| 0.62 | 0.009 | 0.010 | 0.012 | 0.012 | 0.016 | 0.019 |
| 0.88 | 0.013 | 0.016 | 0.019 | 0.021 | 0.024 | 0.029 |
| 1.12 | 0.022 | 0.024 | 0.025 | 0.028 | 0.033 | 0.038 |
| 1.38 | 0.027 | 0.029 | 0.028 | 0.032 | 0.039 | 0.044 |
| 1.62 | 0.025 | 0.030 | 0.032 | 0.037 | 0.045 | 0.050 |
| 1.88 | 0.029 | 0.034 | 0.039 | 0.046 | 0.052 | 0.061 |
| 2.12 | 0.031 | 0.038 | 0.045 | 0.055 | 0.060 | 0.074 |
| 2.38 | 0.018 | 0.038 | 0.054 | 0.063 | 0.077 | 0.094 |
| 2.62 | 0.011 | 0.045 | 0.069 | 0.077 | 0.100 | 0.118 |
| 2.88 | 0.011 | 0.064 | 0.091 | 0.102 | 0.124 | 0.146 |
| 3.12 | 0.030 | 0.101 | 0.125 | 0.134 | 0.157 | 0.181 |
| 3.38 | 0.102 | 0.144 | 0.175 | 0.178 | 0.208 | 0.221 |
| 3.62 | 0.209 | 0.204 | 0.231 | 0.232 | 0.261 | 0.268 |
| 3.88 | 0.264 | 0.290 | 0.292 | 0.281 | 0.291 | 0.296 |
| 4.12 | 0.262 | 0.354 | 0.333 | 0.302 | 0.294 | 0.279 |
| 4.38 | 0.521 | 0.357 | 0.326 | 0.298 | 0.278 | 0.252 |
| 4.62 | 0.427 | 0.329 | 0.296 | 0.284 | 0.259 | 0.231 |
| 4.88 | 0.297 | 0.291 | 0.268 | 0.263 | 0.242 | 0.205 |
| 5.12 | 0.249 | 0.259 | 0.245 | 0.247 | 0.222 | 0.186 |
| 5.38 | 0.175 | 0.246 | 0.226 | 0.225 | 0.203 | 0.177 |
| 5.62 | 0.233 | 0.230 | 0.210 | 0.200 | 0.181 | 0.163 |
| 5.88 | 0.262 | 0.213 | 0.196 | 0.180 | 0.151 | 0.144 |
| 6.12 | 0.248 | 0.187 | 0.166 | 0.152 | 0.125 | 0.125 |
| 6.38 | 0.332 | 0.144 | 0.123 | 0.120 | 0.106 | 0.102 |
| 6.62 | 0.167 | 0.095 | 0.085 | 0.090 | 0.085 | 0.079 |
| 6.88 | 0.019 | 0.057 | 0.061 | 0.066 | 0.065 | 0.064 |
| 7.12 | 0.000 | 0.036 | 0.045 | 0.049 | 0.049 | 0.054 |
| 7.38 | 0.000 | 0.025 | 0.032 | 0.037 | 0.039 | 0.044 |
| 7.62 | 0.000 | 0.019 | 0.023 | 0.029 | 0.032 | 0.035 |
| 7.88 | 0.000 | 0.014 | 0.019 | 0.023 | 0.026 | 0.030 |
| 8.12 | 0.000 | 0.011 | 0.016 | 0.019 | 0.021 | 0.025 |
| 8.38 | 0.000 | 0.009 | 0.013 | 0.016 | 0.017 | 0.020 |
| 8.62 | 0.000 | 0.007 | 0.010 | 0.013 | 0.014 | 0.016 |
| 8.88 | 0.000 | 0.006 | 0.008 | 0.011 | 0.012 | 0.014 |
| 9.12 | 0.000 | 0.005 | 0.007 | 0.009 | 0.010 | 0.012 |
| 9.38 | 0.000 | 0.004 | 0.006 | 0.008 | 0.009 | 0.010 |
| 9.62 | 0.000 | 0.003 | 0.005 | 0.007 | 0.007 | 0.009 |
| 9.88 | 0.000 | 0.003 | 0.004 | 0.006 | 0.006 | 0.008 |
| 10.12 | 0.000 | 0.002 | 0.003 | 0.005 | 0.005 | 0.007 |
| 10.38 | 0.000 | 0.002 | 0.003 | 0.004 | 0.005 | 0.006 |
| 10.62 | 0.000 | 0.002 | 0.002 | 0.003 | 0.004 | 0.005 |
| 10.88 | 0.000 | 0.001 | 0.002 | 0.003 | 0.004 | 0.004 |
| 11.12 | 0.000 | 0.001 | 0.002 | 0.002 | 0.003 | 0.004 |
| 11.38 | 0.000 | 0.001 | 0.001 | 0.002 | 0.003 | 0.003 |
| 11.62 | 0.000 | 0.001 | 0.001 | 0.002 | 0.002 | 0.003 |
| 11.88 | 0.000 | 0.001 | 0.001 | 0.002 | 0.002 | 0.003 |
| 12.12 | 0.000 | 0.001 | 0.001 | 0.001 | 0.002 | 0.002 |
| 12.38 | 0.000 | 0.001 | 0.001 | 0.001 | 0.002 | 0.002 |
| 12.62 | 0.000 | 0.001 | 0.001 | 0.002 | 0.002 | 0.002 |
| 12.88 | 0.001 | 0.001 | 0.001 | 0.002 | 0.002 | 0.002 |
| 13.12 | 0.001 | 0.001 | 0.001 | 0.002 | 0.002 | 0.002 |
| 13.38 | 0.001 | 0.001 | 0.001 | 0.002 | 0.001 | 0.002 |
| 13.62 | 0.001 | 0.001 | 0.001 | 0.001 | 0.001 | 0.001 |
| 13.88 | 0.000 | 0.000 | 0.000 | 0.001 | 0.001 | 0.001 |
| 14.12 | 0.000 | 0.000 | 0.000 | 0.000 | 0.001 | 0.001 |
| 14.38 | 0.000 | 0.000 | 0.000 | 0.000 | 0.001 | 0.001 |
| 14.62 | 0.000 | 0.000 | 0.000 | 0.000 | 0.000 | 0.001 |

The spectrum of S in 1/THz, smoothed by a Gaussian of σ = 0.15 THz, up to 15.9 THz and without the empty rows:

| THz | Harmonic | 300 K | 450 K | 600 K | 750 K | 900 K |
| --- | --- | --- | --- | --- | --- | --- |
| 0.12 | 0.003 | 0.002 | 0.002 | 0.002 | 0.004 | 0.006 |
| 0.38 | 0.005 | 0.010 | 0.013 | 0.011 | 0.017 | 0.019 |
| 0.62 | 0.026 | 0.026 | 0.030 | 0.027 | 0.035 | 0.035 |
| 0.88 | 0.039 | 0.039 | 0.043 | 0.041 | 0.050 | 0.049 |
| 1.12 | 0.042 | 0.046 | 0.048 | 0.049 | 0.059 | 0.062 |
| 1.38 | 0.045 | 0.050 | 0.055 | 0.058 | 0.066 | 0.071 |
| 1.62 | 0.051 | 0.056 | 0.067 | 0.072 | 0.075 | 0.077 |
| 1.88 | 0.058 | 0.071 | 0.077 | 0.080 | 0.081 | 0.079 |
| 2.12 | 0.074 | 0.078 | 0.079 | 0.079 | 0.081 | 0.081 |
| 2.38 | 0.077 | 0.073 | 0.079 | 0.078 | 0.084 | 0.084 |
| 2.62 | 0.068 | 0.071 | 0.085 | 0.084 | 0.089 | 0.088 |
| 2.88 | 0.073 | 0.086 | 0.096 | 0.093 | 0.090 | 0.087 |
| 3.12 | 0.116 | 0.104 | 0.103 | 0.092 | 0.086 | 0.080 |
| 3.38 | 0.146 | 0.095 | 0.092 | 0.080 | 0.081 | 0.077 |
| 3.62 | 0.081 | 0.078 | 0.085 | 0.082 | 0.087 | 0.085 |
| 3.88 | 0.081 | 0.098 | 0.108 | 0.101 | 0.111 | 0.108 |
| 4.12 | 0.142 | 0.132 | 0.136 | 0.131 | 0.138 | 0.136 |
| 4.38 | 0.161 | 0.149 | 0.149 | 0.159 | 0.157 | 0.156 |
| 4.62 | 0.141 | 0.168 | 0.173 | 0.182 | 0.192 | 0.185 |
| 4.88 | 0.184 | 0.222 | 0.232 | 0.227 | 0.253 | 0.240 |
| 5.12 | 0.333 | 0.312 | 0.326 | 0.301 | 0.316 | 0.306 |
| 5.38 | 0.447 | 0.362 | 0.364 | 0.328 | 0.319 | 0.298 |
| 5.62 | 0.340 | 0.274 | 0.252 | 0.231 | 0.215 | 0.189 |
| 5.88 | 0.104 | 0.121 | 0.105 | 0.101 | 0.096 | 0.085 |
| 6.12 | 0.011 | 0.038 | 0.039 | 0.039 | 0.042 | 0.041 |
| 6.38 | 0.005 | 0.015 | 0.018 | 0.020 | 0.024 | 0.025 |
| 6.62 | 0.003 | 0.008 | 0.011 | 0.014 | 0.017 | 0.017 |
| 6.88 | 0.000 | 0.006 | 0.008 | 0.011 | 0.013 | 0.015 |
| 7.12 | 0.000 | 0.006 | 0.008 | 0.012 | 0.013 | 0.015 |
| 7.38 | 0.004 | 0.009 | 0.010 | 0.012 | 0.013 | 0.013 |
| 7.62 | 0.008 | 0.007 | 0.008 | 0.008 | 0.009 | 0.010 |
| 7.88 | 0.001 | 0.004 | 0.005 | 0.005 | 0.007 | 0.008 |
| 8.12 | 0.000 | 0.002 | 0.003 | 0.004 | 0.005 | 0.006 |
| 8.38 | 0.000 | 0.002 | 0.003 | 0.004 | 0.005 | 0.005 |
| 8.62 | 0.000 | 0.002 | 0.002 | 0.003 | 0.004 | 0.005 |
| 8.88 | 0.000 | 0.002 | 0.002 | 0.003 | 0.004 | 0.004 |
| 9.12 | 0.000 | 0.001 | 0.002 | 0.003 | 0.004 | 0.004 |
| 9.38 | 0.000 | 0.001 | 0.002 | 0.003 | 0.003 | 0.004 |
| 9.62 | 0.000 | 0.001 | 0.002 | 0.003 | 0.003 | 0.004 |
| 9.88 | 0.000 | 0.001 | 0.002 | 0.003 | 0.003 | 0.004 |
| 10.12 | 0.000 | 0.001 | 0.002 | 0.003 | 0.004 | 0.004 |
| 10.38 | 0.000 | 0.001 | 0.002 | 0.003 | 0.004 | 0.005 |
| 10.62 | 0.000 | 0.002 | 0.003 | 0.004 | 0.004 | 0.006 |
| 10.88 | 0.000 | 0.002 | 0.003 | 0.004 | 0.005 | 0.006 |
| 11.12 | 0.000 | 0.002 | 0.003 | 0.004 | 0.005 | 0.008 |
| 11.38 | 0.000 | 0.002 | 0.003 | 0.005 | 0.007 | 0.010 |
| 11.62 | 0.000 | 0.003 | 0.004 | 0.008 | 0.011 | 0.019 |
| 11.88 | 0.000 | 0.005 | 0.010 | 0.021 | 0.026 | 0.046 |
| 12.12 | 0.001 | 0.027 | 0.041 | 0.065 | 0.067 | 0.093 |
| 12.38 | 0.026 | 0.093 | 0.113 | 0.129 | 0.126 | 0.147 |
| 12.62 | 0.137 | 0.169 | 0.175 | 0.182 | 0.172 | 0.186 |
| 12.88 | 0.233 | 0.212 | 0.187 | 0.207 | 0.189 | 0.199 |
| 13.12 | 0.252 | 0.231 | 0.189 | 0.209 | 0.182 | 0.180 |
| 13.38 | 0.227 | 0.220 | 0.180 | 0.172 | 0.131 | 0.117 |
| 13.62 | 0.202 | 0.135 | 0.105 | 0.086 | 0.058 | 0.047 |
| 13.88 | 0.049 | 0.040 | 0.028 | 0.023 | 0.018 | 0.016 |
| 14.12 | 0.003 | 0.007 | 0.006 | 0.006 | 0.007 | 0.007 |
| 14.38 | 0.000 | 0.002 | 0.003 | 0.004 | 0.004 | 0.005 |
| 14.62 | 0.000 | 0.001 | 0.002 | 0.003 | 0.003 | 0.003 |
| 14.88 | 0.000 | 0.001 | 0.001 | 0.002 | 0.002 | 0.002 |
| 15.12 | 0.000 | 0.001 | 0.001 | 0.001 | 0.001 | 0.002 |
| 15.38 | 0.000 | 0.000 | 0.001 | 0.001 | 0.001 | 0.001 |
| 15.62 | 0.000 | 0.000 | 0.001 | 0.001 | 0.001 | 0.001 |
| 15.88 | 0.000 | 0.000 | 0.000 | 0.001 | 0.001 | 0.001 |

The spectrum of Cs in 1/THz, smoothed by a Gaussian of σ = 0.15 THz, up to 15.9 THz and without the empty rows:

| THz | Harmonic | 300 K | 450 K | 600 K | 750 K | 900 K |
| --- | --- | --- | --- | --- | --- | --- |
| 0.12 | 0.011 | 0.014 | 0.019 | 0.020 | 0.029 | 0.042 |
| 0.38 | 0.025 | 0.071 | 0.084 | 0.082 | 0.108 | 0.120 |
| 0.62 | 0.147 | 0.170 | 0.195 | 0.196 | 0.230 | 0.239 |
| 0.88 | 0.245 | 0.279 | 0.317 | 0.326 | 0.373 | 0.382 |
| 1.12 | 0.396 | 0.412 | 0.423 | 0.442 | 0.493 | 0.495 |
| 1.38 | 0.511 | 0.492 | 0.479 | 0.505 | 0.534 | 0.542 |
| 1.62 | 0.505 | 0.505 | 0.527 | 0.536 | 0.527 | 0.540 |
| 1.88 | 0.536 | 0.540 | 0.548 | 0.540 | 0.484 | 0.480 |
| 2.12 | 0.594 | 0.505 | 0.463 | 0.439 | 0.378 | 0.367 |
| 2.38 | 0.361 | 0.358 | 0.326 | 0.303 | 0.266 | 0.251 |
| 2.62 | 0.223 | 0.235 | 0.220 | 0.210 | 0.184 | 0.164 |
| 2.88 | 0.196 | 0.153 | 0.135 | 0.128 | 0.112 | 0.099 |
| 3.12 | 0.084 | 0.079 | 0.069 | 0.067 | 0.062 | 0.059 |
| 3.38 | 0.036 | 0.037 | 0.035 | 0.037 | 0.037 | 0.037 |
| 3.62 | 0.014 | 0.021 | 0.022 | 0.025 | 0.026 | 0.026 |
| 3.88 | 0.010 | 0.017 | 0.018 | 0.020 | 0.021 | 0.021 |
| 4.12 | 0.014 | 0.016 | 0.017 | 0.018 | 0.019 | 0.018 |
| 4.38 | 0.017 | 0.014 | 0.014 | 0.015 | 0.015 | 0.015 |
| 4.62 | 0.012 | 0.012 | 0.012 | 0.013 | 0.013 | 0.012 |
| 4.88 | 0.009 | 0.011 | 0.011 | 0.011 | 0.012 | 0.011 |
| 5.12 | 0.011 | 0.011 | 0.011 | 0.011 | 0.011 | 0.010 |
| 5.38 | 0.009 | 0.010 | 0.010 | 0.010 | 0.010 | 0.009 |
| 5.62 | 0.008 | 0.008 | 0.008 | 0.008 | 0.008 | 0.008 |
| 5.88 | 0.005 | 0.006 | 0.006 | 0.006 | 0.006 | 0.006 |
| 6.12 | 0.004 | 0.004 | 0.004 | 0.004 | 0.004 | 0.005 |
| 6.38 | 0.004 | 0.003 | 0.003 | 0.003 | 0.004 | 0.004 |
| 6.62 | 0.002 | 0.002 | 0.002 | 0.003 | 0.003 | 0.003 |
| 6.88 | 0.000 | 0.001 | 0.002 | 0.002 | 0.003 | 0.003 |
| 7.12 | 0.000 | 0.001 | 0.002 | 0.002 | 0.002 | 0.002 |
| 7.38 | 0.000 | 0.001 | 0.001 | 0.001 | 0.002 | 0.002 |
| 7.62 | 0.000 | 0.001 | 0.001 | 0.001 | 0.001 | 0.002 |
| 7.88 | 0.000 | 0.001 | 0.001 | 0.001 | 0.001 | 0.001 |
| 8.12 | 0.000 | 0.000 | 0.001 | 0.001 | 0.001 | 0.001 |
| 8.38 | 0.000 | 0.000 | 0.001 | 0.001 | 0.001 | 0.001 |
| 8.62 | 0.000 | 0.000 | 0.000 | 0.001 | 0.001 | 0.001 |
| 8.88 | 0.000 | 0.000 | 0.000 | 0.001 | 0.001 | 0.001 |
| 9.12 | 0.000 | 0.000 | 0.000 | 0.000 | 0.001 | 0.001 |
| 9.38 | 0.000 | 0.000 | 0.000 | 0.000 | 0.000 | 0.001 |

The spectrum of Re in 1/THz, smoothed by a Gaussian of σ = 0.15 THz, up to 15.9 THz and without the empty rows:

| THz | Harmonic | 300 K | 450 K | 600 K | 750 K | 900 K |
| --- | --- | --- | --- | --- | --- | --- |
| 0.12 | 0.015 | 0.007 | 0.010 | 0.009 | 0.019 | 0.027 |
| 0.38 | 0.021 | 0.044 | 0.057 | 0.048 | 0.076 | 0.084 |
| 0.62 | 0.108 | 0.116 | 0.136 | 0.124 | 0.158 | 0.152 |
| 0.88 | 0.171 | 0.174 | 0.184 | 0.183 | 0.215 | 0.200 |
| 1.12 | 0.191 | 0.200 | 0.195 | 0.202 | 0.233 | 0.229 |
| 1.38 | 0.193 | 0.209 | 0.212 | 0.218 | 0.234 | 0.237 |
| 1.62 | 0.232 | 0.215 | 0.233 | 0.237 | 0.232 | 0.227 |
| 1.88 | 0.231 | 0.241 | 0.242 | 0.238 | 0.222 | 0.207 |
| 2.12 | 0.270 | 0.243 | 0.220 | 0.203 | 0.189 | 0.177 |
| 2.38 | 0.224 | 0.185 | 0.172 | 0.152 | 0.148 | 0.139 |
| 2.62 | 0.143 | 0.129 | 0.131 | 0.108 | 0.111 | 0.102 |
| 2.88 | 0.132 | 0.090 | 0.090 | 0.071 | 0.073 | 0.071 |
| 3.12 | 0.047 | 0.054 | 0.054 | 0.046 | 0.049 | 0.050 |
| 3.38 | 0.031 | 0.032 | 0.034 | 0.031 | 0.037 | 0.040 |
| 3.62 | 0.022 | 0.022 | 0.026 | 0.027 | 0.031 | 0.034 |
| 3.88 | 0.011 | 0.020 | 0.024 | 0.027 | 0.031 | 0.035 |
| 4.12 | 0.013 | 0.023 | 0.026 | 0.030 | 0.035 | 0.041 |
| 4.38 | 0.015 | 0.032 | 0.032 | 0.041 | 0.045 | 0.049 |
| 4.62 | 0.039 | 0.050 | 0.049 | 0.059 | 0.065 | 0.065 |
| 4.88 | 0.057 | 0.068 | 0.073 | 0.083 | 0.098 | 0.103 |
| 5.12 | 0.068 | 0.117 | 0.141 | 0.134 | 0.147 | 0.164 |
| 5.38 | 0.234 | 0.186 | 0.202 | 0.172 | 0.164 | 0.172 |
| 5.62 | 0.219 | 0.158 | 0.144 | 0.126 | 0.110 | 0.101 |
| 5.88 | 0.061 | 0.063 | 0.051 | 0.050 | 0.044 | 0.039 |
| 6.12 | 0.004 | 0.016 | 0.015 | 0.017 | 0.018 | 0.017 |
| 6.38 | 0.001 | 0.006 | 0.007 | 0.009 | 0.013 | 0.013 |
| 6.62 | 0.001 | 0.004 | 0.007 | 0.012 | 0.019 | 0.020 |
| 6.88 | 0.000 | 0.012 | 0.020 | 0.055 | 0.061 | 0.069 |
| 7.12 | 0.007 | 0.097 | 0.121 | 0.200 | 0.177 | 0.183 |
| 7.38 | 0.209 | 0.264 | 0.263 | 0.270 | 0.220 | 0.201 |
| 7.62 | 0.370 | 0.225 | 0.192 | 0.141 | 0.111 | 0.091 |
| 7.88 | 0.041 | 0.055 | 0.041 | 0.029 | 0.025 | 0.023 |
| 8.12 | 0.000 | 0.007 | 0.007 | 0.008 | 0.009 | 0.009 |
| 8.38 | 0.000 | 0.002 | 0.003 | 0.004 | 0.005 | 0.006 |
| 8.62 | 0.000 | 0.002 | 0.002 | 0.003 | 0.004 | 0.004 |
| 8.88 | 0.000 | 0.001 | 0.002 | 0.002 | 0.003 | 0.003 |
| 9.12 | 0.000 | 0.001 | 0.002 | 0.002 | 0.002 | 0.003 |
| 9.38 | 0.000 | 0.001 | 0.001 | 0.002 | 0.002 | 0.003 |
| 9.62 | 0.000 | 0.001 | 0.001 | 0.002 | 0.002 | 0.002 |
| 9.88 | 0.000 | 0.001 | 0.001 | 0.002 | 0.002 | 0.002 |
| 10.12 | 0.000 | 0.001 | 0.001 | 0.002 | 0.002 | 0.002 |
| 10.38 | 0.000 | 0.001 | 0.001 | 0.002 | 0.002 | 0.003 |
| 10.62 | 0.000 | 0.001 | 0.001 | 0.002 | 0.002 | 0.003 |
| 10.88 | 0.000 | 0.001 | 0.001 | 0.002 | 0.003 | 0.004 |
| 11.12 | 0.000 | 0.001 | 0.002 | 0.003 | 0.003 | 0.005 |
| 11.38 | 0.000 | 0.001 | 0.002 | 0.003 | 0.004 | 0.007 |
| 11.62 | 0.000 | 0.002 | 0.003 | 0.005 | 0.007 | 0.013 |
| 11.88 | 0.000 | 0.004 | 0.007 | 0.015 | 0.019 | 0.033 |
| 12.12 | 0.000 | 0.020 | 0.031 | 0.048 | 0.049 | 0.068 |
| 12.38 | 0.020 | 0.071 | 0.084 | 0.094 | 0.090 | 0.100 |
| 12.62 | 0.107 | 0.126 | 0.126 | 0.121 | 0.112 | 0.108 |
| 12.88 | 0.175 | 0.134 | 0.115 | 0.112 | 0.099 | 0.092 |
| 13.12 | 0.138 | 0.109 | 0.083 | 0.087 | 0.073 | 0.069 |
| 13.38 | 0.084 | 0.079 | 0.059 | 0.061 | 0.045 | 0.041 |
| 13.62 | 0.059 | 0.045 | 0.031 | 0.031 | 0.019 | 0.017 |
| 13.88 | 0.020 | 0.015 | 0.009 | 0.009 | 0.007 | 0.006 |
| 14.12 | 0.002 | 0.003 | 0.002 | 0.003 | 0.003 | 0.004 |
| 14.38 | 0.000 | 0.001 | 0.001 | 0.003 | 0.002 | 0.003 |
| 14.62 | 0.000 | 0.001 | 0.001 | 0.002 | 0.002 | 0.002 |
| 14.88 | 0.000 | 0.001 | 0.001 | 0.001 | 0.001 | 0.002 |
| 15.12 | 0.000 | 0.001 | 0.001 | 0.001 | 0.001 | 0.001 |
| 15.38 | 0.000 | 0.000 | 0.000 | 0.000 | 0.000 | 0.001 |

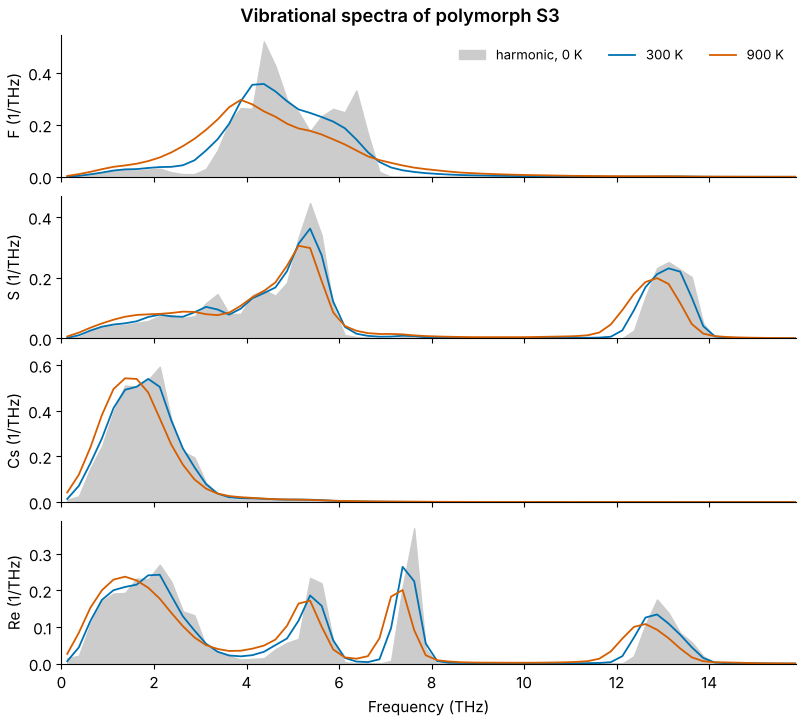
Each element's vibrational spectrum in polymorph S3, from its velocities at 300 and 900 K, over the harmonic spectrum of the same box at 0 K (grey). Each curve has an area of 1.

Each element's mean frequency is the first moment of its spectrum before smoothing, from 0.2 THz to a quarter above the highest harmonic mode. Broad tails count in it, so it can rise while the peaks fall. The table has it in THz, with the error from the scatter between parts of the run, and its change from the harmonic one.

| Element | Harmonic | 300 K | 450 K | 600 K | 750 K | 900 K |
| --- | --- | --- | --- | --- | --- | --- |
| F | 4.83 | 4.74 ± 0.04 (−2.1%) | 4.68 ± 0.02 (−3.2%) | 4.69 ± 0.04 (−3.0%) | 4.59 ± 0.02 (−5.1%) | 4.54 ± 0.01 (−6.2%) |
| S | 6.78 | 6.81 ± 0.04 (+0.5%) | 6.55 ± 0.06 (−3.3%) | 6.72 ± 0.03 (−0.9%) | 6.43 ± 0.08 (−5.2%) | 6.57 ± 0.08 (−3.1%) |
| Cs | 1.88 | 1.85 ± 0.01 (−1.4%) | 1.82 ± 0.01 (−3.3%) | 1.81 ± 0.02 (−3.7%) | 1.75 ± 0.01 (−6.9%) | 1.72 ± 0.01 (−8.3%) |
| Re | 5.05 | 5.10 ± 0.06 (+0.9%) | 4.92 ± 0.08 (−2.5%) | 5.09 ± 0.07 (+0.8%) | 4.76 ± 0.09 (−5.7%) | 4.84 ± 0.11 (−4.1%) |

## Core-level photoemission of Cs3ReS3F, polymorph S3

A core electron's binding energy is the cost of taking it out, and has two parts. The first is the depth of its level in the ground state, which follows the electrostatic potential at the atom. The second is the energy that the other electrons gain as they screen the hole. The second's change between crystals can outweigh the first's, so both are calculated. What the hole adds to the depth is E(hole) − E(ground) + the level in that supercell + the images' correction, or in a metal less the Fermi level in place of that correction. Softer PAW files move the zero of all levels, so a supercell's level differs from that in the crystal's own cell.

The depths come from the crystal's own cell, in r²SCAN at a cutoff of 500 eV, on the structure that r²SCAN+rVV10 relaxed. They are repeated in LAK, a meta-GGA of another design, for an error bar. A level includes exchange and correlation, and feels the potential over its own shell, so its shifts differ from shell to shell, and from those of the electrostatic potential at the core. The holes are made one at a time in supercells, in the same functional at 450 eV with the atoms held, and with softer PAW files for the atoms that only screen. They are made on sites that are picked to differ in depth and in neighbours, and each other site takes the screening of the one that is most like it in both.

Every energy with a hole holds a constant of that atom's PAW file, so the sums below aren't binding energies, and only their differences between crystals or sites have meaning. Each crystal's energies are counted from its own valence top, or from its Fermi level if it has no gap. A spectrometer counts from the Fermi level, whose place in a gap depends on the sample, so a measurement would shift all of one insulator's lines together, and their spacings are the safer test. Spin–orbit partners, multiplets and satellites aren't calculated.

Polymorph S3 has the space group Cm and 16 atoms in its cell.

For reference, Cs5Re3S7, CsF, Cs2Re3S6 and CsS are relaxed in the same way and put through the same calculation. They made up the lowest mixture of competing phases at 0 K in the learned potential of the structure search. DFT may favour another mixture, so a sample that split could hold other phases, with other spectra.

### Cs3ReS3F, polymorph S3

Within 0.02 Å its space group is Cm, and its cell of 16 atoms has these vectors in Å, which fix x, y and z: a₁ = (0.0000, 7.8933, 0.0000); a₂ = (-1.7819, 0.0000, 7.8145); a₃ = (7.8079, -3.9466, -0.0062). Each atom's number in VASP's tables for this cell (a supercell has its own), its site and its fractional coordinates are:

(This output is printed above, under “Field gradients at the nuclei of Cs3ReS3F, polymorph S3”.)

(This table is printed above, under “Field gradients at the nuclei of Cs3ReS3F, polymorph S3”.)

The ground state in r²SCAN, on a 4×3×3 mesh, where the highest filled level is at 3.2051 and the lowest empty one at 4.5805 eV. Its core levels, by atom, are:

```
       N       E                     dE             d eps       ncg     rms          rms(c)
DAV:  18    -0.346483566057E+03   -0.15732E-05   -0.11795E-06  2104   0.728E-03
   1 F= -.34648357E+03 E0= -.34648357E+03  d E =-.137832E-13

the core state eigenenergies are
   1-  1s   -665.2591
   2-  1s   -665.2591
   3-  1s  -2426.8480  2s   -210.9995  2p   -155.6073
   4-  1s  -2426.8383  2s   -210.9772  2p   -155.5861
   5-  1s  -2426.8480  2s   -210.9995  2p   -155.6073
   6-  1s  -2426.8383  2s   -210.9772  2p   -155.5861
   7-  1s  -2426.7826  2s   -210.9184  2p   -155.5276
   8-  1s  -2426.7826  2s   -210.9184  2p   -155.5275
   9-  1s -35914.9525  2s  -5655.0397  2p  -5078.6755  3s  -1180.9231  3p   -994.2739
       3d   -720.6393  4s   -221.3063  4p   -161.0364  4d    -72.7427
  10-  1s -35915.6734  2s  -5655.7555  2p  -5079.3920  3s  -1181.6291  3p   -994.9800
       3d   -721.3465  4s   -221.9953  4p   -161.7237  4d    -73.4259
  11-  1s -35915.3003  2s  -5655.3839  2p  -5079.0202  3s  -1181.2598  3p   -994.6107
       3d   -720.9769  4s   -221.6300  4p   -161.3588  4d    -73.0620
  12-  1s -35915.2782  2s  -5655.3617  2p  -5078.9981  3s  -1181.2371  3p   -994.5880
       3d   -720.9543  4s   -221.6064  4p   -161.3351  4d    -73.0381
  13-  1s -35915.2286  2s  -5655.3155  2p  -5078.9514  3s  -1181.1977  3p   -994.5486
       3d   -720.9141  4s   -221.5792  4p   -161.3093  4d    -73.0153
  14-  1s -35915.7384  2s  -5655.8217  2p  -5079.4581  3s  -1181.6971  3p   -995.0481
       3d   -721.4143  4s   -222.0668  4p   -161.7956  4d    -73.4987
  15-  1s -71825.5390  2s -12487.2383  2p -10904.7213  3s  -2903.6214  3p  -2435.5382
       3d  -1906.3617  4s   -610.9467  4p   -456.4805  4d   -262.2547  4f    -45.8938
  16-  1s -71825.5390  2s -12487.2383  2p -10904.7213  3s  -2903.6214  3p  -2435.5382
       3d  -1906.3617  4s   -610.9467  4p   -456.4805  4d   -262.2547  4f    -45.8938
```

The ground state in LAK, on a 4×3×3 mesh, where the highest filled level is at 3.2914 and the lowest empty one at 4.7874 eV. Its core levels, by atom, are:

```
       N       E                     dE             d eps       ncg     rms          rms(c)
DAV:  11     0.261929457899E+03   -0.23257E-05   -0.43589E-06  2548   0.147E-02
   1 F= 0.26192946E+03 E0= 0.26192946E+03  d E =-.369451E-12

the core state eigenenergies are
   1-  1s   -666.1787
   2-  1s   -666.1787
   3-  1s  -2430.9560  2s   -213.4082  2p   -157.7879
   4-  1s  -2430.9551  2s   -213.3940  2p   -157.7746
   5-  1s  -2430.9555  2s   -213.4077  2p   -157.7874
   6-  1s  -2430.9552  2s   -213.3940  2p   -157.7747
   7-  1s  -2430.9101  2s   -213.3441  2p   -157.7251
   8-  1s  -2430.9098  2s   -213.3438  2p   -157.7248
   9-  1s -35940.6534  2s  -5669.6760  2p  -5094.5283  3s  -1186.8060  3p  -1000.3715
       3d   -727.5740  4s   -224.3831  4p   -163.9970  4d    -75.2240
  10-  1s -35941.3576  2s  -5670.3739  2p  -5095.2272  3s  -1187.4927  3p  -1001.0583
       3d   -728.2620  4s   -225.0505  4p   -164.6625  4d    -75.8851
  11-  1s -35940.9854  2s  -5670.0035  2p  -5094.8565  3s  -1187.1250  3p  -1000.6906
       3d   -727.8940  4s   -224.6873  4p   -164.2998  4d    -75.5235
  12-  1s -35940.9692  2s  -5669.9870  2p  -5094.8401  3s  -1187.1076  3p  -1000.6732
       3d   -727.8767  4s   -224.6687  4p   -164.2810  4d    -75.5045
  13-  1s -35940.9019  2s  -5669.9239  2p  -5094.7764  3s  -1187.0524  3p  -1000.6179
       3d   -727.8206  4s   -224.6271  4p   -164.2408  4d    -75.4675
  14-  1s -35941.4179  2s  -5670.4356  2p  -5095.2887  3s  -1187.5563  3p  -1001.1219
       3d   -728.3254  4s   -225.1176  4p   -164.7300  4d    -75.9536
  15-  1s -71859.4377  2s -12508.1131  2p -10927.5724  3s  -2912.9651  3p  -2445.3927
       3d  -1917.5206  4s   -615.4985  4p   -460.9912  4d   -266.7352  4f    -49.4704
  16-  1s -71859.4377  2s -12508.1131  2p -10927.5724  3s  -2912.9651  3p  -2445.3927
       3d  -1917.5206  4s   -615.4985  4p   -460.9912  4d   -266.7352  4f    -49.4704
```

A level's depth is the highest filled level less its own energy:

| Site | Shell | Depth in r²SCAN (eV) | Depth in LAK (eV) |
| --- | --- | --- | --- |
| F1 | 1s | 668.464 | 669.470 |
| S1 | 2p | 158.812 | 161.079 |
| S2 | 2p | 158.791 | 161.066 |
| S3 | 2p | 158.733 | 161.016 |
| Cs1 | 3d | 723.844 | 730.865 |
| Cs2 | 3d | 724.552 | 731.553 |
| Cs3 | 3d | 724.182 | 731.185 |
| Cs4 | 3d | 724.159 | 731.168 |
| Cs5 | 3d | 724.119 | 731.112 |
| Cs6 | 3d | 724.619 | 731.617 |
| Re1 | 4f | 49.099 | 52.762 |

Its holes are made in a supercell of 48 atoms, in which a hole's images lie at least 10.6 Å away. The electron leaves the cell, whose charge a uniform background cancels.

The charge's images are screened by the electrons' permittivity, which r²SCAN gives, for independent particles and at zero frequency, as:

```
  frequency dependent      REAL DIELECTRIC FUNCTION (independent particle, no local field effects) density-density
     E(ev)        X           Y           Z
  ------------------------------------------------
    0.000000    5.072536    5.551316    5.165230
```

Only the diagonal is shown and used.

With it, Ewald's sum for a point charge in this supercell gives 0.343 eV, which the images have taken off the hole's energy and is added back.

A hole in F1's 1s shell, on a 2×2×2 mesh. The settings with the hole are below, and then the last cycles without it and with it.

```
ENCUT = 450
LREAL = Auto
NBANDS = 185
ISMEAR = 0
SIGMA = 0.03
METAGGA = R2SCAN
ICORELEVEL = 2
CLNT = 1
CLN = 1
CLL = 0
CLZ = 1
NELECT = 354.0

       N       E                     dE             d eps       ncg     rms          rms(c)
DAV:  10    -0.998905495750E+03   -0.78068E-04   -0.79832E-04  1888   0.866E-02    0.323E-02
DAV:  11    -0.998905537916E+03   -0.42165E-04   -0.44774E-04  1888   0.956E-02
   1 F= -.99890554E+03 E0= -.99890554E+03  d E =-.299636E-13
the core state eigenenergies are
   1-  1s   -666.7993

       N       E                     dE             d eps       ncg     rms          rms(c)
DAV:  14    -0.117803590168E+04   -0.20073E-04   -0.17460E-03  4736   0.155E-01    0.668E-02
DAV:  15    -0.117803590470E+04   -0.30204E-05   -0.12757E-04  1912   0.980E-02
   1 F= -.11780359E+04 E0= -.11780359E+04  d E =-.925787E-30
```

VASP's list of core levels for the supercell without the hole has it at -666.7993 eV. So the hole adds (-1178.036) − (-998.906) + (-666.799) + 0.343 = -845.587 eV to the level's depth.

A hole in S1's 2p shell, on a 2×2×2 mesh. The settings with the hole are below, and then the last cycles without it and with it.

```
ENCUT = 450
LREAL = Auto
NBANDS = 185
ISMEAR = 0
SIGMA = 0.03
METAGGA = R2SCAN
ICORELEVEL = 2
CLNT = 2
CLN = 2
CLL = 1
CLZ = 1
NELECT = 354.0

       N       E                     dE             d eps       ncg     rms          rms(c)
DAV:   8    -0.998932712857E+03   -0.87078E-04   -0.66080E-04  2088   0.126E-01    0.570E-02
DAV:   9    -0.998932746995E+03   -0.34139E-04   -0.28715E-04  1888   0.984E-02
   1 F= -.99893275E+03 E0= -.99893275E+03  d E =-.480503E-14
the core state eigenenergies are
   7-  1s  -2428.1306  2s   -212.2855  2p   -156.8929

       N       E                     dE             d eps       ncg     rms          rms(c)
DAV:  13    -0.106105959469E+04   -0.29351E-04   -0.29498E-03  4792   0.184E-01    0.162E-01
DAV:  14    -0.106105957958E+04    0.15115E-04   -0.12092E-04  2016   0.903E-02
   1 F= -.10610596E+04 E0= -.10610596E+04  d E =-.223666E-23
```

VASP's list of core levels for the supercell without the hole has it at -156.8929 eV. So the hole adds (-1061.060) − (-998.933) + (-156.893) + 0.343 = -218.677 eV to the level's depth.

A hole in S2's 2p shell, on a 2×2×2 mesh. The settings with the hole are below, and then the last cycles without it and with it.

```
ENCUT = 450
LREAL = Auto
NBANDS = 185
ISMEAR = 0
SIGMA = 0.03
METAGGA = R2SCAN
ICORELEVEL = 2
CLNT = 2
CLN = 2
CLL = 1
CLZ = 1
NELECT = 354.0

       N       E                     dE             d eps       ncg     rms          rms(c)
DAV:   8    -0.998932138014E+03   -0.11543E-03   -0.90311E-04  2864   0.122E-01    0.502E-02
DAV:   9    -0.998932167884E+03   -0.29870E-04   -0.29699E-04  1888   0.124E-01
   1 F= -.99893217E+03 E0= -.99893217E+03  d E =-.693033E-14
the core state eigenenergies are
   7-  1s  -2428.1223  2s   -212.2646  2p   -156.8730

       N       E                     dE             d eps       ncg     rms          rms(c)
DAV:  13    -0.106111130005E+04   -0.25647E-04   -0.35737E-03  4896   0.222E-01    0.135E-01
DAV:  14    -0.106111127998E+04    0.20071E-04   -0.14635E-04  2048   0.939E-02
   1 F= -.10611113E+04 E0= -.10611113E+04  d E =-.367772E-11
```

VASP's list of core levels for the supercell without the hole has it at -156.8730 eV. So the hole adds (-1061.111) − (-998.932) + (-156.873) + 0.343 = -218.709 eV to the level's depth.

A hole in Cs1's 3d shell, on a 2×2×2 mesh. The settings with the hole are below, and then the last cycles without it and with it.

```
ENCUT = 450
LREAL = Auto
NBANDS = 185
ISMEAR = 0
SIGMA = 0.03
METAGGA = R2SCAN
ICORELEVEL = 2
CLNT = 3
CLN = 3
CLL = 2
CLZ = 1
NELECT = 354.0

       N       E                     dE             d eps       ncg     rms          rms(c)
DAV:  11    -0.100063192311E+04   -0.39381E-04   -0.48101E-04  1888   0.112E-01    0.226E-02
DAV:  12    -0.100063194570E+04   -0.22585E-04   -0.26164E-04  1888   0.546E-02
   1 F= -.10006319E+04 E0= -.10006319E+04  d E =-.803289E-13
the core state eigenenergies are
  25-  1s -35916.1970  2s  -5656.2839  2p  -5079.9197  3s  -1182.1669  3p   -995.5178
       3d   -721.8832  4s   -222.5495  4p   -162.2796  4d    -73.9858

       N       E                     dE             d eps       ncg     rms          rms(c)
DAV:  18    -0.101348303322E+04   -0.20690E-04   -0.65991E-04  2776   0.121E-01    0.277E-01
DAV:  19    -0.101348303023E+04    0.29927E-05   -0.15635E-04  1792   0.117E-01
   1 F= -.10134830E+04 E0= -.10134830E+04  d E =-.142284E-14
```

VASP's list of core levels for the supercell without the hole has it at -721.8832 eV. So the hole adds (-1013.483) − (-1000.632) + (-721.883) + 0.343 = -734.391 eV to the level's depth.

A hole in Cs2's 3d shell, on a 2×2×2 mesh. The settings with the hole are below, and then the last cycles without it and with it.

```
ENCUT = 450
LREAL = Auto
NBANDS = 185
ISMEAR = 0
SIGMA = 0.03
METAGGA = R2SCAN
ICORELEVEL = 2
CLNT = 3
CLN = 3
CLL = 2
CLZ = 1
NELECT = 354.0

       N       E                     dE             d eps       ncg     rms          rms(c)
DAV:   9    -0.100062830556E+04   -0.43838E-04   -0.70112E-04  2072   0.107E-01    0.481E-02
DAV:  10    -0.100062832669E+04   -0.21133E-04   -0.36514E-04  1904   0.961E-02
   1 F= -.10006283E+04 E0= -.10006283E+04  d E =-.691216E-13
the core state eigenenergies are
  25-  1s -35916.9181  2s  -5657.0000  2p  -5080.6366  3s  -1182.8734  3p   -996.2244
       3d   -722.5908  4s   -223.2394  4p   -162.9678  4d    -74.6699

       N       E                     dE             d eps       ncg     rms          rms(c)
DAV:  19    -0.101272278501E+04   -0.23677E-04   -0.11399E-03  3368   0.111E-01    0.104E+00
DAV:  20    -0.101272278859E+04   -0.35808E-05   -0.23439E-04  2256   0.103E-01
   1 F= -.10127228E+04 E0= -.10127228E+04  d E =-.419829E-22
```

VASP's list of core levels for the supercell without the hole has it at -722.5908 eV. So the hole adds (-1012.723) − (-1000.628) + (-722.591) + 0.343 = -734.342 eV to the level's depth.

A hole in Cs3's 3d shell, on a 2×2×2 mesh. The settings with the hole are below, and then the last cycles without it and with it.

```
ENCUT = 450
LREAL = Auto
NBANDS = 185
ISMEAR = 0
SIGMA = 0.03
METAGGA = R2SCAN
ICORELEVEL = 2
CLNT = 3
CLN = 3
CLL = 2
CLZ = 1
NELECT = 354.0

       N       E                     dE             d eps       ncg     rms          rms(c)
DAV:  11    -0.100062872948E+04   -0.46027E-04   -0.48169E-04  1888   0.100E-01    0.402E-02
DAV:  12    -0.100062875218E+04   -0.22700E-04   -0.26944E-04  1888   0.788E-02
   1 F= -.10006288E+04 E0= -.10006288E+04  d E =-.149909E-12
the core state eigenenergies are
  25-  1s -35916.5451  2s  -5656.6285  2p  -5080.2648  3s  -1182.5041  3p   -995.8550
       3d   -722.2212  4s   -222.8737  4p   -162.6025  4d    -74.3056

       N       E                     dE             d eps       ncg     rms          rms(c)
DAV:  20    -0.101310875661E+04   -0.22818E-04   -0.57639E-04  3160   0.104E-01    0.102E-01
DAV:  21    -0.101310875089E+04    0.57165E-05   -0.47500E-05  1696   0.923E-02
   1 F= -.10131088E+04 E0= -.10131088E+04  d E =-.109156E-10
```

VASP's list of core levels for the supercell without the hole has it at -722.2212 eV. So the hole adds (-1013.109) − (-1000.629) + (-722.221) + 0.343 = -734.358 eV to the level's depth.

A hole in Cs5's 3d shell, on a 2×2×2 mesh. The settings with the hole are below, and then the last cycles without it and with it.

```
ENCUT = 450
LREAL = Auto
NBANDS = 185
ISMEAR = 0
SIGMA = 0.03
METAGGA = R2SCAN
ICORELEVEL = 2
CLNT = 3
CLN = 3
CLL = 2
CLZ = 1
NELECT = 354.0

       N       E                     dE             d eps       ncg     rms          rms(c)
DAV:   9    -0.100063195226E+04   -0.67990E-04   -0.10068E-03  2384   0.120E-01    0.207E-02
DAV:  10    -0.100063198243E+04   -0.30166E-04   -0.45708E-04  1888   0.866E-02
   1 F= -.10006320E+04 E0= -.10006320E+04  d E =-.180074E-12
the core state eigenenergies are
  25-  1s -35916.4776  2s  -5656.5644  2p  -5080.2003  3s  -1182.4464  3p   -995.7973
       3d   -722.1628  4s   -222.8276  4p   -162.5576  4d    -74.2636

       N       E                     dE             d eps       ncg     rms          rms(c)
DAV:  16    -0.101321007214E+04    0.52708E-04   -0.11340E-03  3720   0.127E-01    0.693E-02
DAV:  17    -0.101321006188E+04    0.10259E-04   -0.14410E-04  1864   0.878E-02
   1 F= -.10132101E+04 E0= -.10132101E+04  d E =-.217247E-26
```

VASP's list of core levels for the supercell without the hole has it at -722.1628 eV. So the hole adds (-1013.210) − (-1000.632) + (-722.163) + 0.343 = -734.398 eV to the level's depth.

A hole in Cs6's 3d shell, on a 2×2×2 mesh. The settings with the hole are below, and then the last cycles without it and with it.

```
ENCUT = 450
LREAL = Auto
NBANDS = 185
ISMEAR = 0
SIGMA = 0.03
METAGGA = R2SCAN
ICORELEVEL = 2
CLNT = 3
CLN = 3
CLL = 2
CLZ = 1
NELECT = 354.0

       N       E                     dE             d eps       ncg     rms          rms(c)
DAV:   9    -0.100062946045E+04   -0.28117E-04   -0.87687E-04  2368   0.117E-01    0.195E-02
DAV:  10    -0.100062947721E+04   -0.16754E-04   -0.36458E-04  1888   0.916E-02
   1 F= -.10006295E+04 E0= -.10006295E+04  d E =-.488412E-13
the core state eigenenergies are
  25-  1s -35916.9897  2s  -5657.0729  2p  -5080.7093  3s  -1182.9481  3p   -996.2991
       3d   -722.6653  4s   -223.3174  4p   -163.0462  4d    -74.7493

       N       E                     dE             d eps       ncg     rms          rms(c)
DAV:  17    -0.101267856573E+04    0.11020E-03   -0.12339E-04  1816   0.993E-02    0.341E-01
DAV:  18    -0.101267853189E+04    0.33842E-04   -0.38128E-04  2528   0.116E-01
   1 F= -.10126785E+04 E0= -.10126785E+04  d E =-.598676E-14
```

VASP's list of core levels for the supercell without the hole has it at -722.6653 eV. So the hole adds (-1012.679) − (-1000.629) + (-722.665) + 0.343 = -734.371 eV to the level's depth.

A hole in Re1's 4f shell, on a 2×2×2 mesh. The settings with the hole are below, and then the last cycles without it and with it.

```
ENCUT = 450
LREAL = Auto
NBANDS = 189
ISMEAR = 0
SIGMA = 0.03
NELECT = 362.0
METAGGA = R2SCAN
ICORELEVEL = 2
CLNT = 4
CLN = 4
CLL = 3
CLZ = 1

       N       E                     dE             d eps       ncg     rms          rms(c)
DAV:  32    -0.100060298693E+04    0.21075E-04   -0.48499E-04  3240   0.928E-02    0.192E-01
DAV:  33    -0.100060298886E+04   -0.19327E-05   -0.78851E-05  1824   0.882E-02
   1 F= -.10006030E+04 E0= -.10006030E+04  d E =-.269922E-53
the core state eigenenergies are
  43-  1s -71826.7967  2s -12488.4927  2p -10905.9760  3s  -2904.8697  3p  -2436.7864
       3d  -1907.6108  4s   -612.1849  4p   -457.7176  4d   -263.4905  4f    -47.1269

       N       E                     dE             d eps       ncg     rms          rms(c)
DAV:  42    -0.124704074117E+04    0.14506E-03   -0.45681E-04  2824   0.111E-01    0.552E-01
DAV:  43    -0.124704074174E+04   -0.57474E-06   -0.81517E-05  1832   0.102E-01
   1 F= -.12470407E+04 E0= -.12470407E+04  d E =-.427536E-13
```

VASP's list of core levels for the supercell without the hole has it at -47.1269 eV. So the hole adds (-1247.041) − (-1000.603) + (-47.127) + 0.343 = -293.222 eV to the level's depth.

| Site | Depth (eV) | Hole taken from | What it adds (eV) | Sum (eV) |
| --- | --- | --- | --- | --- |
| F1 | 668.464 | F1 | -845.587 | -177.122 |
| S1 | 158.812 | S1 | -218.677 | -59.864 |
| S2 | 158.791 | S2 | -218.709 | -59.918 |
| S3 | 158.733 | S2 | -218.709 | -59.976 |
| Cs1 | 723.844 | Cs1 | -734.391 | -10.547 |
| Cs2 | 724.552 | Cs2 | -734.342 | -9.791 |
| Cs3 | 724.182 | Cs3 | -734.358 | -10.176 |
| Cs4 | 724.159 | Cs3 | -734.358 | -10.199 |
| Cs5 | 724.119 | Cs5 | -734.398 | -10.279 |
| Cs6 | 724.619 | Cs6 | -734.371 | -9.752 |
| Re1 | 49.099 | Re1 | -293.222 | -244.123 |

### Cs5Re3S7, a competing phase

Within 0.02 Å its space group is Cm, and its cell of 30 atoms has these vectors in Å, which fix x, y and z: a₁ = (10.8179, -0.0095, -0.0005); a₂ = (5.3092, 9.4248, -0.0008); a₃ = (5.3162, 3.1045, 8.9673). Each atom's number in VASP's tables for this cell (a supercell has its own), its site and its fractional coordinates are:

(This output is printed above, under “Field gradients at the nuclei of Cs3ReS3F, polymorph S3”.)

(This table is printed above, under “Field gradients at the nuclei of Cs3ReS3F, polymorph S3”.)

The ground state in r²SCAN, on a 3×3×3 mesh, where the highest filled level is at 3.8735 and the lowest empty one at 5.9271 eV. Its core levels, by atom, are:

```
       N       E                     dE             d eps       ncg     rms          rms(c)
DAV:  13    -0.735799527066E+03    0.35823E-07   -0.48280E-06  3216   0.118E-02
   1 F= -.73579953E+03 E0= -.73579953E+03  d E =-.306132E-21

the core state eigenenergies are
   1-  1s  -2424.9074  2s   -209.0238  2p   -153.6341
   2-  1s  -2424.9008  2s   -209.0169  2p   -153.6273
   3-  1s  -2426.9118  2s   -211.0034  2p   -155.6159
   4-  1s  -2426.8111  2s   -210.9369  2p   -155.5468
   5-  1s  -2426.9126  2s   -211.0042  2p   -155.6168
   6-  1s  -2424.9008  2s   -209.0168  2p   -153.6271
   7-  1s  -2426.8773  2s   -210.9970  2p   -155.6073
   8-  1s  -2426.9281  2s   -211.0216  2p   -155.6340
   9-  1s  -2424.8953  2s   -209.0208  2p   -153.6304
  10-  1s  -2426.9243  2s   -211.0204  2p   -155.6326
  11-  1s  -2426.9223  2s   -211.0153  2p   -155.6279
  12-  1s  -2426.9244  2s   -211.0206  2p   -155.6328
  13-  1s  -2424.8949  2s   -209.0206  2p   -153.6301
  14-  1s  -2424.8756  2s   -209.0257  2p   -153.6333
  15-  1s -35914.2482  2s  -5654.3317  2p  -5077.9679  3s  -1180.2106  3p   -993.5615
       3d   -719.9272  4s   -220.5866  4p   -160.3160  4d    -72.0204
  16-  1s -35915.0495  2s  -5655.1309  2p  -5078.7673  3s  -1181.0081  3p   -994.3590
       3d   -720.7249  4s   -221.3820  4p   -161.1113  4d    -72.8151
  17-  1s -35914.9956  2s  -5655.0768  2p  -5078.7134  3s  -1180.9513  3p   -994.3023
       3d   -720.6685  4s   -221.3200  4p   -161.0487  4d    -72.7514
  18-  1s -35915.1213  2s  -5655.2011  2p  -5078.8377  3s  -1181.0775  3p   -994.4284
       3d   -720.7943  4s   -221.4502  4p   -161.1793  4d    -72.8827
  19-  1s -35914.9728  2s  -5655.0541  2p  -5078.6907  3s  -1180.9286  3p   -994.2795
       3d   -720.6458  4s   -221.2971  4p   -161.0258  4d    -72.7285
  20-  1s -35915.0492  2s  -5655.1305  2p  -5078.7669  3s  -1181.0077  3p   -994.3586
       3d   -720.7245  4s   -221.3816  4p   -161.1108  4d    -72.8146
  21-  1s -35915.2429  2s  -5655.3247  2p  -5078.9612  3s  -1181.1997  3p   -994.5506
       3d   -720.9168  4s   -221.5692  4p   -161.2980  4d    -73.0009
  22-  1s -35914.9724  2s  -5655.0537  2p  -5078.6903  3s  -1180.9282  3p   -994.2791
       3d   -720.6454  4s   -221.2968  4p   -161.0255  4d    -72.7282
  23-  1s -35915.1330  2s  -5655.2127  2p  -5078.8493  3s  -1181.0900  3p   -994.4409
       3d   -720.8066  4s   -221.4643  4p   -161.1936  4d    -72.8973
  24-  1s -35915.1328  2s  -5655.2125  2p  -5078.8490  3s  -1181.0897  3p   -994.4406
       3d   -720.8063  4s   -221.4641  4p   -161.1934  4d    -72.8971
  25-  1s -71824.8835  2s -12486.5752  2p -10904.0586  3s  -2902.9488  3p  -2434.8655
       3d  -1905.6905  4s   -610.2590  4p   -455.7911  4d   -261.5635  4f    -45.1971
  26-  1s -71824.9147  2s -12486.6047  2p -10904.0882  3s  -2902.9764  3p  -2434.8931
       3d  -1905.7183  4s   -610.2830  4p   -455.8147  4d   -261.5867  4f    -45.2191
  27-  1s -71824.9130  2s -12486.6030  2p -10904.0865  3s  -2902.9748  3p  -2434.8915
       3d  -1905.7167  4s   -610.2815  4p   -455.8132  4d   -261.5852  4f    -45.2177
  28-  1s -71824.9332  2s -12486.6229  2p -10904.1064  3s  -2902.9946  3p  -2434.9113
       3d  -1905.7365  4s   -610.3010  4p   -455.8327  4d   -261.6046  4f    -45.2369
  29-  1s -71824.9341  2s -12486.6238  2p -10904.1073  3s  -2902.9954  3p  -2434.9121
       3d  -1905.7373  4s   -610.3018  4p   -455.8334  4d   -261.6054  4f    -45.2377
  30-  1s -71824.9410  2s -12486.6301  2p -10904.1136  3s  -2903.0019  3p  -2434.9186
       3d  -1905.7438  4s   -610.3082  4p   -455.8398  4d   -261.6117  4f    -45.2441
```

The ground state in LAK, on a 3×3×3 mesh, where the highest filled level is at 3.9182 and the lowest empty one at 5.6690 eV. Its core levels, by atom, are:

```
       N       E                     dE             d eps       ncg     rms          rms(c)
DAV:   5     0.564434872535E+03    0.42957E-07   -0.20716E-07  2840   0.260E-03
   1 F= 0.56443487E+03 E0= 0.56443487E+03  d E =-.259912E-21

the core state eigenenergies are
   1-  1s  -2429.0066  2s   -211.4237  2p   -155.8059
   2-  1s  -2429.0051  2s   -211.4212  2p   -155.8035
   3-  1s  -2431.0672  2s   -213.4656  2p   -157.8490
   4-  1s  -2430.9682  2s   -213.4009  2p   -157.7818
   5-  1s  -2431.0683  2s   -213.4668  2p   -157.8501
   6-  1s  -2429.0052  2s   -211.4212  2p   -155.8035
   7-  1s  -2431.0320  2s   -213.4590  2p   -157.8404
   8-  1s  -2431.0805  2s   -213.4816  2p   -157.8648
   9-  1s  -2429.0038  2s   -211.4288  2p   -155.8104
  10-  1s  -2431.0807  2s   -213.4838  2p   -157.8668
  11-  1s  -2431.0724  2s   -213.4731  2p   -157.8563
  12-  1s  -2431.0807  2s   -213.4838  2p   -157.8668
  13-  1s  -2429.0031  2s   -211.4282  2p   -155.8098
  14-  1s  -2428.9823  2s   -211.4317  2p   -155.8117
  15-  1s -35939.9134  2s  -5668.9330  2p  -5093.7856  3s  -1186.0591  3p   -999.6247
       3d   -726.8276  4s   -223.6301  4p   -163.2433  4d    -74.4689
  16-  1s -35940.7375  2s  -5669.7550  2p  -5094.6078  3s  -1186.8796  3p  -1000.4452
       3d   -727.6482  4s   -224.4484  4p   -164.0614  4d    -75.2861
  17-  1s -35940.6694  2s  -5669.6859  2p  -5094.5391  3s  -1186.8069  3p  -1000.3725
       3d   -727.5759  4s   -224.3690  4p   -163.9815  4d    -75.2050
  18-  1s -35940.8033  2s  -5669.8186  2p  -5094.6717  3s  -1186.9413  3p  -1000.5069
       3d   -727.7099  4s   -224.5070  4p   -164.1198  4d    -75.3435
  19-  1s -35940.6458  2s  -5669.6625  2p  -5094.5156  3s  -1186.7834  3p  -1000.3490
       3d   -727.5524  4s   -224.3455  4p   -163.9579  4d    -75.1814
  20-  1s -35940.7368  2s  -5669.7543  2p  -5094.6072  3s  -1186.8790  3p  -1000.4446
       3d   -727.6475  4s   -224.4478  4p   -164.0608  4d    -75.2855
  21-  1s -35940.9403  2s  -5669.9578  2p  -5094.8108  3s  -1187.0798  3p  -1000.6454
       3d   -727.8487  4s   -224.6436  4p   -164.2562  4d    -75.4802
  22-  1s -35940.6456  2s  -5669.6623  2p  -5094.5155  3s  -1186.7833  3p  -1000.3489
       3d   -727.5523  4s   -224.3453  4p   -163.9578  4d    -75.1813
  23-  1s -35940.8074  2s  -5669.8229  2p  -5094.6759  3s  -1186.9468  3p  -1000.5124
       3d   -727.7153  4s   -224.5146  4p   -164.1276  4d    -75.3516
  24-  1s -35940.8073  2s  -5669.8227  2p  -5094.6757  3s  -1186.9466  3p  -1000.5122
       3d   -727.7151  4s   -224.5144  4p   -164.1273  4d    -75.3514
  25-  1s -71858.8108  2s -12507.4875  2p -10926.9468  3s  -2912.3356  3p  -2444.7631
       3d  -1916.8921  4s   -614.8636  4p   -460.3552  4d   -266.0979  4f    -48.8291
  26-  1s -71858.8458  2s -12507.5206  2p -10926.9801  3s  -2912.3667  3p  -2444.7943
       3d  -1916.9234  4s   -614.8909  4p   -460.3821  4d   -266.1243  4f    -48.8544
  27-  1s -71858.8458  2s -12507.5205  2p -10926.9800  3s  -2912.3666  3p  -2444.7941
       3d  -1916.9233  4s   -614.8908  4p   -460.3819  4d   -266.1242  4f    -48.8542
  28-  1s -71858.8642  2s -12507.5387  2p -10926.9982  3s  -2912.3849  3p  -2444.8125
       3d  -1916.9417  4s   -614.9092  4p   -460.4003  4d   -266.1425  4f    -48.8727
  29-  1s -71858.8637  2s -12507.5383  2p -10926.9977  3s  -2912.3845  3p  -2444.8121
       3d  -1916.9412  4s   -614.9088  4p   -460.3999  4d   -266.1422  4f    -48.8723
  30-  1s -71858.8705  2s -12507.5445  2p -10927.0039  3s  -2912.3910  3p  -2444.8185
       3d  -1916.9476  4s   -614.9154  4p   -460.4065  4d   -266.1487  4f    -48.8791
```

A level's depth is the highest filled level less its own energy:

| Site | Shell | Depth in r²SCAN (eV) | Depth in LAK (eV) |
| --- | --- | --- | --- |
| S1 | 2p | 157.508 | 159.724 |
| S2 | 2p | 157.501 | 159.722 |
| S3 | 2p | 159.490 | 161.768 |
| S4 | 2p | 159.420 | 161.700 |
| S5 | 2p | 159.481 | 161.759 |
| S6 | 2p | 159.507 | 161.783 |
| S7 | 2p | 157.504 | 159.728 |
| S8 | 2p | 159.506 | 161.785 |
| S9 | 2p | 159.501 | 161.775 |
| S10 | 2p | 157.507 | 159.730 |
| Cs1 | 3d | 723.801 | 730.746 |
| Cs2 | 3d | 724.598 | 731.566 |
| Cs3 | 3d | 724.542 | 731.494 |
| Cs4 | 3d | 724.668 | 731.628 |
| Cs5 | 3d | 724.519 | 731.471 |
| Cs6 | 3d | 724.790 | 731.767 |
| Cs7 | 3d | 724.680 | 731.633 |
| Re1 | 4f | 49.071 | 52.747 |
| Re2 | 4f | 49.092 | 52.772 |
| Re3 | 4f | 49.111 | 52.791 |
| Re4 | 4f | 49.118 | 52.797 |

Its holes are made in a supercell of 30 atoms, in which a hole's images lie at least 10.8 Å away. The electron leaves the cell, whose charge a uniform background cancels.

The charge's images are screened by the electrons' permittivity, which r²SCAN gives, for independent particles and at zero frequency, as:

```
  frequency dependent      REAL DIELECTRIC FUNCTION (independent particle, no local field effects) density-density
     E(ev)        X           Y           Z
  ------------------------------------------------
    0.000000    6.474983    6.427857    6.489378
```

Only the diagonal is shown and used.

With it, Ewald's sum for a point charge in this supercell gives 0.331 eV, which the images have taken off the hole's energy and is added back.

A hole in S2's 2p shell, on a 3×3×3 mesh. The settings with the hole are below, and then the last cycles without it and with it.

```
ENCUT = 450
LREAL = Auto
NBANDS = 116
ISMEAR = 0
SIGMA = 0.03
METAGGA = R2SCAN
ICORELEVEL = 2
CLNT = 1
CLN = 2
CLL = 1
CLZ = 1
NELECT = 216.0

       N       E                     dE             d eps       ncg     rms          rms(c)
DAV:   7    -0.708758353596E+03   -0.27694E-04   -0.52658E-04  3536   0.153E-01    0.883E-02
DAV:   8    -0.708758367225E+03   -0.13629E-04   -0.11231E-04  2288   0.118E-01
   1 F= -.70875837E+03 E0= -.70875837E+03  d E =-.539723E-11
the core state eigenenergies are
   1-  1s  -2426.2501  2s   -210.3689  2p   -154.9790

       N       E                     dE             d eps       ncg     rms          rms(c)
DAV:  13    -0.772887749129E+03   -0.19472E-03   -0.25736E-03  4864   0.187E-01    0.127E-01
DAV:  14    -0.772887770811E+03   -0.21682E-04   -0.16366E-04  3168   0.117E-01
   1 F= -.77288777E+03 E0= -.77288777E+03  d E =-.127956E-10
```

VASP's list of core levels for the supercell without the hole has it at -154.9790 eV. So the hole adds (-772.888) − (-708.758) + (-154.979) + 0.331 = -218.777 eV to the level's depth.

A hole in S3's 2p shell, on a 3×3×3 mesh. The settings with the hole are below, and then the last cycles without it and with it.

```
ENCUT = 450
LREAL = Auto
NBANDS = 116
ISMEAR = 0
SIGMA = 0.03
METAGGA = R2SCAN
ICORELEVEL = 2
CLNT = 1
CLN = 2
CLL = 1
CLZ = 1
NELECT = 216.0

       N       E                     dE             d eps       ncg     rms          rms(c)
DAV:   7    -0.708746327612E+03   -0.25122E-04   -0.44343E-04  3240   0.145E-01    0.109E-01
DAV:   8    -0.708746345645E+03   -0.18033E-04   -0.11700E-04  2312   0.118E-01
   1 F= -.70874635E+03 E0= -.70874635E+03  d E =-.861511E-11
the core state eigenenergies are
   1-  1s  -2428.2699  2s   -212.3662  2p   -156.9782

       N       E                     dE             d eps       ncg     rms          rms(c)
DAV:  20    -0.770891684995E+03   -0.17874E-04   -0.91871E-04  5048   0.117E-01    0.110E-01
DAV:  21    -0.770891680430E+03    0.45652E-05   -0.11977E-04  3008   0.101E-01
   1 F= -.77089168E+03 E0= -.77089168E+03  d E =-.296735E-23
```

VASP's list of core levels for the supercell without the hole has it at -156.9782 eV. So the hole adds (-770.892) − (-708.746) + (-156.978) + 0.331 = -218.792 eV to the level's depth.

A hole in S4's 2p shell, on a 3×3×3 mesh. The settings with the hole are below, and then the last cycles without it and with it.

```
ENCUT = 450
LREAL = Auto
NBANDS = 116
ISMEAR = 0
SIGMA = 0.03
METAGGA = R2SCAN
ICORELEVEL = 2
CLNT = 1
CLN = 2
CLL = 1
CLZ = 1
NELECT = 216.0

       N       E                     dE             d eps       ncg     rms          rms(c)
DAV:   7    -0.708745613345E+03   -0.17974E-04   -0.44029E-04  3208   0.131E-01    0.925E-02
DAV:   8    -0.708745635026E+03   -0.21681E-04   -0.16307E-04  2640   0.120E-01
   1 F= -.70874564E+03 E0= -.70874564E+03  d E =-.126247E-10
the core state eigenenergies are
   1-  1s  -2428.1718  2s   -212.3020  2p   -156.9114

       N       E                     dE             d eps       ncg     rms          rms(c)
DAV:  16    -0.770938882736E+03   -0.10960E-03   -0.40892E-04  3808   0.109E-01    0.736E-02
DAV:  17    -0.770938881446E+03    0.12896E-05   -0.48125E-05  2352   0.870E-02
   1 F= -.77093888E+03 E0= -.77093888E+03  d E =-.292970E-11
```

VASP's list of core levels for the supercell without the hole has it at -156.9114 eV. So the hole adds (-770.939) − (-708.746) + (-156.911) + 0.331 = -218.773 eV to the level's depth.

A hole in S6's 2p shell, on a 3×3×3 mesh. The settings with the hole are below, and then the last cycles without it and with it.

```
ENCUT = 450
LREAL = Auto
NBANDS = 116
ISMEAR = 0
SIGMA = 0.03
METAGGA = R2SCAN
ICORELEVEL = 2
CLNT = 1
CLN = 2
CLL = 1
CLZ = 1
NELECT = 216.0

       N       E                     dE             d eps       ncg     rms          rms(c)
DAV:   7    -0.708746392055E+03   -0.28301E-04   -0.62235E-04  3768   0.157E-01    0.879E-02
DAV:   8    -0.708746407517E+03   -0.15463E-04   -0.12017E-04  2344   0.119E-01
   1 F= -.70874641E+03 E0= -.70874641E+03  d E =-.590466E-11
the core state eigenenergies are
   1-  1s  -2428.2861  2s   -212.3845  2p   -156.9963

       N       E                     dE             d eps       ncg     rms          rms(c)
DAV:  17    -0.770887911807E+03    0.68323E-05   -0.43169E-04  3560   0.148E-01    0.147E-01
DAV:  18    -0.770887930035E+03   -0.18229E-04   -0.37965E-05  2144   0.980E-02
   1 F= -.77088793E+03 E0= -.77088793E+03  d E =-.136186E-12
```

VASP's list of core levels for the supercell without the hole has it at -156.9963 eV. So the hole adds (-770.888) − (-708.746) + (-156.996) + 0.331 = -218.806 eV to the level's depth.

A hole in Cs1's 3d shell, on a 3×3×3 mesh. The settings with the hole are below, and then the last cycles without it and with it.

```
ENCUT = 450
LREAL = Auto
NBANDS = 116
ISMEAR = 0
SIGMA = 0.03
METAGGA = R2SCAN
ICORELEVEL = 2
CLNT = 2
CLN = 3
CLL = 2
CLZ = 1
NELECT = 216.0

       N       E                     dE             d eps       ncg     rms          rms(c)
DAV:   9    -0.710454528683E+03   -0.19823E-04   -0.33725E-04  3248   0.104E-01    0.646E-02
DAV:  10    -0.710454536956E+03   -0.82729E-05   -0.92514E-05  2200   0.122E-01
   1 F= -.71045454E+03 E0= -.71045454E+03  d E =-.238408E-12
the core state eigenenergies are
  15-  1s -35915.5505  2s  -5655.6334  2p  -5079.2697  3s  -1181.5114  3p   -994.8623
       3d   -721.2282  4s   -221.8861  4p   -161.6154  4d    -73.3195

       N       E                     dE             d eps       ncg     rms          rms(c)
DAV:  16    -0.724198879056E+03    0.21835E-04   -0.96903E-04  4544   0.102E-01    0.106E-01
DAV:  17    -0.724198892429E+03   -0.13373E-04   -0.90636E-05  2512   0.985E-02
   1 F= -.72419889E+03 E0= -.72419889E+03  d E =-.540396E-24
```

VASP's list of core levels for the supercell without the hole has it at -721.2282 eV. So the hole adds (-724.199) − (-710.455) + (-721.228) + 0.331 = -734.641 eV to the level's depth.

A hole in Cs2's 3d shell, on a 3×3×3 mesh. The settings with the hole are below, and then the last cycles without it and with it.

```
ENCUT = 450
LREAL = Auto
NBANDS = 116
ISMEAR = 0
SIGMA = 0.03
METAGGA = R2SCAN
ICORELEVEL = 2
CLNT = 2
CLN = 3
CLL = 2
CLZ = 1
NELECT = 216.0

       N       E                     dE             d eps       ncg     rms          rms(c)
DAV:   9    -0.710456039458E+03   -0.15675E-04   -0.31495E-04  3200   0.111E-01    0.367E-02
DAV:  10    -0.710456046600E+03   -0.71426E-05   -0.93521E-05  2176   0.112E-01
   1 F= -.71045605E+03 E0= -.71045605E+03  d E =-.272532E-12
the core state eigenenergies are
  15-  1s -35916.3516  2s  -5656.4327  2p  -5080.0691  3s  -1182.3095  3p   -995.6605
       3d   -722.0263  4s   -222.6829  4p   -162.4120  4d    -74.1157

       N       E                     dE             d eps       ncg     rms          rms(c)
DAV:  15    -0.723396630323E+03   -0.29950E-04   -0.10787E-03  5016   0.144E-01    0.105E-01
DAV:  16    -0.723396648591E+03   -0.18269E-04   -0.23155E-04  3472   0.886E-02
   1 F= -.72339665E+03 E0= -.72339665E+03  d E =-.425269E-20
```

VASP's list of core levels for the supercell without the hole has it at -722.0263 eV. So the hole adds (-723.397) − (-710.456) + (-722.026) + 0.331 = -734.636 eV to the level's depth.

A hole in Cs5's 3d shell, on a 3×3×3 mesh. The settings with the hole are below, and then the last cycles without it and with it.

```
ENCUT = 450
LREAL = Auto
NBANDS = 116
ISMEAR = 0
SIGMA = 0.03
METAGGA = R2SCAN
ICORELEVEL = 2
CLNT = 2
CLN = 3
CLL = 2
CLZ = 1
NELECT = 216.0

       N       E                     dE             d eps       ncg     rms          rms(c)
DAV:   8    -0.710452508812E+03    0.42625E-05   -0.68527E-04  3704   0.121E-01    0.544E-02
DAV:   9    -0.710452522170E+03   -0.13358E-04   -0.19645E-04  2512   0.118E-01
   1 F= -.71045252E+03 E0= -.71045252E+03  d E =-.212781E-14
the core state eigenenergies are
  15-  1s -35916.2707  2s  -5656.3523  2p  -5079.9888  3s  -1182.2271  3p   -995.5781
       3d   -721.9443  4s   -222.5964  4p   -162.3252  4d    -74.0281

       N       E                     dE             d eps       ncg     rms          rms(c)
DAV:  26    -0.723376942496E+03    0.20777E-03   -0.64582E-04  4432   0.146E-01    0.260E-01
DAV:  27    -0.723376915693E+03    0.26803E-04   -0.44533E-05  2224   0.774E-02
   1 F= -.72337692E+03 E0= -.72337692E+03  d E =-.124572E-14
```

VASP's list of core levels for the supercell without the hole has it at -721.9443 eV. So the hole adds (-723.377) − (-710.453) + (-721.944) + 0.331 = -734.537 eV to the level's depth.

A hole in Cs6's 3d shell, on a 3×3×3 mesh. The settings with the hole are below, and then the last cycles without it and with it.

```
ENCUT = 450
LREAL = Auto
NBANDS = 116
ISMEAR = 0
SIGMA = 0.03
METAGGA = R2SCAN
ICORELEVEL = 2
CLNT = 2
CLN = 3
CLL = 2
CLZ = 1
NELECT = 216.0

       N       E                     dE             d eps       ncg     rms          rms(c)
DAV:   9    -0.710453829364E+03   -0.13199E-04   -0.38929E-04  3400   0.117E-01    0.608E-02
DAV:  10    -0.710453838628E+03   -0.92645E-05   -0.85180E-05  2152   0.108E-01
   1 F= -.71045384E+03 E0= -.71045384E+03  d E =-.188757E-14
the core state eigenenergies are
  15-  1s -35916.5467  2s  -5656.6282  2p  -5080.2647  3s  -1182.5029  3p   -995.8539
       3d   -722.2201  4s   -222.8720  4p   -162.6007  4d    -74.3036

       N       E                     dE             d eps       ncg     rms          rms(c)
DAV:  19    -0.723159442316E+03    0.45679E-04   -0.27625E-04  3392   0.898E-02    0.136E-01
DAV:  20    -0.723159435626E+03    0.66899E-05   -0.53996E-05  2392   0.791E-02
   1 F= -.72315944E+03 E0= -.72315944E+03  d E =-.316582E-18
```

VASP's list of core levels for the supercell without the hole has it at -722.2201 eV. So the hole adds (-723.159) − (-710.454) + (-722.220) + 0.331 = -734.594 eV to the level's depth.

A hole in Re2's 4f shell, on a 3×3×3 mesh. The settings with the hole are below, and then the last cycles without it and with it.

```
ENCUT = 450
LREAL = Auto
NBANDS = 120
ISMEAR = 0
SIGMA = 0.03
NELECT = 224.0
METAGGA = R2SCAN
ICORELEVEL = 2
CLNT = 3
CLN = 4
CLL = 3
CLZ = 1

       N       E                     dE             d eps       ncg     rms          rms(c)
DAV:   9    -0.710454410692E+03   -0.59960E-04   -0.14269E-03  5048   0.242E-01    0.254E-01
DAV:  10    -0.710454427735E+03   -0.17043E-04   -0.75263E-05  2576   0.129E-01
   1 F= -.71045443E+03 E0= -.71045443E+03  d E =-.467801E-38
the core state eigenenergies are
  25-  1s -71826.2225  2s -12487.9092  2p -10905.3931  3s  -2904.2762  3p  -2436.1928
       3d  -1907.0186  4s   -611.5751  4p   -457.1060  4d   -262.8769  4f    -46.5072

       N       E                     dE             d eps       ncg     rms          rms(c)
DAV:  17    -0.957782086002E+03   -0.26692E-04   -0.43486E-04  4264   0.120E-01    0.226E-01
DAV:  18    -0.957782072892E+03    0.13110E-04   -0.52839E-05  2120   0.908E-02
   1 F= -.95778207E+03 E0= -.95778207E+03  d E =-.256848E-30
```

VASP's list of core levels for the supercell without the hole has it at -46.5072 eV. So the hole adds (-957.782) − (-710.454) + (-46.507) + 0.331 = -293.503 eV to the level's depth.

| Site | Depth (eV) | Hole taken from | What it adds (eV) | Sum (eV) |
| --- | --- | --- | --- | --- |
| S1 | 157.508 | S2 | -218.777 | -61.269 |
| S2 | 157.501 | S2 | -218.777 | -61.276 |
| S3 | 159.490 | S3 | -218.792 | -59.302 |
| S4 | 159.420 | S4 | -218.773 | -59.353 |
| S5 | 159.481 | S4 | -218.773 | -59.292 |
| S6 | 159.507 | S6 | -218.806 | -59.299 |
| S7 | 157.504 | S2 | -218.777 | -61.273 |
| S8 | 159.506 | S3 | -218.792 | -59.286 |
| S9 | 159.501 | S6 | -218.806 | -59.305 |
| S10 | 157.507 | S2 | -218.777 | -61.270 |
| Cs1 | 723.801 | Cs1 | -734.641 | -10.840 |
| Cs2 | 724.598 | Cs2 | -734.636 | -10.037 |
| Cs3 | 724.542 | Cs5 | -734.537 | -9.995 |
| Cs4 | 724.668 | Cs2 | -734.636 | -9.968 |
| Cs5 | 724.519 | Cs5 | -734.537 | -10.018 |
| Cs6 | 724.790 | Cs6 | -734.594 | -9.804 |
| Cs7 | 724.680 | Cs2 | -734.636 | -9.956 |
| Re1 | 49.071 | Re2 | -293.503 | -244.433 |
| Re2 | 49.092 | Re2 | -293.503 | -244.412 |
| Re3 | 49.111 | Re2 | -293.503 | -244.393 |
| Re4 | 49.118 | Re2 | -293.503 | -244.386 |

### CsF, a competing phase

Within 0.02 Å its space group is Fm-3m, and its cell of 2 atoms has these vectors in Å, which fix x, y and z: a₁ = (0.0000, 2.9773, 2.9773); a₂ = (2.9773, 0.0000, 2.9773); a₃ = (2.9773, 2.9773, 0.0000). Each atom's number in VASP's tables for this cell (a supercell has its own), its site and its fractional coordinates are:

```
  1 F1    0.00000 0.00000 0.00000
  2 Cs1   0.50000 0.50000 0.50000
```

| Site | Atoms in the cell | Neighbours (within 1.2 times either atom's nearest, as they are or scaled by covalent radii, with no atom but hydrogen between; a cation among anions lists only those) |
| --- | --- | --- |
| F1 | 1 | 6 Cs at 2.98 Å |
| Cs1 | 1 | 6 F at 2.98 Å |

The ground state in r²SCAN, on a 7×7×7 mesh, where the highest filled level is at -0.1749 and the lowest empty one at 6.0925 eV. Its core levels, by atom, are:

```
       N       E                     dE             d eps       ncg     rms          rms(c)
DAV:   6    -0.355193109054E+02   -0.61707E-07   -0.19322E-06   992   0.140E-02
   1 F= -.35519311E+02 E0= -.35519311E+02  d E =-.522601E-28

the core state eigenenergies are
   1-  1s   -665.8003
   2-  1s -35915.5851  2s  -5655.6719  2p  -5079.3078  3s  -1181.5518  3p   -994.9027
       3d   -721.2685  4s   -221.9288  4p   -161.6584  4d    -73.3635
```

The ground state in LAK, on a 7×7×7 mesh, where the highest filled level is at -0.1553 and the lowest empty one at 5.9846 eV. Its core levels, by atom, are:

```
       N       E                     dE             d eps       ncg     rms          rms(c)
DAV:  10     0.277887492873E+02    0.23828E-06   -0.27909E-09   496   0.658E-04
   1 F= 0.27788749E+02 E0= 0.27788749E+02  d E =-.659597E-23

the core state eigenenergies are
   1-  1s   -666.7619
   2-  1s -35941.2844  2s  -5670.3053  2p  -5095.1581  3s  -1187.4302  3p  -1000.9958
       3d   -728.1989  4s   -224.9987  4p   -164.6119  4d    -75.8374
```

A level's depth is the highest filled level less its own energy:

| Site | Shell | Depth in r²SCAN (eV) | Depth in LAK (eV) |
| --- | --- | --- | --- |
| F1 | 1s | 665.625 | 666.607 |
| Cs1 | 3d | 721.094 | 728.044 |

Its holes are made in a supercell of 26 atoms, in which a hole's images lie at least 9.4 Å away. The electron leaves the cell, whose charge a uniform background cancels.

The charge's images are screened by the electrons' permittivity, which r²SCAN gives, for independent particles and at zero frequency, as:

```
  frequency dependent      REAL DIELECTRIC FUNCTION (independent particle, no local field effects) density-density
     E(ev)        X           Y           Z          XY          YZ          ZX
  --------------------------------------------------------------------------------------------------------------
    0.000000    2.454638    2.454638    2.454638   -0.000000   -0.000000    0.000000
```

With it, Ewald's sum for a point charge in this supercell gives 0.959 eV, which the images have taken off the hole's energy and is added back.

A hole in F1's 1s shell, on a 2×2×2 mesh. The settings with the hole are below, and then the last cycles without it and with it.

```
ENCUT = 450
LREAL = Auto
NBANDS = 112
ISMEAR = 0
SIGMA = 0.03
METAGGA = R2SCAN
ICORELEVEL = 2
CLNT = 1
CLN = 1
CLL = 0
CLZ = 1
NELECT = 208.0

       N       E                     dE             d eps       ncg     rms          rms(c)
DAV:   8    -0.439728099269E+03    0.73273E-04   -0.14519E-04   760   0.478E-02    0.169E-02
DAV:   9    -0.439728080579E+03    0.18690E-04   -0.39367E-05   528   0.193E-02
   1 F= -.43972808E+03 E0= -.43972808E+03  d E =-.346664E-16
the core state eigenenergies are
   1-  1s   -667.4215

       N       E                     dE             d eps       ncg     rms          rms(c)
DAV:  12    -0.618340016570E+03    0.14838E-04   -0.27202E-04   928   0.598E-02    0.254E-02
DAV:  13    -0.618340008393E+03    0.81769E-05   -0.82287E-05   680   0.349E-02
   1 F= -.61834001E+03 E0= -.61834001E+03  d E =-.114453E-20
```

VASP's list of core levels for the supercell without the hole has it at -667.4215 eV. So the hole adds (-618.340) − (-439.728) + (-667.422) + 0.959 = -845.074 eV to the level's depth.

A hole in Cs1's 3d shell, on a 2×2×2 mesh. The settings with the hole are below, and then the last cycles without it and with it.

```
ENCUT = 450
LREAL = Auto
NBANDS = 112
ISMEAR = 0
SIGMA = 0.03
METAGGA = R2SCAN
ICORELEVEL = 2
CLNT = 2
CLN = 3
CLL = 2
CLZ = 1
NELECT = 208.0

       N       E                     dE             d eps       ncg     rms          rms(c)
DAV:   7    -0.441452053345E+03   -0.35557E-03   -0.28348E-03  1096   0.205E-01    0.649E-02
DAV:   8    -0.441452061785E+03   -0.84407E-05   -0.72484E-05   704   0.348E-02
   1 F= -.44145206E+03 E0= -.44145206E+03  d E =-.135682E-15
the core state eigenenergies are
  14-  1s -35916.8739  2s  -5656.9594  2p  -5080.5956  3s  -1182.8375  3p   -996.1884
       3d   -722.5545  4s   -223.2116  4p   -162.9408  4d    -74.6452

       N       E                     dE             d eps       ncg     rms          rms(c)
DAV:  18    -0.453529561176E+03    0.31787E-03   -0.21042E-03  1024   0.132E-01    0.197E-01
DAV:  19    -0.453529544095E+03    0.17080E-04   -0.68685E-05   680   0.298E-02
   1 F= -.45352954E+03 E0= -.45352954E+03  d E =-.578373E-21
```

VASP's list of core levels for the supercell without the hole has it at -722.5545 eV. So the hole adds (-453.530) − (-441.452) + (-722.554) + 0.959 = -733.673 eV to the level's depth.

| Site | Depth (eV) | Hole taken from | What it adds (eV) | Sum (eV) |
| --- | --- | --- | --- | --- |
| F1 | 665.625 | F1 | -845.074 | -179.449 |
| Cs1 | 721.094 | Cs1 | -733.673 | -12.579 |

### Cs2Re3S6, a competing phase

Within 0.02 Å its space group is C2/c, and its cell of 44 atoms has these vectors in Å, which fix x, y and z: a₁ = (0.0000, -9.9336, 0.0000); a₂ = (-8.7441, 4.9668, -0.0114); a₃ = (0.3221, 0.0000, -12.1009). Each atom's number in VASP's tables for this cell (a supercell has its own), its site and its fractional coordinates are:

(This output is printed above, under “Field gradients at the nuclei of Cs3ReS3F, polymorph S3”.)

(This table is printed above, under “Field gradients at the nuclei of Cs3ReS3F, polymorph S3”.)

The ground state in r²SCAN, on a 3×3×2 mesh, where the highest filled level is at 5.3263 and the lowest empty one at 6.9741 eV. Its core levels, by atom, are:

```
       N       E                     dE             d eps       ncg     rms          rms(c)
DAV:  13    -0.109600877778E+04    0.40538E-05   -0.21473E-05  2896   0.114E-02
   1 F= -.10960088E+04 E0= -.10960088E+04  d E =-.141493E-19

the core state eigenenergies are
   1-  1s  -2425.5789  2s   -209.6534  2p   -154.2678
   2-  1s  -2425.5789  2s   -209.6534  2p   -154.2678
   3-  1s  -2425.5898  2s   -209.6811  2p   -154.2940
   4-  1s  -2425.5087  2s   -209.6160  2p   -154.2276
   5-  1s  -2424.2825  2s   -208.3961  2p   -153.0066
   6-  1s  -2424.2825  2s   -208.3961  2p   -153.0066
   7-  1s  -2425.5087  2s   -209.6160  2p   -154.2275
   8-  1s  -2425.6313  2s   -209.7184  2p   -154.3314
   9-  1s  -2425.5087  2s   -209.6160  2p   -154.2276
  10-  1s  -2425.5260  2s   -209.5231  2p   -154.1436
  11-  1s  -2425.5260  2s   -209.5231  2p   -154.1436
  12-  1s  -2425.5898  2s   -209.6811  2p   -154.2940
  13-  1s  -2425.5087  2s   -209.6160  2p   -154.2275
  14-  1s  -2425.5898  2s   -209.6811  2p   -154.2940
  15-  1s  -2425.5789  2s   -209.6534  2p   -154.2678
  16-  1s  -2425.5260  2s   -209.5231  2p   -154.1436
  17-  1s  -2425.5260  2s   -209.5231  2p   -154.1436
  18-  1s  -2424.2825  2s   -208.3961  2p   -153.0066
  19-  1s  -2424.2825  2s   -208.3961  2p   -153.0066
  20-  1s  -2425.6313  2s   -209.7184  2p   -154.3314
  21-  1s  -2425.5898  2s   -209.6811  2p   -154.2940
  22-  1s  -2425.5789  2s   -209.6534  2p   -154.2678
  23-  1s  -2425.6313  2s   -209.7184  2p   -154.3314
  24-  1s  -2425.6313  2s   -209.7184  2p   -154.3314
  25-  1s -35913.4965  2s  -5653.5809  2p  -5077.2170  3s  -1179.4613  3p   -992.8122
       3d   -719.1778  4s   -219.8401  4p   -159.5698  4d    -71.2750
  26-  1s -35913.2019  2s  -5653.2877  2p  -5076.9235  3s  -1179.1706  3p   -992.5215
       3d   -718.8868  4s   -219.5536  4p   -159.2838  4d    -70.9899
  27-  1s -35913.2153  2s  -5653.3007  2p  -5076.9367  3s  -1179.1828  3p   -992.5337
       3d   -718.8992  4s   -219.5644  4p   -159.2944  4d    -71.0002
  28-  1s -35913.2019  2s  -5653.2877  2p  -5076.9235  3s  -1179.1706  3p   -992.5215
       3d   -718.8868  4s   -219.5536  4p   -159.2838  4d    -70.9899
  29-  1s -35913.2153  2s  -5653.3007  2p  -5076.9367  3s  -1179.1828  3p   -992.5337
       3d   -718.8992  4s   -219.5644  4p   -159.2944  4d    -71.0002
  30-  1s -35913.2019  2s  -5653.2877  2p  -5076.9235  3s  -1179.1706  3p   -992.5215
       3d   -718.8868  4s   -219.5536  4p   -159.2838  4d    -70.9899
  31-  1s -35913.4965  2s  -5653.5809  2p  -5077.2170  3s  -1179.4613  3p   -992.8122
       3d   -719.1778  4s   -219.8401  4p   -159.5698  4d    -71.2750
  32-  1s -35913.2019  2s  -5653.2877  2p  -5076.9235  3s  -1179.1706  3p   -992.5215
       3d   -718.8868  4s   -219.5536  4p   -159.2838  4d    -70.9899
  33-  1s -71823.6264  2s -12485.3144  2p -10902.7976  3s  -2901.6915  3p  -2433.6082
       3d  -1904.4325  4s   -609.0060  4p   -454.5384  4d   -260.3110  4f    -43.9466
  34-  1s -71823.6051  2s -12485.2988  2p -10902.7819  3s  -2901.6776  3p  -2433.5944
       3d  -1904.4187  4s   -608.9965  4p   -454.5294  4d   -260.3029  4f    -43.9396
  35-  1s -71823.6051  2s -12485.2988  2p -10902.7819  3s  -2901.6776  3p  -2433.5944
       3d  -1904.4187  4s   -608.9965  4p   -454.5294  4d   -260.3029  4f    -43.9396
  36-  1s -71823.6051  2s -12485.2988  2p -10902.7819  3s  -2901.6776  3p  -2433.5944
       3d  -1904.4187  4s   -608.9965  4p   -454.5294  4d   -260.3029  4f    -43.9396
  37-  1s -71823.6264  2s -12485.3144  2p -10902.7976  3s  -2901.6915  3p  -2433.6082
       3d  -1904.4325  4s   -609.0060  4p   -454.5384  4d   -260.3110  4f    -43.9466
  38-  1s -71823.6131  2s -12485.3045  2p -10902.7877  3s  -2901.6800  3p  -2433.5967
       3d  -1904.4214  4s   -608.9931  4p   -454.5254  4d   -260.2981  4f    -43.9330
  39-  1s -71823.6131  2s -12485.3045  2p -10902.7877  3s  -2901.6800  3p  -2433.5967
       3d  -1904.4214  4s   -608.9931  4p   -454.5254  4d   -260.2981  4f    -43.9330
  40-  1s -71823.6131  2s -12485.3045  2p -10902.7877  3s  -2901.6800  3p  -2433.5967
       3d  -1904.4214  4s   -608.9931  4p   -454.5254  4d   -260.2981  4f    -43.9330
  41-  1s -71823.6264  2s -12485.3144  2p -10902.7976  3s  -2901.6915  3p  -2433.6082
       3d  -1904.4325  4s   -609.0060  4p   -454.5384  4d   -260.3110  4f    -43.9466
  42-  1s -71823.6264  2s -12485.3144  2p -10902.7976  3s  -2901.6915  3p  -2433.6082
       3d  -1904.4325  4s   -609.0060  4p   -454.5384  4d   -260.3110  4f    -43.9466
  43-  1s -71823.6051  2s -12485.2988  2p -10902.7819  3s  -2901.6776  3p  -2433.5944
       3d  -1904.4187  4s   -608.9965  4p   -454.5294  4d   -260.3029  4f    -43.9396
  44-  1s -71823.6131  2s -12485.3045  2p -10902.7877  3s  -2901.6800  3p  -2433.5967
       3d  -1904.4214  4s   -608.9931  4p   -454.5254  4d   -260.2981  4f    -43.9330
```

The ground state in LAK, on a 3×3×2 mesh, where the highest filled level is at 5.3936 and the lowest empty one at 7.2237 eV. Its core levels, by atom, are:

```
       N       E                     dE             d eps       ncg     rms          rms(c)
DAV:   5     0.739973315868E+03    0.28653E-06   -0.11224E-07  2240   0.181E-03
   1 F= 0.73997332E+03 E0= 0.73997332E+03  d E =-.109608E-35

the core state eigenenergies are
   1-  1s  -2429.6866  2s   -212.0753  2p   -156.4592
   2-  1s  -2429.6866  2s   -212.0753  2p   -156.4592
   3-  1s  -2429.6989  2s   -212.1020  2p   -156.4849
   4-  1s  -2429.6261  2s   -212.0441  2p   -156.4260
   5-  1s  -2428.3092  2s   -210.7395  2p   -155.1207
   6-  1s  -2428.3092  2s   -210.7395  2p   -155.1207
   7-  1s  -2429.6261  2s   -212.0441  2p   -156.4260
   8-  1s  -2429.7368  2s   -212.1332  2p   -156.5166
   9-  1s  -2429.6261  2s   -212.0441  2p   -156.4260
  10-  1s  -2429.6248  2s   -211.9377  2p   -156.3267
  11-  1s  -2429.6248  2s   -211.9377  2p   -156.3267
  12-  1s  -2429.6989  2s   -212.1020  2p   -156.4849
  13-  1s  -2429.6261  2s   -212.0441  2p   -156.4260
  14-  1s  -2429.6989  2s   -212.1020  2p   -156.4849
  15-  1s  -2429.6866  2s   -212.0753  2p   -156.4592
  16-  1s  -2429.6248  2s   -211.9377  2p   -156.3267
  17-  1s  -2429.6248  2s   -211.9377  2p   -156.3267
  18-  1s  -2428.3092  2s   -210.7395  2p   -155.1207
  19-  1s  -2428.3092  2s   -210.7395  2p   -155.1207
  20-  1s  -2429.7368  2s   -212.1332  2p   -156.5167
  21-  1s  -2429.6989  2s   -212.1020  2p   -156.4849
  22-  1s  -2429.6866  2s   -212.0753  2p   -156.4592
  23-  1s  -2429.7368  2s   -212.1332  2p   -156.5167
  24-  1s  -2429.7368  2s   -212.1332  2p   -156.5166
  25-  1s -35939.1418  2s  -5668.1631  2p  -5093.0156  3s  -1185.2921  3p   -998.8576
       3d   -726.0602  4s   -222.8678  4p   -162.4814  4d    -73.7080
  26-  1s -35938.8365  2s  -5667.8593  2p  -5092.7115  3s  -1184.9910  3p   -998.5565
       3d   -725.7588  4s   -222.5713  4p   -162.1854  4d    -73.4130
  27-  1s -35938.8489  2s  -5667.8713  2p  -5092.7236  3s  -1185.0022  3p   -998.5678
       3d   -725.7701  4s   -222.5810  4p   -162.1950  4d    -73.4224
  28-  1s -35938.8365  2s  -5667.8593  2p  -5092.7115  3s  -1184.9910  3p   -998.5565
       3d   -725.7588  4s   -222.5713  4p   -162.1854  4d    -73.4130
  29-  1s -35938.8489  2s  -5667.8713  2p  -5092.7236  3s  -1185.0022  3p   -998.5678
       3d   -725.7701  4s   -222.5810  4p   -162.1950  4d    -73.4224
  30-  1s -35938.8365  2s  -5667.8593  2p  -5092.7115  3s  -1184.9910  3p   -998.5565
       3d   -725.7588  4s   -222.5713  4p   -162.1854  4d    -73.4130
  31-  1s -35939.1418  2s  -5668.1631  2p  -5093.0156  3s  -1185.2921  3p   -998.8576
       3d   -726.0602  4s   -222.8678  4p   -162.4814  4d    -73.7080
  32-  1s -35938.8365  2s  -5667.8593  2p  -5092.7115  3s  -1184.9910  3p   -998.5565
       3d   -725.7588  4s   -222.5713  4p   -162.1854  4d    -73.4130
  33-  1s -71857.5092  2s -12506.1808  2p -10925.6400  3s  -2911.0317  3p  -2443.4593
       3d  -1915.5876  4s   -613.5629  4p   -459.0545  4d   -264.7972  4f    -47.5302
  34-  1s -71857.5178  2s -12506.1951  2p -10925.6543  3s  -2911.0458  3p  -2443.4734
       3d  -1915.6020  4s   -613.5784  4p   -459.0705  4d   -264.8136  4f    -47.5463
  35-  1s -71857.5178  2s -12506.1951  2p -10925.6543  3s  -2911.0458  3p  -2443.4734
       3d  -1915.6020  4s   -613.5784  4p   -459.0705  4d   -264.8136  4f    -47.5463
  36-  1s -71857.5178  2s -12506.1951  2p -10925.6543  3s  -2911.0458  3p  -2443.4734
       3d  -1915.6020  4s   -613.5784  4p   -459.0705  4d   -264.8136  4f    -47.5463
  37-  1s -71857.5092  2s -12506.1808  2p -10925.6400  3s  -2911.0317  3p  -2443.4593
       3d  -1915.5876  4s   -613.5629  4p   -459.0545  4d   -264.7972  4f    -47.5302
  38-  1s -71857.4949  2s -12506.1705  2p -10925.6297  3s  -2911.0205  3p  -2443.4481
       3d  -1915.5767  4s   -613.5515  4p   -459.0433  4d   -264.7862  4f    -47.5184
  39-  1s -71857.4949  2s -12506.1705  2p -10925.6297  3s  -2911.0205  3p  -2443.4481
       3d  -1915.5767  4s   -613.5515  4p   -459.0433  4d   -264.7862  4f    -47.5184
  40-  1s -71857.4949  2s -12506.1705  2p -10925.6297  3s  -2911.0205  3p  -2443.4481
       3d  -1915.5767  4s   -613.5515  4p   -459.0433  4d   -264.7862  4f    -47.5184
  41-  1s -71857.5092  2s -12506.1808  2p -10925.6400  3s  -2911.0317  3p  -2443.4593
       3d  -1915.5876  4s   -613.5629  4p   -459.0545  4d   -264.7971  4f    -47.5302
  42-  1s -71857.5092  2s -12506.1808  2p -10925.6400  3s  -2911.0317  3p  -2443.4593
       3d  -1915.5876  4s   -613.5629  4p   -459.0545  4d   -264.7971  4f    -47.5302
  43-  1s -71857.5178  2s -12506.1951  2p -10925.6543  3s  -2911.0458  3p  -2443.4734
       3d  -1915.6020  4s   -613.5784  4p   -459.0705  4d   -264.8136  4f    -47.5463
  44-  1s -71857.4949  2s -12506.1705  2p -10925.6297  3s  -2911.0205  3p  -2443.4481
       3d  -1915.5767  4s   -613.5515  4p   -459.0433  4d   -264.7862  4f    -47.5184
```

A level's depth is the highest filled level less its own energy:

| Site | Shell | Depth in r²SCAN (eV) | Depth in LAK (eV) |
| --- | --- | --- | --- |
| S1 | 2p | 159.594 | 161.853 |
| S2 | 2p | 159.620 | 161.879 |
| S3 | 2p | 159.554 | 161.820 |
| S4 | 2p | 158.333 | 160.514 |
| S5 | 2p | 159.658 | 161.910 |
| S6 | 2p | 159.470 | 161.720 |
| Cs1 | 3d | 724.504 | 731.454 |
| Cs2 | 3d | 724.213 | 731.152 |
| Cs3 | 3d | 724.225 | 731.164 |
| Re1 | 4f | 49.273 | 52.924 |
| Re2 | 4f | 49.266 | 52.940 |
| Re3 | 4f | 49.259 | 52.912 |

Its holes are made in a supercell of 44 atoms, in which a hole's images lie at least 9.9 Å away. The electron leaves the cell, whose charge a uniform background cancels.

The charge's images are screened by the electrons' permittivity, which r²SCAN gives, for independent particles and at zero frequency, as:

```
  frequency dependent      REAL DIELECTRIC FUNCTION (independent particle, no local field effects) density-density
     E(ev)        X           Y           Z          XY          YZ          ZX
  --------------------------------------------------------------------------------------------------------------
    0.000000    8.339848    8.517957    8.779460    0.000000    0.000000    0.033082
```

With it, Ewald's sum for a point charge in this supercell gives 0.232 eV, which the images have taken off the hole's energy and is added back.

A hole in S1's 2p shell, on a 3×3×2 mesh. The settings with the hole are below, and then the last cycles without it and with it.

```
ENCUT = 450
LREAL = Auto
NBANDS = 158
ISMEAR = 0
SIGMA = 0.03
METAGGA = R2SCAN
ICORELEVEL = 2
CLNT = 1
CLN = 2
CLL = 1
CLZ = 1
NELECT = 300.0

       N       E                     dE             d eps       ncg     rms          rms(c)
DAV:   7    -0.106233894734E+04   -0.67557E-04   -0.56619E-04  2920   0.121E-01    0.840E-02
DAV:   8    -0.106233895487E+04   -0.75375E-05   -0.12308E-04  2016   0.144E-01
   1 F= -.10623390E+04 E0= -.10623390E+04  d E =-.307045E-13
the core state eigenenergies are
   1-  1s  -2427.1951  2s   -211.2739  2p   -155.8878

       N       E                     dE             d eps       ncg     rms          rms(c)
DAV:  19    -0.112554582147E+04    0.79835E-04   -0.54000E-04  3232   0.115E-01    0.294E-01
DAV:  20    -0.112554578183E+04    0.39638E-04   -0.14139E-04  2184   0.116E-01
   1 F= -.11255458E+04 E0= -.11255458E+04  d E =-.384662E-21
```

VASP's list of core levels for the supercell without the hole has it at -155.8878 eV. So the hole adds (-1125.546) − (-1062.339) + (-155.888) + 0.232 = -218.862 eV to the level's depth.

A hole in S4's 2p shell, on a 3×3×2 mesh. The settings with the hole are below, and then the last cycles without it and with it.

```
ENCUT = 450
LREAL = Auto
NBANDS = 158
ISMEAR = 0
SIGMA = 0.03
METAGGA = R2SCAN
ICORELEVEL = 2
CLNT = 1
CLN = 2
CLL = 1
CLZ = 1
NELECT = 300.0

       N       E                     dE             d eps       ncg     rms          rms(c)
DAV:   7    -0.106235309413E+04   -0.46614E-04   -0.93137E-04  3136   0.244E-01    0.100E-01
DAV:   8    -0.106235309378E+04    0.34332E-06   -0.19678E-04  2032   0.178E-01
   1 F= -.10623531E+04 E0= -.10623531E+04  d E =-.611483E-14
the core state eigenenergies are
   1-  1s  -2425.8833  2s   -209.9991  2p   -154.6094

       N       E                     dE             d eps       ncg     rms          rms(c)
DAV:  14    -0.112686245316E+04   -0.21393E-03   -0.22169E-03  4792   0.202E-01    0.298E-01
DAV:  15    -0.112686245156E+04    0.15965E-05   -0.14505E-04  2416   0.119E-01
   1 F= -.11268625E+04 E0= -.11268625E+04  d E =-.168777E-22
```

VASP's list of core levels for the supercell without the hole has it at -154.6094 eV. So the hole adds (-1126.862) − (-1062.353) + (-154.609) + 0.232 = -218.886 eV to the level's depth.

A hole in S5's 2p shell, on a 3×3×2 mesh. The settings with the hole are below, and then the last cycles without it and with it.

```
ENCUT = 450
LREAL = Auto
NBANDS = 158
ISMEAR = 0
SIGMA = 0.03
METAGGA = R2SCAN
ICORELEVEL = 2
CLNT = 1
CLN = 2
CLL = 1
CLZ = 1
NELECT = 300.0

       N       E                     dE             d eps       ncg     rms          rms(c)
DAV:   7    -0.106234330846E+04   -0.71788E-04   -0.59581E-04  2960   0.127E-01    0.769E-02
DAV:   8    -0.106234331282E+04   -0.43573E-05   -0.12922E-04  2032   0.143E-01
   1 F= -.10623433E+04 E0= -.10623433E+04  d E =-.818885E-13
the core state eigenenergies are
   1-  1s  -2427.2492  2s   -211.3395  2p   -155.9521

       N       E                     dE             d eps       ncg     rms          rms(c)
DAV:  26    -0.112548049192E+04    0.26228E-04   -0.10715E-03  3944   0.158E-01    0.271E-01
DAV:  27    -0.112548046116E+04    0.30754E-04   -0.11719E-04  2176   0.110E-01
   1 F= -.11254805E+04 E0= -.11254805E+04  d E =-.577213E-13
```

VASP's list of core levels for the supercell without the hole has it at -155.9521 eV. So the hole adds (-1125.480) − (-1062.343) + (-155.952) + 0.232 = -218.857 eV to the level's depth.

A hole in S6's 2p shell, on a 3×3×2 mesh. The settings with the hole are below, and then the last cycles without it and with it.

```
ENCUT = 450
LREAL = Auto
NBANDS = 158
ISMEAR = 0
SIGMA = 0.03
METAGGA = R2SCAN
ICORELEVEL = 2
CLNT = 1
CLN = 2
CLL = 1
CLZ = 1
NELECT = 300.0

       N       E                     dE             d eps       ncg     rms          rms(c)
DAV:   7    -0.106234349515E+04   -0.68803E-04   -0.57455E-04  2904   0.126E-01    0.770E-02
DAV:   8    -0.106234349965E+04   -0.45062E-05   -0.12703E-04  2016   0.145E-01
   1 F= -.10623435E+04 E0= -.10623435E+04  d E =-.156128E-13
the core state eigenenergies are
   1-  1s  -2427.1292  2s   -211.1269  2p   -155.7472

       N       E                     dE             d eps       ncg     rms          rms(c)
DAV:  15    -0.112560020634E+04    0.18912E-04   -0.57350E-04  3256   0.165E-01    0.115E-01
DAV:  16    -0.112560022359E+04   -0.17248E-04   -0.92513E-05  2152   0.106E-01
   1 F= -.11256002E+04 E0= -.11256002E+04  d E =-.365584E-23
```

VASP's list of core levels for the supercell without the hole has it at -155.7472 eV. So the hole adds (-1125.600) − (-1062.343) + (-155.747) + 0.232 = -218.772 eV to the level's depth.

A hole in Cs1's 3d shell, on a 3×3×2 mesh. The settings with the hole are below, and then the last cycles without it and with it.

```
ENCUT = 450
LREAL = Auto
NBANDS = 158
ISMEAR = 0
SIGMA = 0.03
METAGGA = R2SCAN
ICORELEVEL = 2
CLNT = 2
CLN = 3
CLL = 2
CLZ = 1
NELECT = 300.0

       N       E                     dE             d eps       ncg     rms          rms(c)
DAV:   8    -0.106405333598E+04   -0.52581E-04   -0.81937E-04  2192   0.110E-01    0.434E-02
DAV:   9    -0.106405335219E+04   -0.16211E-04   -0.35787E-04  1792   0.120E-01
   1 F= -.10640534E+04 E0= -.10640534E+04  d E =-.192875E-12
the core state eigenenergies are
  25-  1s -35915.0590  2s  -5655.1435  2p  -5078.7795  3s  -1181.0242  3p   -994.3750
       3d   -720.7406  4s   -221.4034  4p   -161.1332  4d    -72.8384

       N       E                     dE             d eps       ncg     rms          rms(c)
DAV:  53    -0.107824824012E+04   -0.58298E-04   -0.45657E-04  2504   0.153E-01    0.141E+00
DAV:  54    -0.107824823757E+04    0.25468E-05   -0.71877E-05  1600   0.105E-01
   1 F= -.10782482E+04 E0= -.10782482E+04  d E =-.161621E-16
```

VASP's list of core levels for the supercell without the hole has it at -720.7406 eV. So the hole adds (-1078.248) − (-1064.053) + (-720.741) + 0.232 = -734.703 eV to the level's depth.

A hole in Cs2's 3d shell, on a 3×3×2 mesh. The settings with the hole are below, and then the last cycles without it and with it.

```
ENCUT = 450
LREAL = Auto
NBANDS = 158
ISMEAR = 0
SIGMA = 0.03
METAGGA = R2SCAN
ICORELEVEL = 2
CLNT = 2
CLN = 3
CLL = 2
CLZ = 1
NELECT = 300.0

       N       E                     dE             d eps       ncg     rms          rms(c)
DAV:   8    -0.106405357985E+04   -0.69362E-04   -0.94869E-04  3424   0.120E-01    0.597E-02
DAV:   9    -0.106405359841E+04   -0.18555E-04   -0.33151E-04  2216   0.107E-01
   1 F= -.10640536E+04 E0= -.10640536E+04  d E =-.362287E-15
the core state eigenenergies are
  25-  1s -35914.7670  2s  -5654.8528  2p  -5078.4887  3s  -1180.7359  3p   -994.0868
       3d   -720.4521  4s   -221.1192  4p   -160.8493  4d    -72.5556

       N       E                     dE             d eps       ncg     rms          rms(c)
DAV:  58    -0.107852007426E+04   -0.36395E-03   -0.32389E-03  4984   0.297E-01    0.591E-01
DAV:  59    -0.107852008487E+04   -0.10616E-04   -0.19289E-04  2144   0.120E-01
   1 F= -.10785201E+04 E0= -.10785201E+04  d E =-.389981E-23
```

VASP's list of core levels for the supercell without the hole has it at -720.4521 eV. So the hole adds (-1078.520) − (-1064.054) + (-720.452) + 0.232 = -734.686 eV to the level's depth.

A hole in Cs3's 3d shell, on a 3×3×2 mesh. The settings with the hole are below, and then the last cycles without it and with it.

```
ENCUT = 450
LREAL = Auto
NBANDS = 158
ISMEAR = 0
SIGMA = 0.03
METAGGA = R2SCAN
ICORELEVEL = 2
CLNT = 2
CLN = 3
CLL = 2
CLZ = 1
NELECT = 300.0

       N       E                     dE             d eps       ncg     rms          rms(c)
DAV:   8    -0.106405286030E+04   -0.46095E-04   -0.86342E-04  2120   0.119E-01    0.453E-02
DAV:   9    -0.106405287928E+04   -0.18980E-04   -0.38036E-04  1792   0.116E-01
   1 F= -.10640529E+04 E0= -.10640529E+04  d E =-.618552E-18
the core state eigenenergies are
  25-  1s -35914.7807  2s  -5654.8660  2p  -5078.5020  3s  -1180.7479  3p   -994.0988
       3d   -720.4642  4s   -221.1291  4p   -160.8591  4d    -72.5648

       N       E                     dE             d eps       ncg     rms          rms(c)
DAV:  20    -0.107853907449E+04    0.37788E-05   -0.60006E-04  2504   0.985E-02    0.109E+00
DAV:  21    -0.107853906090E+04    0.13595E-04   -0.26263E-04  1960   0.135E-01
   1 F= -.10785391E+04 E0= -.10785391E+04  d E =-.129508E-17
```

VASP's list of core levels for the supercell without the hole has it at -720.4642 eV. So the hole adds (-1078.539) − (-1064.053) + (-720.464) + 0.232 = -734.718 eV to the level's depth.

A hole in Re2's 4f shell, on a 3×3×2 mesh. The settings with the hole are below, and then the last cycles without it and with it.

```
ENCUT = 450
LREAL = Auto
NBANDS = 162
ISMEAR = 0
SIGMA = 0.03
NELECT = 308.0
METAGGA = R2SCAN
ICORELEVEL = 2
CLNT = 3
CLN = 4
CLL = 3
CLZ = 1

       N       E                     dE             d eps       ncg     rms          rms(c)
DAV:  10    -0.106405058877E+04    0.10539E-03   -0.13437E-03  4416   0.127E-01    0.177E-01
DAV:  11    -0.106405059977E+04   -0.11000E-04   -0.18172E-04  2208   0.108E-01
   1 F= -.10640506E+04 E0= -.10640506E+04  d E =-.556153E-26
the core state eigenenergies are
  33-  1s -71825.2116  2s -12486.9014  2p -10904.3849  3s  -2903.2728  3p  -2435.1895
       3d  -1906.0147  4s   -610.5797  4p   -456.1115  4d   -261.8834  4f    -45.5167

       N       E                     dE             d eps       ncg     rms          rms(c)
DAV:  29    -0.131233834491E+04    0.11767E-03   -0.19759E-04  2400   0.173E-01    0.599E-01
DAV:  30    -0.131233836230E+04   -0.17383E-04   -0.17524E-04  2232   0.984E-02
   1 F= -.13123384E+04 E0= -.13123384E+04  d E =-.472660E-33
```

VASP's list of core levels for the supercell without the hole has it at -45.5167 eV. So the hole adds (-1312.338) − (-1064.051) + (-45.517) + 0.232 = -293.572 eV to the level's depth.

| Site | Depth (eV) | Hole taken from | What it adds (eV) | Sum (eV) |
| --- | --- | --- | --- | --- |
| S1 | 159.594 | S1 | -218.862 | -59.268 |
| S2 | 159.620 | S1 | -218.862 | -59.242 |
| S3 | 159.554 | S1 | -218.862 | -59.308 |
| S4 | 158.333 | S4 | -218.886 | -60.554 |
| S5 | 159.658 | S5 | -218.857 | -59.199 |
| S6 | 159.470 | S6 | -218.772 | -59.302 |
| Cs1 | 724.504 | Cs1 | -734.703 | -10.199 |
| Cs2 | 724.213 | Cs2 | -734.686 | -10.473 |
| Cs3 | 724.225 | Cs3 | -734.718 | -10.493 |
| Re1 | 49.273 | Re2 | -293.572 | -244.299 |
| Re2 | 49.266 | Re2 | -293.572 | -244.306 |
| Re3 | 49.259 | Re2 | -293.572 | -244.313 |

### CsS, a competing phase

Within 0.02 Å its space group is P-62m, and its cell of 12 atoms has these vectors in Å, which fix x, y and z: a₁ = (0.0000, 0.0000, 6.1904); a₂ = (9.3116, 0.0000, 0.0000); a₃ = (-4.6558, 8.0640, 0.0000). Each atom's number in VASP's tables for this cell (a supercell has its own), its site and its fractional coordinates are:

(This output is printed above, under “Field gradients at the nuclei of Cs3ReS3F, polymorph S3”.)

(This table is printed above, under “Field gradients at the nuclei of Cs3ReS3F, polymorph S3”.)

The ground state in r²SCAN, on a 4×3×3 mesh, where the highest filled level is at 2.3481 and the lowest empty one at 4.2139 eV. Its core levels, by atom, are:

```
       N       E                     dE             d eps       ncg     rms          rms(c)
DAV:   8    -0.221647221239E+03    0.19092E-05   -0.62976E-06  1040   0.102E-02
   1 F= -.22164722E+03 E0= -.22164722E+03  d E =-.280164E-19

the core state eigenenergies are
   1-  1s  -2427.6382  2s   -211.6687  2p   -156.2862
   2-  1s  -2427.6382  2s   -211.6687  2p   -156.2862
   3-  1s  -2427.6382  2s   -211.6687  2p   -156.2862
   4-  1s  -2427.6382  2s   -211.6687  2p   -156.2862
   5-  1s  -2427.6419  2s   -211.6843  2p   -156.3009
   6-  1s  -2427.6419  2s   -211.6843  2p   -156.3009
   7-  1s -35916.1076  2s  -5656.1897  2p  -5079.8260  3s  -1182.0684  3p   -995.4193
       3d   -721.7850  4s   -222.4439  4p   -162.1732  4d    -73.8772
   8-  1s -35916.1076  2s  -5656.1897  2p  -5079.8260  3s  -1182.0683  3p   -995.4192
       3d   -721.7850  4s   -222.4439  4p   -162.1732  4d    -73.8772
   9-  1s -35916.1076  2s  -5656.1897  2p  -5079.8260  3s  -1182.0684  3p   -995.4193
       3d   -721.7850  4s   -222.4439  4p   -162.1732  4d    -73.8772
  10-  1s -35916.4503  2s  -5656.5311  2p  -5080.1678  3s  -1182.4044  3p   -995.7554
       3d   -722.1218  4s   -222.7705  4p   -162.4989  4d    -74.2009
  11-  1s -35916.4503  2s  -5656.5311  2p  -5080.1678  3s  -1182.4044  3p   -995.7554
       3d   -722.1218  4s   -222.7705  4p   -162.4989  4d    -74.2009
  12-  1s -35916.4503  2s  -5656.5312  2p  -5080.1678  3s  -1182.4045  3p   -995.7554
       3d   -722.1218  4s   -222.7705  4p   -162.4989  4d    -74.2009
```

The ground state in LAK, on a 4×3×3 mesh, where the highest filled level is at 2.3339 and the lowest empty one at 4.2605 eV. Its core levels, by atom, are:

```
       N       E                     dE             d eps       ncg     rms          rms(c)
DAV:   9     0.183952708465E+03    0.30354E-06   -0.61888E-07   720   0.605E-03
   1 F= 0.18395271E+03 E0= 0.18395271E+03  d E =-.573350E-12

the core state eigenenergies are
   1-  1s  -2431.8501  2s   -214.1768  2p   -158.5648
   2-  1s  -2431.8501  2s   -214.1768  2p   -158.5648
   3-  1s  -2431.8501  2s   -214.1768  2p   -158.5648
   4-  1s  -2431.8501  2s   -214.1768  2p   -158.5648
   5-  1s  -2431.8472  2s   -214.1856  2p   -158.5727
   6-  1s  -2431.8472  2s   -214.1856  2p   -158.5727
   7-  1s -35941.8133  2s  -5670.8314  2p  -5095.6842  3s  -1187.9568  3p  -1001.5224
       3d   -728.7253  4s   -225.5264  4p   -165.1394  4d    -76.3641
   8-  1s -35941.8133  2s  -5670.8314  2p  -5095.6841  3s  -1187.9568  3p  -1001.5224
       3d   -728.7253  4s   -225.5264  4p   -165.1394  4d    -76.3641
   9-  1s -35941.8134  2s  -5670.8314  2p  -5095.6842  3s  -1187.9568  3p  -1001.5224
       3d   -728.7253  4s   -225.5264  4p   -165.1394  4d    -76.3641
  10-  1s -35942.1656  2s  -5671.1810  2p  -5096.0343  3s  -1188.2995  3p  -1001.8652
       3d   -729.0688  4s   -225.8572  4p   -165.4693  4d    -76.6917
  11-  1s -35942.1656  2s  -5671.1810  2p  -5096.0343  3s  -1188.2995  3p  -1001.8651
       3d   -729.0688  4s   -225.8572  4p   -165.4692  4d    -76.6916
  12-  1s -35942.1656  2s  -5671.1810  2p  -5096.0343  3s  -1188.2996  3p  -1001.8652
       3d   -729.0688  4s   -225.8572  4p   -165.4693  4d    -76.6917
```

A level's depth is the highest filled level less its own energy:

| Site | Shell | Depth in r²SCAN (eV) | Depth in LAK (eV) |
| --- | --- | --- | --- |
| S1 | 2p | 158.634 | 160.899 |
| S2 | 2p | 158.649 | 160.907 |
| Cs1 | 3d | 724.133 | 731.059 |
| Cs2 | 3d | 724.470 | 731.403 |

Its holes are made in a supercell of 36 atoms, in which a hole's images lie at least 11.2 Å away. The electron leaves the cell, whose charge a uniform background cancels.

The charge's images are screened by the electrons' permittivity, which r²SCAN gives, for independent particles and at zero frequency, as:

```
  frequency dependent      REAL DIELECTRIC FUNCTION (independent particle, no local field effects) density-density
     E(ev)        X           Y           Z
  ------------------------------------------------
    0.000000    3.352575    3.352575    4.039872
```

Only the diagonal is shown and used.

With it, Ewald's sum for a point charge in this supercell gives 0.513 eV, which the images have taken off the hole's energy and is added back.

A hole in S1's 2p shell, on a 2×2×2 mesh. The settings with the hole are below, and then the last cycles without it and with it.

```
ENCUT = 450
LREAL = Auto
NBANDS = 143
ISMEAR = 0
SIGMA = 0.03
METAGGA = R2SCAN
ICORELEVEL = 2
CLNT = 1
CLN = 2
CLL = 1
CLZ = 1
NELECT = 270.0

       N       E                     dE             d eps       ncg     rms          rms(c)
DAV:   6    -0.634756136698E+03   -0.18662E-03   -0.27725E-04  1216   0.486E-02    0.353E-02
DAV:   7    -0.634756101595E+03    0.35103E-04   -0.47759E-05   696   0.166E-02
   1 F= -.63475610E+03 E0= -.63475610E+03  d E =-.440831E-14
the core state eigenenergies are
   1-  1s  -2428.5855  2s   -212.6183  2p   -157.2353

       N       E                     dE             d eps       ncg     rms          rms(c)
DAV:  32    -0.696062775729E+03    0.26502E-03   -0.12856E-04   952   0.218E-02    0.143E-01
DAV:  33    -0.696062747549E+03    0.28180E-04   -0.19237E-05   672   0.930E-03
   1 F= -.69606275E+03 E0= -.69606273E+03  d E =-.309270E-04
```

VASP's list of core levels for the supercell without the hole has it at -157.2353 eV. So the hole adds (-696.063) − (-634.756) + (-157.235) + 0.513 = -218.028 eV to the level's depth.

A hole in Cs1's 3d shell, on a 2×2×2 mesh. The settings with the hole are below, and then the last cycles without it and with it.

```
ENCUT = 450
LREAL = Auto
NBANDS = 143
ISMEAR = 0
SIGMA = 0.03
METAGGA = R2SCAN
ICORELEVEL = 2
CLNT = 2
CLN = 3
CLL = 2
CLZ = 1
NELECT = 270.0

       N       E                     dE             d eps       ncg     rms          rms(c)
DAV:   6    -0.636463089803E+03   -0.12084E-03   -0.34586E-04  1760   0.530E-02    0.620E-02
DAV:   7    -0.636463104580E+03   -0.14777E-04   -0.41707E-05  1104   0.258E-02
   1 F= -.63646310E+03 E0= -.63646310E+03  d E =-.883166E-15
the core state eigenenergies are
  19-  1s -35917.0206  2s  -5657.1029  2p  -5080.7392  3s  -1182.9819  3p   -996.3328
       3d   -722.6985  4s   -223.3580  4p   -163.0873  4d    -74.7915

       N       E                     dE             d eps       ncg     rms          rms(c)
DAV:  21    -0.648599803154E+03    0.32167E-03   -0.56678E-04  1872   0.512E-02    0.186E+00
DAV:  22    -0.648599786722E+03    0.16432E-04   -0.34030E-05  1168   0.140E-02
   1 F= -.64859979E+03 E0= -.64859979E+03  d E =-.590810E-11
```

VASP's list of core levels for the supercell without the hole has it at -722.6985 eV. So the hole adds (-648.600) − (-636.463) + (-722.698) + 0.513 = -734.322 eV to the level's depth.

A hole in Cs2's 3d shell, on a 2×2×2 mesh. The settings with the hole are below, and then the last cycles without it and with it.

```
ENCUT = 450
LREAL = Auto
NBANDS = 143
ISMEAR = 0
SIGMA = 0.03
METAGGA = R2SCAN
ICORELEVEL = 2
CLNT = 2
CLN = 3
CLL = 2
CLZ = 1
NELECT = 270.0

       N       E                     dE             d eps       ncg     rms          rms(c)
DAV:   6    -0.636458515447E+03   -0.10980E-03   -0.34215E-04  1792   0.502E-02    0.670E-02
DAV:   7    -0.636458547713E+03   -0.32266E-04   -0.46582E-05  1121   0.267E-02
   1 F= -.63645855E+03 E0= -.63645855E+03  d E =-.321588E-15
the core state eigenenergies are
  19-  1s -35917.3643  2s  -5657.4453  2p  -5081.0819  3s  -1183.3189  3p   -996.6698
       3d   -723.0362  4s   -223.6854  4p   -163.4139  4d    -75.1160

       N       E                     dE             d eps       ncg     rms          rms(c)
DAV:  34    -0.648207903543E+03    0.10053E-03   -0.15498E-04  1480   0.298E-02    0.901E-02
DAV:  35    -0.648207878393E+03    0.25150E-04   -0.18718E-04  1736   0.300E-02
   1 F= -.64820788E+03 E0= -.64820788E+03  d E =-.481287E-23
```

VASP's list of core levels for the supercell without the hole has it at -723.0362 eV. So the hole adds (-648.208) − (-636.459) + (-723.036) + 0.513 = -734.272 eV to the level's depth.

| Site | Depth (eV) | Hole taken from | What it adds (eV) | Sum (eV) |
| --- | --- | --- | --- | --- |
| S1 | 158.634 | S1 | -218.028 | -59.394 |
| S2 | 158.649 | S1 | -218.028 | -59.379 |
| Cs1 | 724.133 | Cs1 | -734.322 | -10.189 |
| Cs2 | 724.470 | Cs2 | -734.272 | -9.802 |

### Shifts

The mean of S's sums in Cs5Re3S7, weighted by atoms, is -60.147 eV. So S1's line lies at -59.864 − (-60.147) = +0.28 eV from it. The column without the hole is the same difference of the depths alone, and the error bar is how much that changes in LAK.

| Element | Reference | Mean of its sums (eV) |
| --- | --- | --- |
| F | CsF | -179.449 |
| S | Cs5Re3S7 | -60.147 |
| Cs | Cs5Re3S7 | -10.063 |
| Re | Cs5Re3S7 | -244.405 |

| Line | Phase | Site | Atoms | Reference | Shift (eV) | That shell's level, without the hole (eV) | Own hole |
| --- | --- | --- | --- | --- | --- | --- | --- |
| F 1s | S3 | F1 | 2 | CsF | +2.33 ± 0.02 | +2.84 | yes |
| S 2p | S3 | S1 | 2 | Cs5Re3S7 | +0.28 ± 0.01 | +0.17 | yes |
| S 2p | S3 | S2 | 2 | Cs5Re3S7 | +0.23 ± 0.02 | +0.15 | yes |
| S 2p | S3 | S3 | 2 | Cs5Re3S7 | +0.17 ± 0.03 | +0.10 | no |
| S 2p | Cs5Re3S7 | S1 | 1 | Cs5Re3S7 | -1.12 ± 0.04 | -1.13 | no |
| S 2p | Cs5Re3S7 | S2 | 2 | Cs5Re3S7 | -1.13 ± 0.03 | -1.14 | yes |
| S 2p | Cs5Re3S7 | S3 | 2 | Cs5Re3S7 | +0.85 ± 0.02 | +0.85 | yes |
| S 2p | Cs5Re3S7 | S4 | 1 | Cs5Re3S7 | +0.79 ± 0.03 | +0.78 | yes |
| S 2p | Cs5Re3S7 | S5 | 1 | Cs5Re3S7 | +0.86 ± 0.02 | +0.84 | no |
| S 2p | Cs5Re3S7 | S6 | 1 | Cs5Re3S7 | +0.85 ± 0.02 | +0.87 | yes |
| S 2p | Cs5Re3S7 | S7 | 2 | Cs5Re3S7 | -1.13 ± 0.03 | -1.13 | no |
| S 2p | Cs5Re3S7 | S8 | 2 | Cs5Re3S7 | +0.86 ± 0.03 | +0.87 | no |
| S 2p | Cs5Re3S7 | S9 | 1 | Cs5Re3S7 | +0.84 ± 0.02 | +0.86 | no |
| S 2p | Cs5Re3S7 | S10 | 1 | Cs5Re3S7 | -1.12 ± 0.03 | -1.13 | no |
| S 2p | Cs2Re3S6 | S1 | 4 | Cs5Re3S7 | +0.88 ± 0.01 | +0.96 | yes |
| S 2p | Cs2Re3S6 | S2 | 4 | Cs5Re3S7 | +0.91 ± <0.01 | +0.98 | no |
| S 2p | Cs2Re3S6 | S3 | 4 | Cs5Re3S7 | +0.84 ± 0.01 | +0.92 | no |
| S 2p | Cs2Re3S6 | S4 | 4 | Cs5Re3S7 | -0.41 ± 0.07 | -0.30 | yes |
| S 2p | Cs2Re3S6 | S5 | 4 | Cs5Re3S7 | +0.95 ± <0.01 | +1.02 | yes |
| S 2p | Cs2Re3S6 | S6 | 4 | Cs5Re3S7 | +0.85 ± <0.01 | +0.83 | yes |
| S 2p | CsS | S1 | 4 | Cs5Re3S7 | +0.75 ± 0.01 | +0.00 | yes |
| S 2p | CsS | S2 | 2 | Cs5Re3S7 | +0.77 ± <0.01 | +0.01 | no |
| Cs 3d | S3 | Cs1 | 1 | Cs5Re3S7 | -0.48 ± 0.06 | -0.70 | yes |
| Cs 3d | S3 | Cs2 | 1 | Cs5Re3S7 | +0.27 ± 0.04 | +0.01 | yes |
| Cs 3d | S3 | Cs3 | 1 | Cs5Re3S7 | -0.11 ± 0.05 | -0.36 | yes |
| Cs 3d | S3 | Cs4 | 1 | Cs5Re3S7 | -0.14 ± 0.05 | -0.38 | no |
| Cs 3d | S3 | Cs5 | 1 | Cs5Re3S7 | -0.22 ± 0.03 | -0.42 | yes |
| Cs 3d | S3 | Cs6 | 1 | Cs5Re3S7 | +0.31 ± 0.04 | +0.08 | yes |
| Cs 3d | Cs5Re3S7 | Cs1 | 1 | Cs5Re3S7 | -0.78 ± 0.01 | -0.74 | yes |
| Cs 3d | Cs5Re3S7 | Cs2 | 2 | Cs5Re3S7 | +0.03 ± 0.01 | +0.06 | yes |
| Cs 3d | Cs5Re3S7 | Cs3 | 1 | Cs5Re3S7 | +0.07 ± 0.01 | +0.00 | no |
| Cs 3d | Cs5Re3S7 | Cs4 | 1 | Cs5Re3S7 | +0.10 ± <0.01 | +0.13 | no |
| Cs 3d | Cs5Re3S7 | Cs5 | 2 | Cs5Re3S7 | +0.04 ± 0.01 | -0.02 | yes |
| Cs 3d | Cs5Re3S7 | Cs6 | 1 | Cs5Re3S7 | +0.26 ± 0.02 | +0.25 | yes |
| Cs 3d | Cs5Re3S7 | Cs7 | 2 | Cs5Re3S7 | +0.11 ± <0.01 | +0.14 | no |
| Cs 3d | CsF | Cs1 | 1 | Cs5Re3S7 | -2.52 ± 0.01 | -3.45 | yes |
| Cs 3d | Cs2Re3S6 | Cs1 | 2 | Cs5Re3S7 | -0.14 ± 0.01 | -0.04 | yes |
| Cs 3d | Cs2Re3S6 | Cs2 | 4 | Cs5Re3S7 | -0.41 ± 0.02 | -0.33 | yes |
| Cs 3d | Cs2Re3S6 | Cs3 | 2 | Cs5Re3S7 | -0.43 ± 0.02 | -0.31 | yes |
| Cs 3d | CsS | Cs1 | 3 | Cs5Re3S7 | -0.13 ± 0.03 | -0.41 | yes |
| Cs 3d | CsS | Cs2 | 3 | Cs5Re3S7 | +0.26 ± 0.03 | -0.07 | yes |
| Re 4f | S3 | Re1 | 2 | Cs5Re3S7 | +0.28 ± 0.02 | +0.00 | yes |
| Re 4f | Cs5Re3S7 | Re1 | 1 | Cs5Re3S7 | -0.03 ± <0.01 | -0.03 | no |
| Re 4f | Cs5Re3S7 | Re2 | 2 | Cs5Re3S7 | -0.01 ± <0.01 | -0.01 | yes |
| Re 4f | Cs5Re3S7 | Re3 | 2 | Cs5Re3S7 | +0.01 ± <0.01 | +0.01 | no |
| Re 4f | Cs5Re3S7 | Re4 | 1 | Cs5Re3S7 | +0.02 ± <0.01 | +0.02 | no |
| Re 4f | Cs2Re3S6 | Re1 | 4 | Cs5Re3S7 | +0.11 ± 0.03 | +0.17 | no |
| Re 4f | Cs2Re3S6 | Re2 | 4 | Cs5Re3S7 | +0.10 ± 0.01 | +0.17 | yes |
| Re 4f | Cs2Re3S6 | Re3 | 4 | Cs5Re3S7 | +0.09 ± 0.03 | +0.16 | no |

The spacing of two elements' lines needs no valence top, and no correction for images while both holes stay compact, so its change from a competing phase is the surer mark. Its error bar is how much the same change, taken from the depths alone, differs in LAK.

| Lines | Phase | Competing phase | Difference of the mean sums (eV) | The same in the competing phase (eV) | Change (eV) |
| --- | --- | --- | --- | --- | --- |
| Cs 3d − F 1s | S3 | CsF | 166.999 | 166.870 | +0.13 ± 0.03 |
| Cs 3d − S 2p | S3 | Cs5Re3S7 | 49.796 | 50.085 | -0.29 ± 0.02 |
| Cs 3d − S 2p | S3 | Cs2Re3S6 | 49.796 | 49.069 | +0.73 ± 0.03 |
| Cs 3d − S 2p | S3 | CsS | 49.796 | 49.394 | +0.40 ± 0.06 |
| Re 4f − S 2p | S3 | Cs5Re3S7 | -184.203 | -184.257 | +0.05 ± 0.04 |
| Re 4f − S 2p | S3 | Cs2Re3S6 | -184.203 | -184.827 | +0.62 ± 0.03 |
| Re 4f − Cs 3d | S3 | Cs5Re3S7 | -233.999 | -234.342 | +0.34 ± 0.06 |
| Re 4f − Cs 3d | S3 | Cs2Re3S6 | -233.999 | -233.897 | -0.10 ± 0.06 |

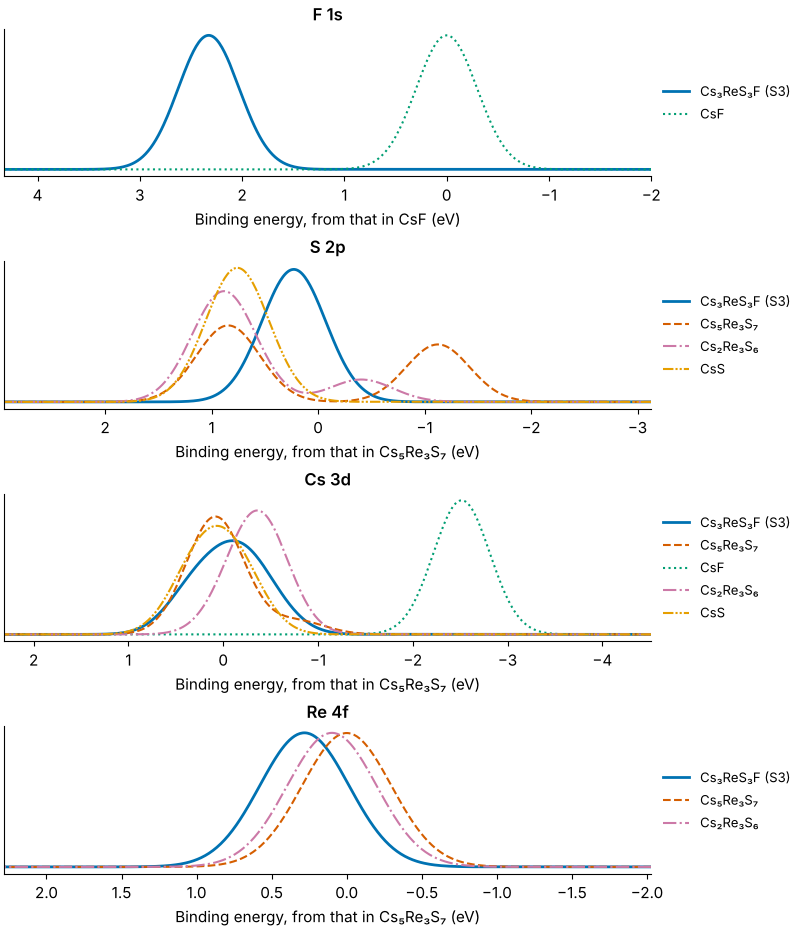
The core-level photoemission lines of Cs3ReS3F (S3) and of its competing phases, with a core hole, in r²SCAN. Each crystal's energies are counted from its own valence top, or Fermi level if it has no gap, so unless both are metals, an offset between two crystals' lines includes the difference between those zeros. Each panel's zero is the mean line of the phase that its axis names. Lines are drawn 0.7 eV wide, without spin–orbit partners or satellites.


Each is the whole time from the start to the converged result. Like runs can differ several times over from one machine to another.

```
```

## Valence photoemission of Cs3ReS3F, polymorph S3

An X-ray ejects a valence electron from close to a nucleus, where its orbital is much as in the free atom. So the spectrum is the density of filled states, with each element's s, p, d and f parts weighted by that atomic shell's cross-section: I(E) = Σ (σ/s) × D(E), with s the share that is explained below. The weights fall at different rates as the photons harden, so two photon energies tell the orbitals apart.

The states are from r²SCAN, at a cutoff of 500 eV, on the structure that r²SCAN+rVV10 relaxed, and are repeated in LAK, a meta-GGA of another design, for an error bar. Their energies are Kohn–Sham levels, which put localised bands at too small a binding energy. Spin–orbit splitting, satellites, lifetimes and the angle of emission are left out. Spectra are broadened to 0.6 eV at half height.

A cross-section is for a whole electron, while D(E) counts only the part of each state that lies inside the atoms' spheres. So each cross-section is divided by the share of the free atom's orbital that lies inside the same sphere. That is rough where the share is small, as for a cation's empty outer shells.

Nothing bound by more than 34 eV is shown.

Polymorph S3 has the space group Cm and 16 atoms in its cell.

For reference, Cs5Re3S7, CsF, Cs2Re3S6 and CsS are relaxed in the same way and put through the same calculation. They made up the lowest mixture of competing phases at 0 K in the learned potential of the structure search. DFT may favour another mixture, so a sample that split could hold other phases, with other spectra.

The cross-sections are calculated for free atoms in their ground configurations, in the Hartree–Fock–Slater model, without relativity. For each electron of a shell l they are σ = (4π²αω/3)[l R(l − 1)² + (l + 1) R(l + 1)²]/(2l + 1), with R the radial dipole integral to the continuum. Each orbital is given the cross-section of the element's outermost shell of that kind. Where the filled s or p shell beneath is in the valence too, states within 6 eV of that deep band's peak are given the deep shell's cross-section instead. A d or f part with no such shell in the valence is mostly the neighbours' tails, and gets no weight.

| Shell | Level in the free atom (eV) | Barns per electron at 1.5 keV | Barns per electron at 6 keV | Radius set for the sphere (Å) | Share inside it |
| --- | --- | --- | --- | --- | --- |
| F 2s | -35.9 | 1400 | 29.8 | 0.85 | 0.908 |
| F 2p | -17.0 | 126 | 0.679 | 0.85 | 0.846 |
| S 3s | -20.8 | 975 | 33.4 | 1.1 | 0.783 |
| S 3p | -10.3 | 255 | 2.46 | 1.1 | 0.62 |
| Cs 6s | -3.6 | 82.7 | 5.76 | 1.45 | 0.0378 |
| Cs 5s | -28.9 | 1290 | 89.7 | 1.45 | 0.938 |
| Cs 6p | -2.4 | 39.5 | 1.93 | 1.45 | 0.0165 |
| Cs 5p | -17.1 | 1140 | 55.5 | 1.45 | 0.856 |
| Cs 5d | -2.4 | 231 | 3.8 | 1.45 | 0.261 |
| Re 6s | -6.9 | 288 | 22.1 | 1.45 | 0.339 |
| Re 6p | -3.5 | 118 | 7.99 | 1.45 | 0.102 |
| Re 5d | -10.7 | 1830 | 59.4 | 1.45 | 0.909 |

### Cs3ReS3F, polymorph S3

In r²SCAN, on a 4×4×4 mesh, the highest filled level is at 3.2045 eV. The settings and the last cycles are below, and then, as a sample of VASP's projections, those of the highest filled band at the first k-point. The atoms are 2 F, 6 S, 6 Cs, 2 Re, in that order.

```
ENCUT = 500
ISMEAR = 0
SIGMA = 0.03
METAGGA = R2SCAN
LORBIT = 1
RWIGS = 0.85 1.1 1.45 1.45

       N       E                     dE             d eps       ncg     rms          rms(c)
DAV:   7    -0.346483945382E+03   -0.23846E-03   -0.11752E-03  5606   0.164E-01    0.254E-01
DAV:   8    -0.346483961050E+03   -0.15668E-04   -0.58223E-05  3936   0.428E-02
   1 F= -.34648396E+03 E0= -.34648396E+03  d E =-.106618E-34

band    67 # energy    2.87585922 # occ.  2.00000000
ion      s     py     pz     px    dxy    dyz    dz2    dxz  x2-y2  fy3x2   fxyz   fyz2    fz3   fxz2   fzx2    fx3    tot
    1  0.000  0.001  0.000  0.000  0.000  0.000  0.000  0.000  0.000  0.000  0.000  0.000  0.000  0.000  0.000  0.000  0.001
    2  0.000  0.001  0.000  0.000  0.000  0.000  0.000  0.000  0.000  0.000  0.000  0.000  0.000  0.000  0.000  0.000  0.001
    3  0.000  0.022  0.001  0.007  0.000  0.000  0.000  0.000  0.001  0.000  0.000  0.000  0.000  0.000  0.000  0.000  0.032
    4  0.000  0.008  0.000  0.002  0.000  0.000  0.000  0.000  0.000  0.000  0.000  0.000  0.000  0.000  0.000  0.000  0.011
    5  0.000  0.022  0.001  0.007  0.000  0.000  0.000  0.000  0.001  0.000  0.000  0.000  0.000  0.000  0.000  0.000  0.032
    6  0.000  0.008  0.000  0.002  0.000  0.000  0.000  0.000  0.000  0.000  0.000  0.000  0.000  0.000  0.000  0.000  0.011
    7  0.000  0.055  0.023  0.001  0.000  0.001  0.001  0.000  0.000  0.000  0.000  0.000  0.000  0.000  0.000  0.000  0.082
    8  0.000  0.055  0.023  0.001  0.000  0.001  0.001  0.000  0.000  0.000  0.000  0.000  0.000  0.000  0.000  0.000  0.082
    9  0.001  0.000  0.000  0.002  0.000  0.000  0.000  0.001  0.000  0.000  0.000  0.000  0.000  0.000  0.000  0.000  0.004
   10  0.000  0.000  0.002  0.000  0.000  0.000  0.000  0.000  0.000  0.000  0.000  0.000  0.000  0.000  0.000  0.000  0.003
   11  0.000  0.000  0.000  0.000  0.000  0.000  0.000  0.001  0.000  0.000  0.000  0.000  0.000  0.000  0.000  0.000  0.002
   12  0.000  0.000  0.000  0.000  0.000  0.000  0.000  0.001  0.000  0.000  0.000  0.000  0.000  0.000  0.000  0.000  0.001
   13  0.000  0.000  0.006  0.000  0.000  0.000  0.000  0.004  0.000  0.000  0.000  0.000  0.000  0.000  0.000  0.000  0.010
   14  0.000  0.000  0.000  0.000  0.000  0.000  0.001  0.001  0.000  0.000  0.000  0.000  0.000  0.000  0.000  0.000  0.002
   15  0.000  0.000  0.008  0.000  0.000  0.150  0.012  0.001  0.001  0.000  0.000  0.000  0.002  0.000  0.003  0.000  0.178
   16  0.000  0.000  0.008  0.000  0.000  0.150  0.012  0.001  0.001  0.000  0.000  0.000  0.002  0.000  0.003  0.000  0.178
tot    0.002  0.172  0.073  0.023  0.002  0.302  0.027  0.010  0.005  0.001  0.000  0.001  0.004  0.000  0.006  0.000  0.628
```

In LAK, on a 4×4×4 mesh, the highest filled level is at 3.2913 eV. The settings and the last cycles are below, and then, as a sample of VASP's projections, those of the highest filled band at the first k-point. The atoms are 2 F, 6 S, 6 Cs, 2 Re, in that order.

```
ENCUT = 500
ISMEAR = 0
SIGMA = 0.03
METAGGA = LAK
LORBIT = 1
RWIGS = 0.85 1.1 1.45 1.45

       N       E                     dE             d eps       ncg     rms          rms(c)
DAV:   4     0.261929058029E+03    0.62310E-06   -0.82849E-07  2688   0.767E-03    0.131E-02
DAV:   5     0.261929058009E+03   -0.19807E-07   -0.37900E-07  2688   0.510E-03
   1 F= 0.26192906E+03 E0= 0.26192906E+03  d E =-.507749E-23

band    67 # energy    2.96320484 # occ.  2.00000000
ion      s     py     pz     px    dxy    dyz    dz2    dxz  x2-y2  fy3x2   fxyz   fyz2    fz3   fxz2   fzx2    fx3    tot
    1  0.000  0.001  0.000  0.000  0.000  0.000  0.000  0.000  0.000  0.000  0.000  0.000  0.000  0.000  0.000  0.000  0.001
    2  0.000  0.001  0.000  0.000  0.000  0.000  0.000  0.000  0.000  0.000  0.000  0.000  0.000  0.000  0.000  0.000  0.001
    3  0.000  0.022  0.001  0.007  0.000  0.000  0.000  0.000  0.001  0.000  0.000  0.000  0.000  0.000  0.000  0.000  0.031
    4  0.000  0.008  0.000  0.002  0.000  0.000  0.000  0.000  0.000  0.000  0.000  0.000  0.000  0.000  0.000  0.000  0.011
    5  0.000  0.022  0.001  0.007  0.000  0.000  0.000  0.000  0.001  0.000  0.000  0.000  0.000  0.000  0.000  0.000  0.031
    6  0.000  0.008  0.000  0.002  0.000  0.000  0.000  0.000  0.000  0.000  0.000  0.000  0.000  0.000  0.000  0.000  0.011
    7  0.000  0.054  0.023  0.001  0.000  0.001  0.001  0.000  0.000  0.000  0.000  0.000  0.000  0.000  0.000  0.000  0.081
    8  0.000  0.054  0.023  0.001  0.000  0.001  0.001  0.000  0.000  0.000  0.000  0.000  0.000  0.000  0.000  0.000  0.081
    9  0.001  0.000  0.000  0.002  0.000  0.000  0.000  0.001  0.000  0.000  0.000  0.000  0.000  0.000  0.000  0.000  0.003
   10  0.000  0.000  0.002  0.000  0.000  0.000  0.000  0.000  0.000  0.000  0.000  0.000  0.000  0.000  0.000  0.000  0.003
   11  0.000  0.000  0.000  0.000  0.000  0.000  0.000  0.001  0.000  0.000  0.000  0.000  0.000  0.000  0.000  0.000  0.002
   12  0.000  0.000  0.000  0.000  0.000  0.000  0.000  0.001  0.000  0.000  0.000  0.000  0.000  0.000  0.000  0.000  0.001
   13  0.000  0.000  0.005  0.000  0.000  0.000  0.000  0.003  0.000  0.000  0.000  0.000  0.000  0.000  0.000  0.000  0.009
   14  0.000  0.000  0.000  0.000  0.000  0.000  0.001  0.001  0.000  0.000  0.000  0.000  0.000  0.000  0.000  0.000  0.002
   15  0.000  0.000  0.009  0.000  0.000  0.152  0.012  0.001  0.001  0.000  0.000  0.000  0.002  0.000  0.003  0.000  0.180
   16  0.000  0.000  0.009  0.000  0.000  0.152  0.012  0.001  0.001  0.000  0.000  0.000  0.002  0.000  0.003  0.000  0.180
tot    0.002  0.170  0.073  0.024  0.002  0.307  0.027  0.009  0.005  0.001  0.000  0.001  0.004  0.000  0.006  0.000  0.630
```

The filled states of r²SCAN, per eV and atom, summed from VASP's projections with a Gaussian of standard deviation 0.15 eV, and the two spectra in barns per eV and atom, are below. Rows with next to no filled states are left out.

| Binding energy (eV) | F s | F p | S s | S p | S d | Cs s | Cs p | Cs d | Re s | Re p | Re d | Re f | At 1.5 keV | At 6 keV |
| --- | --- | --- | --- | --- | --- | --- | --- | --- | --- | --- | --- | --- | --- | --- |
| -0.4 | 0.000 | 0.000 | 0.000 | 0.001 | 0.000 | 0.000 | 0.000 | 0.000 | 0.000 | 0.000 | 0.001 | 0.000 | 25.6 | 0.793 |
| -0.2 | 0.000 | 0.000 | 0.000 | 0.015 | 0.000 | 0.000 | 0.001 | 0.000 | 0.000 | 0.001 | 0.016 | 0.001 | 92.2 | 2.86 |
| 0.0 | 0.000 | 0.000 | 0.000 | 0.072 | 0.002 | 0.001 | 0.003 | 0.001 | 0.000 | 0.005 | 0.082 | 0.003 | 203 | 6.34 |
| 0.2 | 0.000 | 0.001 | 0.000 | 0.125 | 0.003 | 0.001 | 0.006 | 0.003 | 0.000 | 0.009 | 0.152 | 0.005 | 279 | 8.73 |
| 0.4 | 0.000 | 0.001 | 0.000 | 0.090 | 0.003 | 0.001 | 0.005 | 0.002 | 0.000 | 0.007 | 0.117 | 0.004 | 239 | 7.48 |
| 0.6 | 0.000 | 0.000 | 0.000 | 0.021 | 0.001 | 0.000 | 0.001 | 0.001 | 0.000 | 0.002 | 0.028 | 0.001 | 131 | 4.03 |
| 0.8 | 0.000 | 0.000 | 0.000 | 0.010 | 0.000 | 0.000 | 0.000 | 0.000 | 0.000 | 0.000 | 0.003 | 0.000 | 70.2 | 1.87 |
| 1.0 | 0.000 | 0.001 | 0.000 | 0.089 | 0.000 | 0.000 | 0.001 | 0.001 | 0.000 | 0.001 | 0.011 | 0.002 | 101 | 2.16 |
| 1.2 | 0.000 | 0.003 | 0.001 | 0.302 | 0.000 | 0.000 | 0.006 | 0.003 | 0.000 | 0.004 | 0.029 | 0.007 | 179 | 3.65 |
| 1.4 | 0.000 | 0.006 | 0.001 | 0.442 | 0.000 | 0.000 | 0.012 | 0.005 | 0.000 | 0.005 | 0.030 | 0.010 | 225 | 4.63 |
| 1.6 | 0.000 | 0.005 | 0.001 | 0.334 | 0.001 | 0.001 | 0.011 | 0.004 | 0.000 | 0.006 | 0.020 | 0.007 | 213 | 4.73 |
| 1.8 | 0.000 | 0.002 | 0.001 | 0.161 | 0.001 | 0.000 | 0.005 | 0.002 | 0.001 | 0.009 | 0.025 | 0.002 | 194 | 5.18 |
| 2.0 | 0.000 | 0.001 | 0.001 | 0.116 | 0.001 | 0.000 | 0.006 | 0.001 | 0.004 | 0.019 | 0.056 | 0.000 | 216 | 6.78 |
| 2.2 | 0.000 | 0.003 | 0.001 | 0.140 | 0.001 | 0.001 | 0.010 | 0.001 | 0.008 | 0.031 | 0.087 | 0.000 | 253 | 8.28 |
| 2.4 | 0.000 | 0.012 | 0.001 | 0.219 | 0.001 | 0.001 | 0.015 | 0.002 | 0.003 | 0.035 | 0.040 | 0.001 | 280 | 8.87 |
| 2.6 | 0.000 | 0.030 | 0.003 | 0.335 | 0.002 | 0.001 | 0.021 | 0.003 | 0.001 | 0.044 | 0.052 | 0.001 | 306 | 9.25 |
| 2.8 | 0.000 | 0.040 | 0.002 | 0.277 | 0.002 | 0.001 | 0.017 | 0.002 | 0.000 | 0.031 | 0.087 | 0.000 | 304 | 8.93 |
| 3.0 | 0.000 | 0.146 | 0.001 | 0.098 | 0.001 | 0.001 | 0.016 | 0.002 | 0.001 | 0.010 | 0.042 | 0.000 | 302 | 8.59 |
| 3.2 | 0.000 | 0.784 | 0.002 | 0.041 | 0.000 | 0.003 | 0.050 | 0.007 | 0.006 | 0.003 | 0.055 | 0.001 | 396 | 11.1 |
| 3.4 | 0.000 | 1.095 | 0.002 | 0.081 | 0.001 | 0.003 | 0.061 | 0.010 | 0.020 | 0.004 | 0.159 | 0.003 | 563 | 16.3 |
| 3.6 | 0.000 | 0.375 | 0.004 | 0.152 | 0.003 | 0.001 | 0.024 | 0.005 | 0.024 | 0.005 | 0.245 | 0.004 | 728 | 21.9 |
| 3.8 | 0.000 | 0.055 | 0.009 | 0.305 | 0.007 | 0.001 | 0.015 | 0.003 | 0.022 | 0.008 | 0.334 | 0.005 | 905 | 27.9 |
| 4.0 | 0.000 | 0.025 | 0.015 | 0.416 | 0.010 | 0.001 | 0.024 | 0.003 | 0.039 | 0.007 | 0.481 | 0.006 | 1020 | 31.7 |
| 4.2 | 0.000 | 0.015 | 0.013 | 0.343 | 0.009 | 0.002 | 0.023 | 0.002 | 0.026 | 0.004 | 0.429 | 0.004 | 881 | 27.7 |
| 4.4 | 0.000 | 0.005 | 0.013 | 0.164 | 0.004 | 0.001 | 0.011 | 0.001 | 0.038 | 0.002 | 0.130 | 0.002 | 535 | 17.3 |
| 4.6 | 0.000 | 0.002 | 0.014 | 0.105 | 0.001 | 0.001 | 0.007 | 0.000 | 0.049 | 0.000 | 0.021 | 0.001 | 238 | 8.2 |
| 4.8 | 0.000 | 0.001 | 0.004 | 0.030 | 0.000 | 0.000 | 0.002 | 0.000 | 0.015 | 0.000 | 0.004 | 0.000 | 83.9 | 3.14 |
| 5.0 | 0.000 | 0.000 | 0.000 | 0.002 | 0.000 | 0.000 | 0.000 | 0.000 | 0.001 | 0.000 | 0.000 | 0.000 | 22.6 | 0.892 |
| 7.4 | 0.000 | 0.000 | 0.000 | 0.000 | 0.000 | 0.000 | 0.002 | 0.000 | 0.000 | 0.000 | 0.000 | 0.000 | 76.4 | 3.71 |
| 7.6 | 0.000 | 0.000 | 0.000 | 0.000 | 0.000 | 0.000 | 0.070 | 0.000 | 0.000 | 0.000 | 0.000 | 0.000 | 326 | 15.8 |
| 7.8 | 0.000 | 0.003 | 0.001 | 0.002 | 0.000 | 0.000 | 0.534 | 0.000 | 0.000 | 0.000 | 0.001 | 0.000 | 855 | 41.5 |
| 8.0 | 0.001 | 0.007 | 0.004 | 0.005 | 0.000 | 0.000 | 1.320 | 0.000 | 0.001 | 0.000 | 0.002 | 0.000 | 1440 | 70 |
| 8.2 | 0.001 | 0.009 | 0.006 | 0.007 | 0.000 | 0.001 | 1.484 | 0.000 | 0.001 | 0.000 | 0.003 | 0.000 | 1680 | 81.4 |
| 8.4 | 0.001 | 0.008 | 0.005 | 0.006 | 0.000 | 0.000 | 1.079 | 0.000 | 0.001 | 0.000 | 0.002 | 0.000 | 1540 | 74.8 |
| 8.6 | 0.001 | 0.008 | 0.006 | 0.005 | 0.000 | 0.000 | 0.912 | 0.000 | 0.001 | 0.000 | 0.002 | 0.000 | 1370 | 66.4 |
| 8.8 | 0.001 | 0.008 | 0.008 | 0.006 | 0.000 | 0.000 | 1.022 | 0.000 | 0.001 | 0.000 | 0.003 | 0.000 | 1280 | 62.2 |
| 9.0 | 0.001 | 0.009 | 0.008 | 0.006 | 0.000 | 0.001 | 0.919 | 0.000 | 0.001 | 0.001 | 0.003 | 0.000 | 1130 | 54.5 |
| 9.2 | 0.001 | 0.007 | 0.006 | 0.004 | 0.000 | 0.000 | 0.621 | 0.000 | 0.001 | 0.001 | 0.002 | 0.000 | 813 | 39.3 |
| 9.4 | 0.000 | 0.004 | 0.003 | 0.002 | 0.000 | 0.000 | 0.282 | 0.000 | 0.000 | 0.000 | 0.001 | 0.000 | 448 | 21.7 |
| 9.6 | 0.000 | 0.001 | 0.000 | 0.000 | 0.000 | 0.000 | 0.043 | 0.000 | 0.000 | 0.000 | 0.000 | 0.000 | 172 | 8.35 |
| 9.8 | 0.000 | 0.000 | 0.000 | 0.000 | 0.000 | 0.000 | 0.001 | 0.000 | 0.000 | 0.000 | 0.000 | 0.000 | 42.3 | 2.05 |
| 11.8 | 0.000 | 0.000 | 0.002 | 0.000 | 0.000 | 0.000 | 0.000 | 0.000 | 0.000 | 0.000 | 0.000 | 0.000 | 52.2 | 1.84 |
| 12.0 | 0.000 | 0.000 | 0.052 | 0.000 | 0.000 | 0.000 | 0.000 | 0.000 | 0.000 | 0.002 | 0.004 | 0.000 | 200 | 7.05 |
| 12.2 | 0.000 | 0.000 | 0.333 | 0.002 | 0.000 | 0.000 | 0.003 | 0.000 | 0.000 | 0.013 | 0.023 | 0.001 | 456 | 16.1 |
| 12.4 | 0.000 | 0.000 | 0.577 | 0.003 | 0.001 | 0.000 | 0.007 | 0.000 | 0.001 | 0.023 | 0.041 | 0.002 | 666 | 23.6 |
| 12.6 | 0.000 | 0.000 | 0.531 | 0.003 | 0.000 | 0.001 | 0.007 | 0.000 | 0.008 | 0.019 | 0.035 | 0.003 | 681 | 24.3 |
| 12.8 | 0.000 | 0.000 | 0.376 | 0.003 | 0.000 | 0.000 | 0.005 | 0.000 | 0.019 | 0.009 | 0.018 | 0.004 | 537 | 19.4 |
| 13.0 | 0.000 | 0.000 | 0.211 | 0.003 | 0.000 | 0.000 | 0.003 | 0.000 | 0.020 | 0.002 | 0.006 | 0.003 | 367 | 13.5 |
| 13.2 | 0.000 | 0.000 | 0.190 | 0.003 | 0.000 | 0.001 | 0.003 | 0.000 | 0.022 | 0.001 | 0.004 | 0.003 | 231 | 8.59 |
| 13.4 | 0.000 | 0.000 | 0.051 | 0.001 | 0.000 | 0.000 | 0.001 | 0.000 | 0.006 | 0.000 | 0.001 | 0.001 | 115 | 4.3 |
| 13.6 | 0.000 | 0.000 | 0.002 | 0.000 | 0.000 | 0.000 | 0.000 | 0.000 | 0.000 | 0.000 | 0.000 | 0.000 | 36.5 | 1.37 |
| 21.2 | 0.000 | 0.000 | 0.000 | 0.000 | 0.000 | 0.015 | 0.000 | 0.000 | 0.000 | 0.000 | 0.000 | 0.000 | 116 | 7.9 |
| 21.4 | 0.005 | 0.000 | 0.000 | 0.000 | 0.000 | 0.167 | 0.000 | 0.000 | 0.000 | 0.000 | 0.000 | 0.000 | 356 | 24.3 |
| 21.6 | 0.012 | 0.000 | 0.000 | 0.000 | 0.000 | 0.520 | 0.000 | 0.000 | 0.000 | 0.000 | 0.000 | 0.000 | 713 | 48.6 |
| 21.8 | 0.018 | 0.000 | 0.000 | 0.000 | 0.000 | 0.914 | 0.000 | 0.000 | 0.000 | 0.000 | 0.000 | 0.000 | 961 | 65.6 |
| 22.0 | 0.013 | 0.000 | 0.000 | 0.000 | 0.000 | 0.649 | 0.000 | 0.000 | 0.000 | 0.000 | 0.000 | 0.000 | 936 | 63.8 |
| 22.2 | 0.017 | 0.000 | 0.000 | 0.000 | 0.000 | 0.564 | 0.000 | 0.000 | 0.000 | 0.000 | 0.000 | 0.000 | 742 | 50.3 |
| 22.4 | 0.012 | 0.000 | 0.000 | 0.000 | 0.000 | 0.358 | 0.000 | 0.000 | 0.000 | 0.000 | 0.000 | 0.000 | 489 | 32.4 |
| 22.6 | 0.008 | 0.000 | 0.000 | 0.000 | 0.000 | 0.049 | 0.000 | 0.000 | 0.000 | 0.000 | 0.000 | 0.000 | 300 | 16.1 |
| 22.8 | 0.121 | 0.000 | 0.000 | 0.000 | 0.000 | 0.007 | 0.000 | 0.000 | 0.000 | 0.000 | 0.000 | 0.000 | 336 | 10.4 |
| 23.0 | 0.435 | 0.000 | 0.000 | 0.000 | 0.000 | 0.031 | 0.001 | 0.000 | 0.000 | 0.000 | 0.000 | 0.000 | 473 | 11.8 |
| 23.2 | 0.333 | 0.000 | 0.000 | 0.000 | 0.000 | 0.032 | 0.000 | 0.000 | 0.000 | 0.000 | 0.000 | 0.000 | 424 | 10.5 |
| 23.4 | 0.054 | 0.000 | 0.000 | 0.000 | 0.000 | 0.006 | 0.000 | 0.000 | 0.000 | 0.000 | 0.000 | 0.000 | 214 | 5.37 |
| 23.6 | 0.002 | 0.000 | 0.000 | 0.000 | 0.000 | 0.000 | 0.000 | 0.000 | 0.000 | 0.000 | 0.000 | 0.000 | 60.3 | 1.53 |

The peaks at 1.5 keV are below. A peak's place in LAK is the energy that has the same share of the electrons above it.

| Phase | Binding energy (eV) | In LAK (eV) | Height (b/eV per atom) | Made of |
| --- | --- | --- | --- | --- |
| S3 | 0.2 ± <0.1 | 0.2 | 279 | Re d 79%, S p 13% |
| S3 | 4.0 ± <0.1 | 4.0 | 1020 | Re d 78%, S p 14% |
| S3 | 8.2 ± <0.1 | 8.2 | 1680 | Cs p 99% |
| S3 | 12.5 ± 0.2 | 12.7 | 700 | S s 86% |
| S3 | 21.9 ± <0.1 | 21.9 | 980 | Cs s 98% |
| S3 | 23.1 ± 0.6 | 23.7 | 480 | F s 93% |

### Cs5Re3S7, a competing phase

In r²SCAN, on a 3×3×3 mesh, the highest filled level is at 3.8732 eV. The settings and the last cycles are below, and then, as a sample of VASP's projections, those of the highest filled band at the first k-point. The atoms are 14 S, 10 Cs, 6 Re, in that order.

```
ENCUT = 500
ISMEAR = 0
SIGMA = 0.03
METAGGA = R2SCAN
LORBIT = 1
RWIGS = 1.1 1.45 1.45

       N       E                     dE             d eps       ncg     rms          rms(c)
DAV:  10    -0.735799512846E+03    0.32822E-04   -0.24809E-04  4736   0.499E-02    0.173E-01
DAV:  11    -0.735799519310E+03   -0.64639E-05   -0.32383E-05  3320   0.231E-02
   1 F= -.73579952E+03 E0= -.73579952E+03  d E =-.153461E-21

band   132 # energy    3.87319582 # occ.  2.00000000
ion      s     py     pz     px    dxy    dyz    dz2    dxz  x2-y2  fy3x2   fxyz   fyz2    fz3   fxz2   fzx2    fx3    tot
    1  0.000  0.008  0.089  0.024  0.000  0.000  0.000  0.000  0.000  0.000  0.000  0.000  0.000  0.000  0.000  0.000  0.121
    2  0.000  0.008  0.011  0.021  0.000  0.000  0.000  0.000  0.000  0.000  0.000  0.000  0.000  0.000  0.000  0.000  0.040
    3  0.000  0.000  0.002  0.001  0.000  0.000  0.000  0.000  0.000  0.000  0.000  0.000  0.000  0.000  0.000  0.000  0.003
    4  0.000  0.005  0.000  0.016  0.000  0.000  0.000  0.000  0.000  0.000  0.000  0.000  0.000  0.000  0.000  0.000  0.022
    5  0.000  0.000  0.002  0.001  0.000  0.000  0.000  0.000  0.000  0.000  0.000  0.000  0.000  0.000  0.000  0.000  0.003
    6  0.000  0.028  0.011  0.000  0.000  0.000  0.000  0.000  0.000  0.000  0.000  0.000  0.000  0.000  0.000  0.000  0.039
    7  0.000  0.000  0.020  0.001  0.000  0.000  0.000  0.000  0.000  0.000  0.000  0.000  0.000  0.000  0.000  0.000  0.022
    8  0.000  0.000  0.010  0.001  0.000  0.000  0.000  0.000  0.000  0.000  0.000  0.000  0.000  0.000  0.000  0.000  0.012
    9  0.000  0.035  0.005  0.001  0.000  0.000  0.000  0.000  0.000  0.000  0.000  0.000  0.000  0.000  0.000  0.000  0.041
   10  0.000  0.001  0.003  0.002  0.000  0.000  0.000  0.000  0.000  0.000  0.000  0.000  0.000  0.000  0.000  0.000  0.005
   11  0.000  0.002  0.000  0.006  0.000  0.000  0.000  0.000  0.000  0.000  0.000  0.000  0.000  0.000  0.000  0.000  0.009
   12  0.000  0.001  0.003  0.002  0.000  0.000  0.000  0.000  0.000  0.000  0.000  0.000  0.000  0.000  0.000  0.000  0.005
   13  0.000  0.005  0.005  0.032  0.000  0.000  0.000  0.000  0.000  0.000  0.000  0.000  0.000  0.000  0.000  0.000  0.042
   14  0.000  0.004  0.040  0.012  0.000  0.000  0.000  0.000  0.000  0.000  0.000  0.000  0.000  0.000  0.000  0.000  0.056
   15  0.000  0.000  0.000  0.000  0.000  0.000  0.000  0.000  0.000  0.000  0.000  0.000  0.000  0.000  0.000  0.000  0.000
   16  0.000  0.000  0.000  0.000  0.000  0.000  0.000  0.000  0.000  0.000  0.000  0.000  0.000  0.000  0.000  0.000  0.001
   17  0.000  0.000  0.002  0.000  0.000  0.000  0.000  0.000  0.000  0.000  0.000  0.000  0.000  0.000  0.000  0.000  0.003
   18  0.000  0.001  0.000  0.002  0.001  0.001  0.000  0.003  0.000  0.000  0.000  0.000  0.000  0.000  0.000  0.000  0.007
   19  0.000  0.000  0.000  0.000  0.000  0.000  0.000  0.000  0.000  0.000  0.000  0.000  0.000  0.000  0.000  0.000  0.001
   20  0.000  0.000  0.000  0.000  0.000  0.000  0.000  0.000  0.000  0.000  0.000  0.000  0.000  0.000  0.000  0.000  0.001
   21  0.000  0.000  0.000  0.000  0.000  0.000  0.000  0.000  0.000  0.000  0.000  0.000  0.000  0.000  0.000  0.000  0.001
   22  0.000  0.000  0.000  0.000  0.000  0.000  0.000  0.000  0.000  0.000  0.000  0.000  0.000  0.000  0.000  0.000  0.001
   23  0.000  0.000  0.000  0.000  0.000  0.000  0.000  0.000  0.000  0.000  0.000  0.000  0.000  0.000  0.000  0.000  0.002
   24  0.000  0.000  0.000  0.000  0.000  0.000  0.000  0.000  0.000  0.000  0.000  0.000  0.000  0.000  0.000  0.000  0.001
   25  0.000  0.000  0.000  0.000  0.003  0.000  0.009  0.001  0.001  0.000  0.000  0.000  0.000  0.001  0.000  0.000  0.017
   26  0.000  0.000  0.000  0.000  0.027  0.000  0.001  0.007  0.001  0.000  0.000  0.000  0.000  0.000  0.000  0.001  0.036
   27  0.000  0.000  0.000  0.000  0.011  0.006  0.001  0.001  0.016  0.000  0.000  0.000  0.000  0.000  0.000  0.001  0.036
   28  0.000  0.000  0.000  0.000  0.007  0.005  0.003  0.001  0.009  0.000  0.000  0.000  0.000  0.000  0.000  0.001  0.026
   29  0.000  0.000  0.000  0.000  0.016  0.000  0.003  0.006  0.001  0.000  0.000  0.000  0.000  0.000  0.000  0.001  0.026
   30  0.000  0.000  0.000  0.000  0.002  0.001  0.014  0.001  0.001  0.000  0.000  0.000  0.000  0.000  0.000  0.000  0.020
tot    0.001  0.099  0.205  0.121  0.068  0.014  0.032  0.022  0.029  0.000  0.001  0.001  0.000  0.002  0.000  0.003  0.599
```

In LAK, on a 3×3×3 mesh, the highest filled level is at 3.9182 eV. The settings and the last cycles are below, and then, as a sample of VASP's projections, those of the highest filled band at the first k-point. The atoms are 14 S, 10 Cs, 6 Re, in that order.

```
ENCUT = 500
ISMEAR = 0
SIGMA = 0.03
METAGGA = LAK
LORBIT = 1
RWIGS = 1.1 1.45 1.45

       N       E                     dE             d eps       ncg     rms          rms(c)
DAV:   4     0.564434872247E+03    0.43330E-06   -0.94176E-07  2840   0.509E-03    0.157E-02
DAV:   5     0.564434872247E+03   -0.45839E-09   -0.38737E-07  2640   0.341E-03
   1 F= 0.56443487E+03 E0= 0.56443487E+03  d E =-.244662E-21

band   132 # energy    3.91816672 # occ.  2.00000000
ion      s     py     pz     px    dxy    dyz    dz2    dxz  x2-y2  fy3x2   fxyz   fyz2    fz3   fxz2   fzx2    fx3    tot
    1  0.000  0.008  0.091  0.024  0.000  0.000  0.000  0.000  0.000  0.000  0.000  0.000  0.000  0.000  0.000  0.000  0.123
    2  0.000  0.008  0.010  0.021  0.000  0.000  0.000  0.000  0.000  0.000  0.000  0.000  0.000  0.000  0.000  0.000  0.039
    3  0.000  0.000  0.002  0.001  0.000  0.000  0.000  0.000  0.000  0.000  0.000  0.000  0.000  0.000  0.000  0.000  0.003
    4  0.000  0.005  0.000  0.016  0.000  0.000  0.000  0.000  0.000  0.000  0.000  0.000  0.000  0.000  0.000  0.000  0.022
    5  0.000  0.000  0.002  0.001  0.000  0.000  0.000  0.000  0.000  0.000  0.000  0.000  0.000  0.000  0.000  0.000  0.003
    6  0.000  0.027  0.011  0.000  0.000  0.000  0.000  0.000  0.000  0.000  0.000  0.000  0.000  0.000  0.000  0.000  0.038
    7  0.000  0.000  0.020  0.001  0.000  0.000  0.000  0.000  0.000  0.000  0.000  0.000  0.000  0.000  0.000  0.000  0.022
    8  0.000  0.000  0.010  0.002  0.000  0.000  0.000  0.000  0.000  0.000  0.000  0.000  0.000  0.000  0.000  0.000  0.013
    9  0.000  0.035  0.004  0.001  0.000  0.000  0.000  0.000  0.000  0.000  0.000  0.000  0.000  0.000  0.000  0.000  0.040
   10  0.000  0.001  0.003  0.002  0.000  0.000  0.000  0.000  0.000  0.000  0.000  0.000  0.000  0.000  0.000  0.000  0.005
   11  0.000  0.002  0.000  0.006  0.000  0.000  0.000  0.000  0.000  0.000  0.000  0.000  0.000  0.000  0.000  0.000  0.009
   12  0.000  0.001  0.003  0.002  0.000  0.000  0.000  0.000  0.000  0.000  0.000  0.000  0.000  0.000  0.000  0.000  0.005
   13  0.000  0.005  0.004  0.032  0.000  0.000  0.000  0.000  0.000  0.000  0.000  0.000  0.000  0.000  0.000  0.000  0.041
   14  0.000  0.004  0.040  0.011  0.000  0.000  0.000  0.000  0.000  0.000  0.000  0.000  0.000  0.000  0.000  0.000  0.055
   15  0.000  0.000  0.000  0.000  0.000  0.000  0.000  0.000  0.000  0.000  0.000  0.000  0.000  0.000  0.000  0.000  0.000
   16  0.000  0.000  0.000  0.000  0.000  0.000  0.000  0.000  0.000  0.000  0.000  0.000  0.000  0.000  0.000  0.000  0.001
   17  0.000  0.000  0.002  0.000  0.000  0.000  0.000  0.000  0.000  0.000  0.000  0.000  0.000  0.000  0.000  0.000  0.003
   18  0.000  0.001  0.000  0.002  0.001  0.001  0.000  0.002  0.000  0.000  0.000  0.000  0.000  0.000  0.000  0.000  0.006
   19  0.000  0.000  0.000  0.000  0.000  0.000  0.000  0.000  0.000  0.000  0.000  0.000  0.000  0.000  0.000  0.000  0.001
   20  0.000  0.000  0.000  0.000  0.000  0.000  0.000  0.000  0.000  0.000  0.000  0.000  0.000  0.000  0.000  0.000  0.001
   21  0.000  0.000  0.000  0.000  0.000  0.000  0.000  0.000  0.000  0.000  0.000  0.000  0.000  0.000  0.000  0.000  0.001
   22  0.000  0.000  0.000  0.000  0.000  0.000  0.000  0.000  0.000  0.000  0.000  0.000  0.000  0.000  0.000  0.000  0.001
   23  0.000  0.000  0.000  0.000  0.000  0.000  0.000  0.000  0.000  0.000  0.000  0.000  0.000  0.000  0.000  0.000  0.001
   24  0.000  0.000  0.000  0.000  0.000  0.000  0.000  0.000  0.000  0.000  0.000  0.000  0.000  0.000  0.000  0.000  0.001
   25  0.000  0.000  0.000  0.000  0.003  0.000  0.010  0.001  0.001  0.000  0.000  0.001  0.000  0.001  0.000  0.000  0.018
   26  0.000  0.000  0.000  0.000  0.028  0.000  0.001  0.007  0.001  0.000  0.000  0.000  0.000  0.000  0.000  0.001  0.037
   27  0.000  0.000  0.000  0.000  0.012  0.006  0.001  0.001  0.017  0.000  0.000  0.000  0.000  0.000  0.000  0.001  0.038
   28  0.000  0.000  0.000  0.000  0.007  0.006  0.003  0.001  0.009  0.000  0.000  0.000  0.000  0.000  0.000  0.001  0.027
   29  0.000  0.000  0.000  0.000  0.016  0.000  0.003  0.006  0.001  0.000  0.000  0.000  0.000  0.000  0.000  0.001  0.027
   30  0.000  0.000  0.000  0.000  0.002  0.001  0.014  0.001  0.001  0.000  0.000  0.000  0.000  0.000  0.000  0.000  0.021
tot    0.001  0.098  0.204  0.121  0.070  0.015  0.033  0.022  0.030  0.000  0.001  0.001  0.000  0.002  0.000  0.003  0.601
```

The filled states of r²SCAN, per eV and atom, summed from VASP's projections with a Gaussian of standard deviation 0.15 eV, and the two spectra in barns per eV and atom, are below. Rows with next to no filled states are left out.

| Binding energy (eV) | S s | S p | S d | Cs s | Cs p | Cs d | Re s | Re p | Re d | Re f | At 1.5 keV | At 6 keV |
| --- | --- | --- | --- | --- | --- | --- | --- | --- | --- | --- | --- | --- |
| -0.4 | 0.000 | 0.002 | 0.000 | 0.000 | 0.000 | 0.000 | 0.000 | 0.000 | 0.001 | 0.000 | 41.8 | 1.12 |
| -0.2 | 0.000 | 0.052 | 0.000 | 0.000 | 0.001 | 0.001 | 0.000 | 0.000 | 0.023 | 0.001 | 145 | 3.93 |
| 0.0 | 0.000 | 0.243 | 0.001 | 0.001 | 0.008 | 0.006 | 0.000 | 0.002 | 0.103 | 0.005 | 319 | 8.69 |
| 0.2 | 0.001 | 0.391 | 0.002 | 0.002 | 0.016 | 0.010 | 0.001 | 0.008 | 0.150 | 0.011 | 495 | 13.7 |
| 0.4 | 0.002 | 0.474 | 0.003 | 0.004 | 0.019 | 0.011 | 0.001 | 0.009 | 0.191 | 0.014 | 602 | 16.9 |
| 0.6 | 0.002 | 0.420 | 0.005 | 0.004 | 0.015 | 0.009 | 0.001 | 0.007 | 0.251 | 0.013 | 564 | 16.2 |
| 0.8 | 0.001 | 0.140 | 0.002 | 0.001 | 0.005 | 0.003 | 0.000 | 0.006 | 0.122 | 0.005 | 374 | 11.1 |
| 1.0 | 0.001 | 0.064 | 0.001 | 0.000 | 0.003 | 0.001 | 0.000 | 0.019 | 0.016 | 0.002 | 179 | 5.65 |
| 1.2 | 0.001 | 0.049 | 0.000 | 0.000 | 0.002 | 0.001 | 0.000 | 0.017 | 0.003 | 0.001 | 94.6 | 3.18 |
| 1.4 | 0.001 | 0.040 | 0.000 | 0.000 | 0.002 | 0.001 | 0.000 | 0.006 | 0.013 | 0.000 | 114 | 3.63 |
| 1.6 | 0.002 | 0.156 | 0.002 | 0.000 | 0.006 | 0.002 | 0.002 | 0.015 | 0.063 | 0.001 | 197 | 6.02 |
| 1.8 | 0.002 | 0.151 | 0.002 | 0.001 | 0.006 | 0.002 | 0.002 | 0.014 | 0.071 | 0.001 | 330 | 10.2 |
| 2.0 | 0.002 | 0.090 | 0.003 | 0.000 | 0.004 | 0.001 | 0.001 | 0.003 | 0.183 | 0.003 | 579 | 18.1 |
| 2.2 | 0.004 | 0.204 | 0.008 | 0.001 | 0.011 | 0.003 | 0.002 | 0.004 | 0.528 | 0.008 | 827 | 26 |
| 2.4 | 0.005 | 0.228 | 0.006 | 0.001 | 0.013 | 0.003 | 0.006 | 0.014 | 0.374 | 0.006 | 807 | 25.4 |
| 2.6 | 0.004 | 0.298 | 0.003 | 0.001 | 0.014 | 0.003 | 0.006 | 0.031 | 0.124 | 0.006 | 619 | 19.2 |
| 2.8 | 0.006 | 0.388 | 0.004 | 0.001 | 0.015 | 0.003 | 0.006 | 0.045 | 0.105 | 0.012 | 525 | 16.1 |
| 3.0 | 0.008 | 0.268 | 0.003 | 0.001 | 0.009 | 0.002 | 0.006 | 0.024 | 0.211 | 0.011 | 517 | 15.9 |
| 3.2 | 0.006 | 0.136 | 0.002 | 0.000 | 0.005 | 0.001 | 0.004 | 0.005 | 0.215 | 0.005 | 471 | 14.5 |
| 3.4 | 0.002 | 0.140 | 0.002 | 0.000 | 0.004 | 0.001 | 0.001 | 0.019 | 0.093 | 0.003 | 410 | 12.6 |
| 3.6 | 0.002 | 0.325 | 0.005 | 0.000 | 0.008 | 0.001 | 0.000 | 0.046 | 0.155 | 0.005 | 371 | 11.4 |
| 3.8 | 0.001 | 0.172 | 0.003 | 0.000 | 0.004 | 0.001 | 0.000 | 0.021 | 0.092 | 0.003 | 267 | 8.16 |
| 4.0 | 0.000 | 0.019 | 0.000 | 0.000 | 0.001 | 0.000 | 0.000 | 0.002 | 0.011 | 0.000 | 144 | 4.45 |
| 4.2 | 0.000 | 0.028 | 0.001 | 0.000 | 0.003 | 0.000 | 0.000 | 0.006 | 0.018 | 0.000 | 123 | 4.02 |
| 4.4 | 0.000 | 0.116 | 0.003 | 0.001 | 0.012 | 0.000 | 0.000 | 0.025 | 0.071 | 0.001 | 176 | 5.84 |
| 4.6 | 0.000 | 0.127 | 0.003 | 0.001 | 0.011 | 0.001 | 0.000 | 0.027 | 0.076 | 0.001 | 185 | 6.14 |
| 4.8 | 0.001 | 0.034 | 0.001 | 0.000 | 0.003 | 0.000 | 0.000 | 0.006 | 0.022 | 0.000 | 156 | 5.04 |
| 5.0 | 0.008 | 0.037 | 0.000 | 0.000 | 0.003 | 0.000 | 0.001 | 0.001 | 0.046 | 0.002 | 198 | 6.2 |
| 5.2 | 0.021 | 0.103 | 0.001 | 0.000 | 0.008 | 0.000 | 0.001 | 0.001 | 0.129 | 0.005 | 331 | 10.3 |
| 5.4 | 0.018 | 0.132 | 0.003 | 0.000 | 0.014 | 0.000 | 0.001 | 0.006 | 0.212 | 0.005 | 459 | 14.6 |
| 5.6 | 0.013 | 0.121 | 0.004 | 0.000 | 0.014 | 0.000 | 0.008 | 0.009 | 0.221 | 0.004 | 511 | 17 |
| 5.8 | 0.022 | 0.122 | 0.004 | 0.000 | 0.014 | 0.000 | 0.056 | 0.014 | 0.151 | 0.002 | 515 | 18.3 |
| 6.0 | 0.027 | 0.171 | 0.007 | 0.000 | 0.019 | 0.000 | 0.093 | 0.016 | 0.187 | 0.002 | 485 | 18.1 |
| 6.2 | 0.015 | 0.097 | 0.004 | 0.000 | 0.012 | 0.000 | 0.063 | 0.013 | 0.116 | 0.001 | 372 | 14.5 |
| 6.4 | 0.014 | 0.032 | 0.001 | 0.000 | 0.007 | 0.000 | 0.049 | 0.017 | 0.043 | 0.000 | 215 | 8.88 |
| 6.6 | 0.005 | 0.007 | 0.000 | 0.000 | 0.002 | 0.000 | 0.016 | 0.006 | 0.010 | 0.000 | 91.9 | 4.06 |
| 6.8 | 0.000 | 0.000 | 0.000 | 0.000 | 0.000 | 0.000 | 0.001 | 0.000 | 0.001 | 0.000 | 27.1 | 1.26 |
| 7.6 | 0.000 | 0.000 | 0.000 | 0.000 | 0.013 | 0.000 | 0.000 | 0.000 | 0.000 | 0.000 | 102 | 4.95 |
| 7.8 | 0.002 | 0.002 | 0.000 | 0.000 | 0.171 | 0.000 | 0.000 | 0.000 | 0.001 | 0.000 | 289 | 14 |
| 8.0 | 0.004 | 0.004 | 0.000 | 0.000 | 0.438 | 0.000 | 0.001 | 0.000 | 0.002 | 0.000 | 554 | 26.9 |
| 8.2 | 0.008 | 0.003 | 0.000 | 0.000 | 0.548 | 0.000 | 0.001 | 0.000 | 0.002 | 0.000 | 876 | 42.4 |
| 8.4 | 0.017 | 0.006 | 0.000 | 0.000 | 0.960 | 0.000 | 0.002 | 0.000 | 0.003 | 0.000 | 1260 | 60.7 |
| 8.6 | 0.022 | 0.012 | 0.000 | 0.000 | 1.281 | 0.000 | 0.004 | 0.001 | 0.006 | 0.000 | 1530 | 74 |
| 8.8 | 0.017 | 0.015 | 0.000 | 0.000 | 1.265 | 0.000 | 0.003 | 0.001 | 0.006 | 0.000 | 1500 | 72.5 |
| 9.0 | 0.010 | 0.009 | 0.000 | 0.001 | 0.783 | 0.000 | 0.002 | 0.001 | 0.004 | 0.000 | 1250 | 60.6 |
| 9.2 | 0.013 | 0.006 | 0.000 | 0.001 | 0.761 | 0.000 | 0.001 | 0.001 | 0.003 | 0.000 | 1030 | 49.8 |
| 9.4 | 0.012 | 0.005 | 0.000 | 0.001 | 0.697 | 0.000 | 0.001 | 0.001 | 0.002 | 0.000 | 801 | 38.8 |
| 9.6 | 0.004 | 0.002 | 0.000 | 0.000 | 0.311 | 0.000 | 0.000 | 0.000 | 0.001 | 0.000 | 485 | 23.5 |
| 9.8 | 0.001 | 0.001 | 0.000 | 0.000 | 0.071 | 0.000 | 0.000 | 0.000 | 0.000 | 0.000 | 203 | 9.85 |
| 10.0 | 0.000 | 0.000 | 0.000 | 0.000 | 0.005 | 0.000 | 0.000 | 0.000 | 0.000 | 0.000 | 56.3 | 2.73 |
| 11.0 | 0.005 | 0.000 | 0.000 | 0.000 | 0.000 | 0.000 | 0.000 | 0.000 | 0.000 | 0.000 | 88.2 | 3.16 |
| 11.2 | 0.115 | 0.000 | 0.000 | 0.000 | 0.008 | 0.000 | 0.001 | 0.002 | 0.004 | 0.000 | 275 | 9.86 |
| 11.4 | 0.488 | 0.002 | 0.000 | 0.001 | 0.034 | 0.000 | 0.006 | 0.007 | 0.018 | 0.001 | 477 | 17.1 |
| 11.6 | 0.442 | 0.002 | 0.000 | 0.001 | 0.032 | 0.000 | 0.006 | 0.006 | 0.016 | 0.001 | 464 | 16.7 |
| 11.8 | 0.099 | 0.000 | 0.000 | 0.000 | 0.008 | 0.000 | 0.001 | 0.001 | 0.003 | 0.000 | 255 | 9.15 |
| 12.0 | 0.006 | 0.000 | 0.000 | 0.000 | 0.000 | 0.000 | 0.000 | 0.000 | 0.000 | 0.000 | 79.4 | 2.86 |
| 13.0 | 0.012 | 0.000 | 0.000 | 0.000 | 0.000 | 0.000 | 0.000 | 0.001 | 0.001 | 0.000 | 94.4 | 3.37 |
| 13.2 | 0.152 | 0.001 | 0.000 | 0.000 | 0.001 | 0.000 | 0.000 | 0.009 | 0.011 | 0.002 | 248 | 8.85 |
| 13.4 | 0.345 | 0.003 | 0.000 | 0.000 | 0.002 | 0.000 | 0.001 | 0.020 | 0.026 | 0.004 | 410 | 14.7 |
| 13.6 | 0.324 | 0.005 | 0.000 | 0.000 | 0.002 | 0.000 | 0.011 | 0.016 | 0.026 | 0.003 | 492 | 17.8 |
| 13.8 | 0.413 | 0.007 | 0.000 | 0.000 | 0.003 | 0.000 | 0.023 | 0.020 | 0.032 | 0.003 | 447 | 16.3 |
| 14.0 | 0.147 | 0.003 | 0.000 | 0.000 | 0.001 | 0.000 | 0.008 | 0.007 | 0.011 | 0.001 | 274 | 10 |
| 14.2 | 0.010 | 0.000 | 0.000 | 0.000 | 0.000 | 0.000 | 0.001 | 0.000 | 0.001 | 0.000 | 107 | 3.95 |
| 14.4 | 0.005 | 0.000 | 0.000 | 0.000 | 0.000 | 0.000 | 0.001 | 0.000 | 0.000 | 0.000 | 51.8 | 1.99 |
| 14.6 | 0.052 | 0.002 | 0.000 | 0.000 | 0.000 | 0.000 | 0.012 | 0.000 | 0.002 | 0.000 | 72.4 | 2.86 |
| 14.8 | 0.089 | 0.003 | 0.000 | 0.000 | 0.001 | 0.000 | 0.021 | 0.000 | 0.004 | 0.000 | 84.4 | 3.35 |
| 15.0 | 0.025 | 0.001 | 0.000 | 0.000 | 0.000 | 0.000 | 0.006 | 0.000 | 0.001 | 0.000 | 54.7 | 2.17 |
| 15.2 | 0.001 | 0.000 | 0.000 | 0.000 | 0.000 | 0.000 | 0.000 | 0.000 | 0.000 | 0.000 | 19.2 | 0.759 |
| 21.2 | 0.000 | 0.000 | 0.000 | 0.014 | 0.000 | 0.000 | 0.000 | 0.000 | 0.000 | 0.000 | 55.4 | 3.85 |
| 21.4 | 0.000 | 0.000 | 0.000 | 0.108 | 0.000 | 0.000 | 0.000 | 0.000 | 0.000 | 0.000 | 115 | 7.98 |
| 21.6 | 0.000 | 0.000 | 0.000 | 0.140 | 0.000 | 0.000 | 0.000 | 0.000 | 0.000 | 0.000 | 154 | 10.7 |
| 21.8 | 0.000 | 0.000 | 0.000 | 0.045 | 0.000 | 0.000 | 0.000 | 0.000 | 0.000 | 0.000 | 242 | 16.8 |
| 22.0 | 0.000 | 0.000 | 0.000 | 0.243 | 0.000 | 0.000 | 0.000 | 0.000 | 0.000 | 0.000 | 544 | 37.7 |
| 22.2 | 0.000 | 0.000 | 0.000 | 0.907 | 0.000 | 0.000 | 0.000 | 0.000 | 0.000 | 0.000 | 939 | 65.2 |
| 22.4 | 0.000 | 0.000 | 0.000 | 1.008 | 0.000 | 0.000 | 0.000 | 0.000 | 0.000 | 0.000 | 1000 | 69.7 |
| 22.6 | 0.000 | 0.000 | 0.000 | 0.419 | 0.000 | 0.000 | 0.000 | 0.000 | 0.000 | 0.000 | 654 | 45.4 |
| 22.8 | 0.000 | 0.000 | 0.000 | 0.056 | 0.000 | 0.000 | 0.000 | 0.000 | 0.000 | 0.000 | 259 | 18 |
| 23.0 | 0.000 | 0.000 | 0.000 | 0.002 | 0.000 | 0.000 | 0.000 | 0.000 | 0.000 | 0.000 | 61.7 | 4.28 |

The peaks at 1.5 keV are below. A peak's place in LAK is the energy that has the same share of the electrons above it.

| Phase | Binding energy (eV) | In LAK (eV) | Height (b/eV per atom) | Made of |
| --- | --- | --- | --- | --- |
| Cs5Re3S7 | 0.5 ± <0.1 | 0.5 | 606 | Re d 63%, S p 26% |
| Cs5Re3S7 | 2.3 ± <0.1 | 2.3 | 855 | Re d 84%, S p 10% |
| Cs5Re3S7 | 5.7 ± <0.1 | 5.7 | 515 | Re d 73%, S p 10% |
| Cs5Re3S7 | 8.7 ± 0.1 | 8.6 | 1560 | Cs p 97% |
| Cs5Re3S7 | 11.5 ± 0.2 | 11.7 | 506 | S s 86% |
| Cs5Re3S7 | 13.6 ± 0.2 | 13.8 | 492 | S s 83%, Re d 10% |
| Cs5Re3S7 | 22.3 ± 0.1 | 22.2 | 1030 | Cs s 100% |

### CsF, a competing phase

In r²SCAN, on a 8×8×8 mesh, the highest filled level is at -0.1507 eV. The settings and the last cycles are below, and then, as a sample of VASP's projections, those of the highest filled band at the first k-point. The atoms are 1 F, 1 Cs, in that order.

```
ENCUT = 500
ISMEAR = 0
SIGMA = 0.03
METAGGA = R2SCAN
LORBIT = 1
RWIGS = 0.85 1.45

       N       E                     dE             d eps       ncg     rms          rms(c)
DAV:   7    -0.355194844083E+02    0.21452E-05   -0.91480E-07   952   0.120E-02    0.399E-03
DAV:   8    -0.355194841057E+02    0.30252E-06   -0.17929E-07   744   0.835E-03
   1 F= -.35519484E+02 E0= -.35519484E+02  d E =-.330097E-19

band     8 # energy   -0.56469994 # occ.  2.00000000
ion      s     py     pz     px    dxy    dyz    dz2    dxz  x2-y2  fy3x2   fxyz   fyz2    fz3   fxz2   fzx2    fx3    tot
    1  0.000  0.359  0.000  0.354  0.000  0.000  0.000  0.000  0.000  0.000  0.000  0.000  0.000  0.000  0.000  0.000  0.714
    2  0.000  0.020  0.000  0.020  0.000  0.000  0.000  0.000  0.000  0.001  0.000  0.001  0.000  0.001  0.000  0.001  0.044
tot    0.000  0.379  0.000  0.374  0.000  0.000  0.000  0.000  0.000  0.001  0.000  0.001  0.000  0.001  0.000  0.001  0.757
```

In LAK, on a 8×8×8 mesh, the highest filled level is at -0.1297 eV. The settings and the last cycles are below, and then, as a sample of VASP's projections, those of the highest filled band at the first k-point. The atoms are 1 F, 1 Cs, in that order.

```
ENCUT = 500
ISMEAR = 0
SIGMA = 0.03
METAGGA = LAK
LORBIT = 1
RWIGS = 0.85 1.45

       N       E                     dE             d eps       ncg     rms          rms(c)
DAV:   7     0.277886149724E+02    0.29586E-04   -0.68219E-05  1256   0.763E-02    0.885E-03
DAV:   8     0.277886149672E+02   -0.52451E-08   -0.11012E-06  1152   0.125E-02
   1 F= 0.27788615E+02 E0= 0.27788615E+02  d E =-.108898E-16

band     8 # energy   -0.55329063 # occ.  2.00000000
ion      s     py     pz     px    dxy    dyz    dz2    dxz  x2-y2  fy3x2   fxyz   fyz2    fz3   fxz2   fzx2    fx3    tot
    1  0.000  0.125  0.479  0.108  0.000  0.000  0.000  0.000  0.000  0.000  0.000  0.000  0.000  0.000  0.000  0.000  0.712
    2  0.000  0.007  0.028  0.006  0.000  0.000  0.000  0.000  0.000  0.000  0.000  0.000  0.002  0.000  0.000  0.000  0.045
tot    0.000  0.133  0.506  0.114  0.000  0.000  0.000  0.000  0.000  0.000  0.000  0.000  0.002  0.000  0.000  0.000  0.757
```

The filled states of r²SCAN, per eV and atom, summed from VASP's projections with a Gaussian of standard deviation 0.15 eV, and the two spectra in barns per eV and atom, are below. Rows with next to no filled states are left out.

| Binding energy (eV) | F s | F p | Cs s | Cs p | Cs d | Cs f | At 1.5 keV | At 6 keV |
| --- | --- | --- | --- | --- | --- | --- | --- | --- |
| -0.4 | 0.000 | 0.002 | 0.000 | 0.000 | 0.000 | 0.000 | 18.8 | 0.526 |
| -0.2 | 0.000 | 0.065 | 0.000 | 0.009 | 0.000 | 0.000 | 84.8 | 2.32 |
| 0.0 | 0.000 | 0.572 | 0.000 | 0.069 | 0.001 | 0.001 | 237 | 6.28 |
| 0.2 | 0.000 | 1.737 | 0.001 | 0.180 | 0.005 | 0.003 | 432 | 10.8 |
| 0.4 | 0.000 | 2.445 | 0.004 | 0.193 | 0.013 | 0.005 | 548 | 12.6 |
| 0.6 | 0.001 | 2.573 | 0.010 | 0.115 | 0.024 | 0.004 | 525 | 10.7 |
| 0.8 | 0.000 | 2.242 | 0.013 | 0.044 | 0.027 | 0.002 | 386 | 6.9 |
| 1.0 | 0.000 | 0.732 | 0.005 | 0.008 | 0.009 | 0.001 | 201 | 3.24 |
| 1.2 | 0.000 | 0.055 | 0.000 | 0.000 | 0.001 | 0.000 | 66.8 | 1.01 |
| 1.4 | 0.000 | 0.001 | 0.000 | 0.000 | 0.000 | 0.000 | 13.2 | 0.193 |
| 4.4 | 0.000 | 0.000 | 0.000 | 0.001 | 0.000 | 0.000 | 61.3 | 2.98 |
| 4.6 | 0.000 | 0.000 | 0.000 | 0.034 | 0.000 | 0.000 | 321 | 15.6 |
| 4.8 | 0.000 | 0.005 | 0.000 | 0.467 | 0.000 | 0.000 | 1010 | 48.9 |
| 5.0 | 0.001 | 0.024 | 0.000 | 1.719 | 0.000 | 0.000 | 1960 | 95.4 |
| 5.2 | 0.003 | 0.044 | 0.001 | 2.331 | 0.001 | 0.000 | 2580 | 125 |
| 5.4 | 0.004 | 0.053 | 0.001 | 1.961 | 0.001 | 0.000 | 2570 | 125 |
| 5.6 | 0.007 | 0.049 | 0.001 | 1.661 | 0.001 | 0.000 | 2230 | 108 |
| 5.8 | 0.009 | 0.043 | 0.001 | 1.419 | 0.001 | 0.000 | 1780 | 86.1 |
| 6.0 | 0.005 | 0.035 | 0.000 | 0.910 | 0.000 | 0.000 | 1210 | 58.5 |
| 6.2 | 0.001 | 0.019 | 0.000 | 0.364 | 0.000 | 0.000 | 639 | 30.9 |
| 6.4 | 0.000 | 0.005 | 0.000 | 0.086 | 0.000 | 0.000 | 248 | 12 |
| 6.6 | 0.000 | 0.000 | 0.000 | 0.007 | 0.000 | 0.000 | 67.6 | 3.27 |
| 18.2 | 0.000 | 0.000 | 0.001 | 0.000 | 0.000 | 0.000 | 132 | 8.82 |
| 18.4 | 0.006 | 0.000 | 0.082 | 0.000 | 0.000 | 0.000 | 588 | 39.4 |
| 18.6 | 0.049 | 0.000 | 0.984 | 0.000 | 0.000 | 0.000 | 1430 | 96.2 |
| 18.8 | 0.082 | 0.001 | 2.217 | 0.000 | 0.000 | 0.000 | 1900 | 128 |
| 19.0 | 0.026 | 0.000 | 0.917 | 0.000 | 0.000 | 0.000 | 1380 | 93.5 |
| 19.2 | 0.002 | 0.000 | 0.068 | 0.000 | 0.000 | 0.000 | 549 | 37.2 |
| 19.4 | 0.000 | 0.000 | 0.001 | 0.000 | 0.000 | 0.000 | 129 | 8.28 |
| 19.6 | 0.001 | 0.000 | 0.000 | 0.000 | 0.000 | 0.000 | 112 | 3.11 |
| 19.8 | 0.045 | 0.000 | 0.001 | 0.000 | 0.000 | 0.000 | 479 | 10.7 |
| 20.0 | 0.684 | 0.000 | 0.013 | 0.001 | 0.000 | 0.000 | 1290 | 28.9 |
| 20.2 | 1.931 | 0.000 | 0.058 | 0.002 | 0.001 | 0.000 | 1910 | 43.3 |
| 20.4 | 1.123 | 0.000 | 0.060 | 0.001 | 0.000 | 0.000 | 1580 | 36.4 |
| 20.6 | 0.164 | 0.000 | 0.016 | 0.000 | 0.000 | 0.000 | 736 | 17.3 |
| 20.8 | 0.007 | 0.000 | 0.001 | 0.000 | 0.000 | 0.000 | 195 | 4.68 |

The peaks at 1.5 keV are below. A peak's place in LAK is the energy that has the same share of the electrons above it.

| Phase | Binding energy (eV) | In LAK (eV) | Height (b/eV per atom) | Made of |
| --- | --- | --- | --- | --- |
| CsF | 0.5 ± <0.1 | 0.5 | 554 | F p 61%, Cs p 33% |
| CsF | 5.3 ± 0.1 | 5.2 | 2640 | Cs p 99% |
| CsF | 18.8 ± <0.1 | 18.8 | 1900 | Cs s 96% |
| CsF | 20.2 ± 0.6 | 20.8 | 1910 | F s 97% |

### Cs2Re3S6, a competing phase

In r²SCAN, on a 3×3×3 mesh, the highest filled level is at 5.3268 eV. The settings and the last cycles are below, and then, as a sample of VASP's projections, those of the highest filled band at the first k-point. The atoms are 24 S, 8 Cs, 12 Re, in that order.

```
ENCUT = 500
ISMEAR = 0
SIGMA = 0.03
METAGGA = R2SCAN
LORBIT = 1
RWIGS = 1.1 1.45 1.45

       N       E                     dE             d eps       ncg     rms          rms(c)
DAV:  11    -0.109600953183E+04    0.33960E-03   -0.70326E-04  5408   0.920E-02    0.345E-01
DAV:  12    -0.109600954899E+04   -0.17156E-04   -0.35969E-04  5224   0.507E-02
   1 F= -.10960095E+04 E0= -.10960095E+04  d E =-.136505E-27

band   198 # energy    5.23501351 # occ.  2.00000000
ion      s     py     pz     px    dxy    dyz    dz2    dxz  x2-y2  fy3x2   fxyz   fyz2    fz3   fxz2   fzx2    fx3    tot
    1  0.000  0.004  0.002  0.001  0.000  0.000  0.000  0.000  0.000  0.000  0.000  0.000  0.000  0.000  0.000  0.000  0.007
    2  0.000  0.004  0.002  0.001  0.000  0.000  0.000  0.000  0.000  0.000  0.000  0.000  0.000  0.000  0.000  0.000  0.007
    3  0.000  0.003  0.005  0.004  0.000  0.000  0.000  0.000  0.000  0.000  0.000  0.000  0.000  0.000  0.000  0.000  0.013
    4  0.000  0.000  0.011  0.000  0.000  0.000  0.000  0.000  0.000  0.000  0.000  0.000  0.000  0.000  0.000  0.000  0.012
    5  0.000  0.020  0.044  0.003  0.000  0.000  0.000  0.000  0.000  0.000  0.000  0.000  0.000  0.000  0.000  0.000  0.067
    6  0.000  0.020  0.044  0.003  0.000  0.000  0.000  0.000  0.000  0.000  0.000  0.000  0.000  0.000  0.000  0.000  0.067
    7  0.000  0.000  0.011  0.000  0.000  0.000  0.000  0.000  0.000  0.000  0.000  0.000  0.000  0.000  0.000  0.000  0.012
    8  0.000  0.000  0.006  0.000  0.000  0.000  0.000  0.000  0.000  0.000  0.000  0.000  0.000  0.000  0.000  0.000  0.006
    9  0.000  0.000  0.011  0.000  0.000  0.000  0.000  0.000  0.000  0.000  0.000  0.000  0.000  0.000  0.000  0.000  0.012
   10  0.000  0.000  0.000  0.000  0.000  0.000  0.000  0.000  0.000  0.000  0.000  0.000  0.000  0.000  0.000  0.000  0.001
   11  0.000  0.000  0.000  0.000  0.000  0.000  0.000  0.000  0.000  0.000  0.000  0.000  0.000  0.000  0.000  0.000  0.001
   12  0.000  0.003  0.005  0.004  0.000  0.000  0.000  0.000  0.000  0.000  0.000  0.000  0.000  0.000  0.000  0.000  0.013
   13  0.000  0.000  0.011  0.000  0.000  0.000  0.000  0.000  0.000  0.000  0.000  0.000  0.000  0.000  0.000  0.000  0.012
   14  0.000  0.003  0.005  0.004  0.000  0.000  0.000  0.000  0.000  0.000  0.000  0.000  0.000  0.000  0.000  0.000  0.013
   15  0.000  0.004  0.002  0.001  0.000  0.000  0.000  0.000  0.000  0.000  0.000  0.000  0.000  0.000  0.000  0.000  0.007
   16  0.000  0.000  0.000  0.000  0.000  0.000  0.000  0.000  0.000  0.000  0.000  0.000  0.000  0.000  0.000  0.000  0.001
   17  0.000  0.000  0.000  0.000  0.000  0.000  0.000  0.000  0.000  0.000  0.000  0.000  0.000  0.000  0.000  0.000  0.001
   18  0.000  0.020  0.044  0.003  0.000  0.000  0.000  0.000  0.000  0.000  0.000  0.000  0.000  0.000  0.000  0.000  0.067
   19  0.000  0.020  0.044  0.003  0.000  0.000  0.000  0.000  0.000  0.000  0.000  0.000  0.000  0.000  0.000  0.000  0.067
   20  0.000  0.000  0.006  0.000  0.000  0.000  0.000  0.000  0.000  0.000  0.000  0.000  0.000  0.000  0.000  0.000  0.006
   21  0.000  0.003  0.005  0.004  0.000  0.000  0.000  0.000  0.000  0.000  0.000  0.000  0.000  0.000  0.000  0.000  0.013
   22  0.000  0.004  0.002  0.001  0.000  0.000  0.000  0.000  0.000  0.000  0.000  0.000  0.000  0.000  0.000  0.000  0.007
   23  0.000  0.000  0.006  0.000  0.000  0.000  0.000  0.000  0.000  0.000  0.000  0.000  0.000  0.000  0.000  0.000  0.006
   24  0.000  0.000  0.006  0.000  0.000  0.000  0.000  0.000  0.000  0.000  0.000  0.000  0.000  0.000  0.000  0.000  0.006
   25  0.000  0.000  0.000  0.003  0.000  0.000  0.000  0.000  0.000  0.000  0.000  0.000  0.000  0.000  0.000  0.000  0.003
   26  0.000  0.000  0.001  0.000  0.000  0.000  0.000  0.000  0.000  0.000  0.000  0.000  0.000  0.000  0.000  0.000  0.002
   27  0.000  0.000  0.000  0.000  0.000  0.000  0.000  0.000  0.000  0.000  0.000  0.000  0.000  0.000  0.000  0.000  0.000
   28  0.000  0.000  0.001  0.000  0.000  0.000  0.000  0.000  0.000  0.000  0.000  0.000  0.000  0.000  0.000  0.000  0.002
   29  0.000  0.000  0.000  0.000  0.000  0.000  0.000  0.000  0.000  0.000  0.000  0.000  0.000  0.000  0.000  0.000  0.000
   30  0.000  0.000  0.001  0.000  0.000  0.000  0.000  0.000  0.000  0.000  0.000  0.000  0.000  0.000  0.000  0.000  0.002
   31  0.000  0.000  0.000  0.003  0.000  0.000  0.000  0.000  0.000  0.000  0.000  0.000  0.000  0.000  0.000  0.000  0.003
   32  0.000  0.000  0.001  0.000  0.000  0.000  0.000  0.000  0.000  0.000  0.000  0.000  0.000  0.000  0.000  0.000  0.002
   33  0.001  0.000  0.000  0.000  0.000  0.003  0.001  0.000  0.002  0.000  0.000  0.000  0.000  0.000  0.000  0.000  0.007
   34  0.000  0.000  0.002  0.001  0.010  0.001  0.003  0.000  0.003  0.000  0.000  0.000  0.001  0.000  0.000  0.001  0.022
   35  0.000  0.000  0.002  0.001  0.010  0.001  0.003  0.000  0.003  0.000  0.000  0.000  0.001  0.000  0.000  0.001  0.022
   36  0.000  0.000  0.002  0.001  0.010  0.001  0.003  0.000  0.003  0.000  0.000  0.000  0.001  0.000  0.000  0.001  0.022
   37  0.001  0.000  0.000  0.000  0.000  0.003  0.001  0.000  0.002  0.000  0.000  0.000  0.000  0.000  0.000  0.000  0.007
   38  0.000  0.000  0.001  0.000  0.010  0.000  0.005  0.004  0.009  0.000  0.000  0.001  0.000  0.000  0.000  0.001  0.032
   39  0.000  0.000  0.001  0.000  0.010  0.000  0.005  0.004  0.009  0.000  0.000  0.001  0.000  0.000  0.000  0.001  0.032
   40  0.000  0.000  0.001  0.000  0.010  0.000  0.005  0.004  0.009  0.000  0.000  0.001  0.000  0.000  0.000  0.001  0.032
   41  0.001  0.000  0.000  0.000  0.000  0.003  0.001  0.000  0.002  0.000  0.000  0.000  0.000  0.000  0.000  0.000  0.007
   42  0.001  0.000  0.000  0.000  0.000  0.003  0.001  0.000  0.002  0.000  0.000  0.000  0.000  0.000  0.000  0.000  0.007
   43  0.000  0.000  0.002  0.001  0.010  0.001  0.003  0.000  0.003  0.000  0.000  0.000  0.001  0.000  0.000  0.001  0.022
   44  0.000  0.000  0.001  0.000  0.010  0.000  0.005  0.004  0.009  0.000  0.000  0.001  0.000  0.000  0.000  0.001  0.032
tot    0.007  0.112  0.289  0.042  0.085  0.016  0.036  0.015  0.056  0.000  0.003  0.003  0.005  0.000  0.002  0.007  0.679
```

In LAK, on a 3×3×3 mesh, the highest filled level is at 5.3936 eV. The settings and the last cycles are below, and then, as a sample of VASP's projections, those of the highest filled band at the first k-point. The atoms are 24 S, 8 Cs, 12 Re, in that order.

```
ENCUT = 500
ISMEAR = 0
SIGMA = 0.03
METAGGA = LAK
LORBIT = 1
RWIGS = 1.1 1.45 1.45

       N       E                     dE             d eps       ncg     rms          rms(c)
DAV:  13     0.739972769914E+03    0.74947E-04   -0.54041E-04  3808   0.784E-02    0.459E-01
DAV:  14     0.739972764473E+03   -0.54415E-05   -0.15594E-05  2648   0.197E-02
   1 F= 0.73997276E+03 E0= 0.73997276E+03  d E =-.128295E-42

band   198 # energy    5.30594805 # occ.  2.00000000
ion      s     py     pz     px    dxy    dyz    dz2    dxz  x2-y2  fy3x2   fxyz   fyz2    fz3   fxz2   fzx2    fx3    tot
    1  0.000  0.004  0.001  0.001  0.000  0.000  0.000  0.000  0.000  0.000  0.000  0.000  0.000  0.000  0.000  0.000  0.007
    2  0.000  0.004  0.001  0.001  0.000  0.000  0.000  0.000  0.000  0.000  0.000  0.000  0.000  0.000  0.000  0.000  0.007
    3  0.000  0.003  0.005  0.005  0.000  0.000  0.000  0.000  0.000  0.000  0.000  0.000  0.000  0.000  0.000  0.000  0.013
    4  0.000  0.000  0.011  0.000  0.000  0.000  0.000  0.000  0.000  0.000  0.000  0.000  0.000  0.000  0.000  0.000  0.011
    5  0.000  0.020  0.044  0.003  0.000  0.000  0.000  0.000  0.000  0.000  0.000  0.000  0.000  0.000  0.000  0.000  0.067
    6  0.000  0.020  0.044  0.003  0.000  0.000  0.000  0.000  0.000  0.000  0.000  0.000  0.000  0.000  0.000  0.000  0.067
    7  0.000  0.000  0.011  0.000  0.000  0.000  0.000  0.000  0.000  0.000  0.000  0.000  0.000  0.000  0.000  0.000  0.011
    8  0.000  0.000  0.005  0.000  0.000  0.000  0.000  0.000  0.000  0.000  0.000  0.000  0.000  0.000  0.000  0.000  0.006
    9  0.000  0.000  0.011  0.000  0.000  0.000  0.000  0.000  0.000  0.000  0.000  0.000  0.000  0.000  0.000  0.000  0.011
   10  0.000  0.000  0.000  0.000  0.000  0.000  0.000  0.000  0.000  0.000  0.000  0.000  0.000  0.000  0.000  0.000  0.001
   11  0.000  0.000  0.000  0.000  0.000  0.000  0.000  0.000  0.000  0.000  0.000  0.000  0.000  0.000  0.000  0.000  0.001
   12  0.000  0.003  0.005  0.005  0.000  0.000  0.000  0.000  0.000  0.000  0.000  0.000  0.000  0.000  0.000  0.000  0.013
   13  0.000  0.000  0.011  0.000  0.000  0.000  0.000  0.000  0.000  0.000  0.000  0.000  0.000  0.000  0.000  0.000  0.011
   14  0.000  0.003  0.005  0.005  0.000  0.000  0.000  0.000  0.000  0.000  0.000  0.000  0.000  0.000  0.000  0.000  0.013
   15  0.000  0.004  0.001  0.001  0.000  0.000  0.000  0.000  0.000  0.000  0.000  0.000  0.000  0.000  0.000  0.000  0.007
   16  0.000  0.000  0.000  0.000  0.000  0.000  0.000  0.000  0.000  0.000  0.000  0.000  0.000  0.000  0.000  0.000  0.001
   17  0.000  0.000  0.000  0.000  0.000  0.000  0.000  0.000  0.000  0.000  0.000  0.000  0.000  0.000  0.000  0.000  0.001
   18  0.000  0.020  0.044  0.003  0.000  0.000  0.000  0.000  0.000  0.000  0.000  0.000  0.000  0.000  0.000  0.000  0.067
   19  0.000  0.020  0.044  0.003  0.000  0.000  0.000  0.000  0.000  0.000  0.000  0.000  0.000  0.000  0.000  0.000  0.067
   20  0.000  0.000  0.005  0.000  0.000  0.000  0.000  0.000  0.000  0.000  0.000  0.000  0.000  0.000  0.000  0.000  0.006
   21  0.000  0.003  0.005  0.005  0.000  0.000  0.000  0.000  0.000  0.000  0.000  0.000  0.000  0.000  0.000  0.000  0.013
   22  0.000  0.004  0.001  0.001  0.000  0.000  0.000  0.000  0.000  0.000  0.000  0.000  0.000  0.000  0.000  0.000  0.007
   23  0.000  0.000  0.005  0.000  0.000  0.000  0.000  0.000  0.000  0.000  0.000  0.000  0.000  0.000  0.000  0.000  0.006
   24  0.000  0.000  0.005  0.000  0.000  0.000  0.000  0.000  0.000  0.000  0.000  0.000  0.000  0.000  0.000  0.000  0.006
   25  0.000  0.000  0.000  0.003  0.000  0.000  0.000  0.000  0.000  0.000  0.000  0.000  0.000  0.000  0.000  0.000  0.003
   26  0.000  0.000  0.001  0.000  0.000  0.000  0.000  0.000  0.000  0.000  0.000  0.000  0.000  0.000  0.000  0.000  0.002
   27  0.000  0.000  0.000  0.000  0.000  0.000  0.000  0.000  0.000  0.000  0.000  0.000  0.000  0.000  0.000  0.000  0.000
   28  0.000  0.000  0.001  0.000  0.000  0.000  0.000  0.000  0.000  0.000  0.000  0.000  0.000  0.000  0.000  0.000  0.002
   29  0.000  0.000  0.000  0.000  0.000  0.000  0.000  0.000  0.000  0.000  0.000  0.000  0.000  0.000  0.000  0.000  0.000
   30  0.000  0.000  0.001  0.000  0.000  0.000  0.000  0.000  0.000  0.000  0.000  0.000  0.000  0.000  0.000  0.000  0.002
   31  0.000  0.000  0.000  0.003  0.000  0.000  0.000  0.000  0.000  0.000  0.000  0.000  0.000  0.000  0.000  0.000  0.003
   32  0.000  0.000  0.001  0.000  0.000  0.000  0.000  0.000  0.000  0.000  0.000  0.000  0.000  0.000  0.000  0.000  0.002
   33  0.000  0.000  0.000  0.000  0.000  0.003  0.001  0.000  0.002  0.000  0.000  0.000  0.000  0.000  0.000  0.000  0.007
   34  0.000  0.000  0.002  0.000  0.010  0.001  0.003  0.000  0.003  0.000  0.000  0.000  0.001  0.000  0.000  0.001  0.022
   35  0.000  0.000  0.002  0.000  0.010  0.001  0.003  0.000  0.003  0.000  0.000  0.000  0.001  0.000  0.000  0.001  0.022
   36  0.000  0.000  0.002  0.000  0.010  0.001  0.003  0.000  0.003  0.000  0.000  0.000  0.001  0.000  0.000  0.001  0.022
   37  0.000  0.000  0.000  0.000  0.000  0.003  0.001  0.000  0.002  0.000  0.000  0.000  0.000  0.000  0.000  0.000  0.007
   38  0.000  0.000  0.001  0.000  0.011  0.000  0.005  0.004  0.009  0.000  0.000  0.001  0.000  0.000  0.000  0.001  0.032
   39  0.000  0.000  0.001  0.000  0.011  0.000  0.005  0.004  0.009  0.000  0.000  0.001  0.000  0.000  0.000  0.001  0.032
   40  0.000  0.000  0.001  0.000  0.011  0.000  0.005  0.004  0.009  0.000  0.000  0.001  0.000  0.000  0.000  0.001  0.032
   41  0.000  0.000  0.000  0.000  0.000  0.003  0.001  0.000  0.002  0.000  0.000  0.000  0.000  0.000  0.000  0.000  0.007
   42  0.000  0.000  0.000  0.000  0.000  0.003  0.001  0.000  0.002  0.000  0.000  0.000  0.000  0.000  0.000  0.000  0.007
   43  0.000  0.000  0.002  0.000  0.010  0.001  0.003  0.000  0.003  0.000  0.000  0.000  0.001  0.000  0.000  0.001  0.022
   44  0.000  0.000  0.001  0.000  0.011  0.000  0.005  0.004  0.009  0.000  0.000  0.001  0.000  0.000  0.000  0.001  0.032
tot    0.006  0.114  0.284  0.042  0.087  0.017  0.035  0.016  0.058  0.000  0.003  0.003  0.005  0.000  0.002  0.007  0.680
```

The filled states of r²SCAN, per eV and atom, summed from VASP's projections with a Gaussian of standard deviation 0.15 eV, and the two spectra in barns per eV and atom, are below. Rows with next to no filled states are left out.

| Binding energy (eV) | S s | S p | S d | Cs s | Cs p | Re s | Re p | Re d | Re f | At 1.5 keV | At 6 keV |
| --- | --- | --- | --- | --- | --- | --- | --- | --- | --- | --- | --- |
| -0.2 | 0.000 | 0.007 | 0.000 | 0.000 | 0.000 | 0.000 | 0.000 | 0.003 | 0.000 | 44 | 1.21 |
| 0.0 | 0.000 | 0.063 | 0.000 | 0.000 | 0.001 | 0.000 | 0.001 | 0.030 | 0.002 | 126 | 3.47 |
| 0.2 | 0.001 | 0.180 | 0.001 | 0.000 | 0.004 | 0.001 | 0.004 | 0.082 | 0.006 | 252 | 7.05 |
| 0.4 | 0.001 | 0.229 | 0.002 | 0.001 | 0.005 | 0.001 | 0.005 | 0.126 | 0.008 | 399 | 11.6 |
| 0.6 | 0.002 | 0.188 | 0.005 | 0.000 | 0.004 | 0.002 | 0.008 | 0.249 | 0.008 | 528 | 16 |
| 0.8 | 0.002 | 0.177 | 0.006 | 0.000 | 0.004 | 0.002 | 0.015 | 0.281 | 0.008 | 549 | 16.9 |
| 1.0 | 0.002 | 0.164 | 0.004 | 0.001 | 0.004 | 0.002 | 0.015 | 0.152 | 0.006 | 455 | 14.1 |
| 1.2 | 0.002 | 0.143 | 0.003 | 0.000 | 0.003 | 0.002 | 0.013 | 0.111 | 0.005 | 377 | 11.6 |
| 1.4 | 0.003 | 0.139 | 0.003 | 0.000 | 0.003 | 0.002 | 0.012 | 0.124 | 0.005 | 408 | 12.5 |
| 1.6 | 0.003 | 0.176 | 0.004 | 0.000 | 0.004 | 0.002 | 0.013 | 0.205 | 0.007 | 543 | 16.8 |
| 1.8 | 0.005 | 0.235 | 0.006 | 0.000 | 0.005 | 0.003 | 0.017 | 0.322 | 0.010 | 683 | 21.1 |
| 2.0 | 0.006 | 0.248 | 0.005 | 0.000 | 0.005 | 0.003 | 0.017 | 0.330 | 0.011 | 704 | 21.7 |
| 2.2 | 0.005 | 0.203 | 0.004 | 0.000 | 0.004 | 0.003 | 0.014 | 0.224 | 0.007 | 610 | 18.8 |
| 2.4 | 0.005 | 0.181 | 0.003 | 0.000 | 0.005 | 0.002 | 0.013 | 0.176 | 0.005 | 522 | 16.1 |
| 2.6 | 0.004 | 0.192 | 0.003 | 0.000 | 0.006 | 0.002 | 0.018 | 0.179 | 0.006 | 515 | 15.9 |
| 2.8 | 0.005 | 0.232 | 0.004 | 0.000 | 0.009 | 0.002 | 0.027 | 0.196 | 0.008 | 574 | 17.9 |
| 3.0 | 0.006 | 0.297 | 0.005 | 0.001 | 0.013 | 0.003 | 0.037 | 0.261 | 0.013 | 633 | 19.8 |
| 3.2 | 0.007 | 0.282 | 0.005 | 0.001 | 0.013 | 0.002 | 0.032 | 0.248 | 0.011 | 610 | 19.1 |
| 3.4 | 0.004 | 0.205 | 0.003 | 0.001 | 0.008 | 0.002 | 0.029 | 0.135 | 0.006 | 561 | 17.5 |
| 3.6 | 0.004 | 0.337 | 0.006 | 0.000 | 0.009 | 0.001 | 0.056 | 0.179 | 0.006 | 602 | 18.7 |
| 3.8 | 0.005 | 0.431 | 0.008 | 0.000 | 0.010 | 0.003 | 0.052 | 0.277 | 0.006 | 638 | 19.6 |
| 4.0 | 0.005 | 0.282 | 0.005 | 0.000 | 0.007 | 0.005 | 0.025 | 0.202 | 0.004 | 521 | 15.9 |
| 4.2 | 0.002 | 0.099 | 0.002 | 0.000 | 0.004 | 0.002 | 0.010 | 0.070 | 0.001 | 350 | 10.8 |
| 4.4 | 0.003 | 0.113 | 0.003 | 0.000 | 0.008 | 0.001 | 0.019 | 0.072 | 0.001 | 297 | 9.43 |
| 4.6 | 0.006 | 0.207 | 0.005 | 0.001 | 0.014 | 0.001 | 0.036 | 0.128 | 0.002 | 326 | 10.5 |
| 4.8 | 0.007 | 0.171 | 0.004 | 0.001 | 0.010 | 0.002 | 0.028 | 0.100 | 0.002 | 320 | 10.2 |
| 5.0 | 0.013 | 0.113 | 0.002 | 0.000 | 0.006 | 0.003 | 0.011 | 0.071 | 0.002 | 303 | 9.55 |
| 5.2 | 0.027 | 0.131 | 0.002 | 0.000 | 0.010 | 0.006 | 0.005 | 0.113 | 0.005 | 343 | 10.8 |
| 5.4 | 0.024 | 0.127 | 0.002 | 0.000 | 0.012 | 0.006 | 0.005 | 0.144 | 0.005 | 434 | 13.8 |
| 5.6 | 0.017 | 0.128 | 0.004 | 0.000 | 0.017 | 0.006 | 0.008 | 0.230 | 0.004 | 545 | 17.8 |
| 5.8 | 0.020 | 0.147 | 0.005 | 0.000 | 0.020 | 0.024 | 0.011 | 0.260 | 0.004 | 624 | 21.2 |
| 6.0 | 0.031 | 0.165 | 0.006 | 0.001 | 0.021 | 0.075 | 0.018 | 0.222 | 0.003 | 636 | 22.7 |
| 6.2 | 0.028 | 0.169 | 0.007 | 0.000 | 0.020 | 0.094 | 0.016 | 0.197 | 0.002 | 578 | 21.3 |
| 6.4 | 0.012 | 0.135 | 0.006 | 0.000 | 0.014 | 0.070 | 0.008 | 0.156 | 0.002 | 455 | 17.1 |
| 6.6 | 0.008 | 0.063 | 0.003 | 0.000 | 0.007 | 0.048 | 0.011 | 0.085 | 0.001 | 315 | 12.3 |
| 6.8 | 0.009 | 0.025 | 0.001 | 0.000 | 0.005 | 0.047 | 0.016 | 0.059 | 0.000 | 204 | 8.43 |
| 7.0 | 0.005 | 0.011 | 0.000 | 0.000 | 0.002 | 0.026 | 0.009 | 0.034 | 0.000 | 117 | 5.02 |
| 7.2 | 0.001 | 0.002 | 0.000 | 0.000 | 0.000 | 0.004 | 0.001 | 0.006 | 0.000 | 50.3 | 2.2 |
| 7.4 | 0.000 | 0.000 | 0.000 | 0.000 | 0.000 | 0.000 | 0.000 | 0.000 | 0.000 | 25.9 | 1.2 |
| 7.6 | 0.000 | 0.000 | 0.000 | 0.000 | 0.008 | 0.000 | 0.000 | 0.000 | 0.000 | 66.4 | 3.21 |
| 7.8 | 0.000 | 0.001 | 0.000 | 0.000 | 0.100 | 0.000 | 0.000 | 0.000 | 0.000 | 194 | 9.39 |
| 8.0 | 0.001 | 0.004 | 0.000 | 0.000 | 0.302 | 0.001 | 0.000 | 0.001 | 0.000 | 391 | 18.9 |
| 8.2 | 0.002 | 0.007 | 0.000 | 0.000 | 0.435 | 0.001 | 0.001 | 0.003 | 0.000 | 614 | 29.7 |
| 8.4 | 0.005 | 0.013 | 0.000 | 0.000 | 0.619 | 0.003 | 0.001 | 0.006 | 0.000 | 827 | 39.9 |
| 8.6 | 0.008 | 0.022 | 0.000 | 0.000 | 0.826 | 0.005 | 0.002 | 0.010 | 0.000 | 925 | 44.6 |
| 8.8 | 0.006 | 0.018 | 0.000 | 0.000 | 0.609 | 0.004 | 0.002 | 0.008 | 0.000 | 811 | 39.1 |
| 9.0 | 0.005 | 0.009 | 0.000 | 0.000 | 0.392 | 0.002 | 0.001 | 0.004 | 0.000 | 586 | 28.3 |
| 9.2 | 0.003 | 0.004 | 0.000 | 0.000 | 0.251 | 0.001 | 0.000 | 0.002 | 0.000 | 392 | 18.9 |
| 9.4 | 0.003 | 0.003 | 0.000 | 0.000 | 0.183 | 0.000 | 0.000 | 0.001 | 0.000 | 262 | 12.7 |
| 9.6 | 0.002 | 0.002 | 0.000 | 0.000 | 0.129 | 0.000 | 0.000 | 0.001 | 0.000 | 160 | 7.73 |
| 9.8 | 0.000 | 0.000 | 0.000 | 0.000 | 0.021 | 0.000 | 0.000 | 0.000 | 0.000 | 71 | 3.43 |
| 10.0 | 0.000 | 0.000 | 0.000 | 0.000 | 0.001 | 0.000 | 0.000 | 0.000 | 0.000 | 19.3 | 0.933 |
| 10.8 | 0.001 | 0.000 | 0.000 | 0.000 | 0.000 | 0.000 | 0.000 | 0.000 | 0.000 | 22.1 | 0.768 |
| 11.0 | 0.030 | 0.001 | 0.000 | 0.000 | 0.001 | 0.000 | 0.000 | 0.001 | 0.000 | 68.8 | 2.39 |
| 11.2 | 0.132 | 0.005 | 0.000 | 0.000 | 0.003 | 0.002 | 0.002 | 0.005 | 0.000 | 116 | 4.04 |
| 11.4 | 0.102 | 0.004 | 0.000 | 0.000 | 0.002 | 0.001 | 0.001 | 0.004 | 0.000 | 107 | 3.71 |
| 11.6 | 0.014 | 0.001 | 0.000 | 0.000 | 0.000 | 0.000 | 0.000 | 0.000 | 0.000 | 59.6 | 2.08 |
| 11.8 | 0.002 | 0.000 | 0.000 | 0.000 | 0.000 | 0.000 | 0.000 | 0.000 | 0.000 | 56.7 | 2 |
| 12.0 | 0.054 | 0.000 | 0.000 | 0.000 | 0.001 | 0.001 | 0.001 | 0.003 | 0.000 | 138 | 4.88 |
| 12.2 | 0.255 | 0.001 | 0.000 | 0.000 | 0.005 | 0.004 | 0.005 | 0.014 | 0.001 | 235 | 8.31 |
| 12.4 | 0.212 | 0.001 | 0.000 | 0.000 | 0.004 | 0.003 | 0.005 | 0.012 | 0.001 | 220 | 7.79 |
| 12.6 | 0.031 | 0.000 | 0.000 | 0.000 | 0.001 | 0.001 | 0.001 | 0.002 | 0.000 | 113 | 4.01 |
| 12.8 | 0.001 | 0.000 | 0.000 | 0.000 | 0.000 | 0.000 | 0.000 | 0.000 | 0.000 | 44.4 | 1.58 |
| 13.0 | 0.005 | 0.000 | 0.000 | 0.000 | 0.000 | 0.000 | 0.000 | 0.000 | 0.000 | 79.5 | 2.84 |
| 13.2 | 0.094 | 0.001 | 0.000 | 0.000 | 0.000 | 0.000 | 0.006 | 0.008 | 0.001 | 239 | 8.56 |
| 13.4 | 0.386 | 0.005 | 0.000 | 0.000 | 0.002 | 0.001 | 0.025 | 0.033 | 0.005 | 461 | 16.6 |
| 13.6 | 0.421 | 0.006 | 0.000 | 0.000 | 0.002 | 0.007 | 0.026 | 0.034 | 0.005 | 614 | 22.2 |
| 13.8 | 0.480 | 0.010 | 0.000 | 0.000 | 0.003 | 0.025 | 0.026 | 0.041 | 0.004 | 644 | 23.4 |
| 14.0 | 0.423 | 0.009 | 0.000 | 0.000 | 0.002 | 0.024 | 0.020 | 0.041 | 0.003 | 514 | 18.8 |
| 14.2 | 0.097 | 0.002 | 0.000 | 0.000 | 0.001 | 0.006 | 0.005 | 0.009 | 0.001 | 283 | 10.3 |
| 14.4 | 0.024 | 0.001 | 0.000 | 0.000 | 0.000 | 0.001 | 0.000 | 0.001 | 0.000 | 145 | 5.26 |
| 14.6 | 0.110 | 0.006 | 0.001 | 0.000 | 0.001 | 0.006 | 0.001 | 0.003 | 0.000 | 154 | 5.6 |
| 14.8 | 0.176 | 0.009 | 0.001 | 0.000 | 0.001 | 0.017 | 0.001 | 0.004 | 0.000 | 196 | 7.24 |
| 15.0 | 0.149 | 0.006 | 0.000 | 0.000 | 0.001 | 0.026 | 0.001 | 0.005 | 0.000 | 175 | 6.63 |
| 15.2 | 0.051 | 0.002 | 0.000 | 0.000 | 0.000 | 0.010 | 0.000 | 0.002 | 0.000 | 101 | 3.89 |
| 15.4 | 0.004 | 0.000 | 0.000 | 0.000 | 0.000 | 0.001 | 0.000 | 0.000 | 0.000 | 35.6 | 1.38 |
| 21.4 | 0.000 | 0.000 | 0.000 | 0.001 | 0.000 | 0.000 | 0.000 | 0.000 | 0.000 | 44.9 | 3.12 |
| 21.6 | 0.000 | 0.000 | 0.000 | 0.038 | 0.000 | 0.000 | 0.000 | 0.000 | 0.000 | 184 | 12.8 |
| 21.8 | 0.000 | 0.000 | 0.000 | 0.331 | 0.000 | 0.000 | 0.000 | 0.000 | 0.000 | 431 | 29.9 |
| 22.0 | 0.000 | 0.000 | 0.000 | 0.621 | 0.000 | 0.000 | 0.000 | 0.000 | 0.000 | 593 | 41.2 |
| 22.2 | 0.000 | 0.000 | 0.000 | 0.402 | 0.000 | 0.000 | 0.000 | 0.000 | 0.000 | 511 | 35.5 |
| 22.4 | 0.000 | 0.000 | 0.000 | 0.182 | 0.000 | 0.000 | 0.000 | 0.000 | 0.000 | 293 | 20.3 |
| 22.6 | 0.000 | 0.000 | 0.000 | 0.026 | 0.000 | 0.000 | 0.000 | 0.000 | 0.000 | 112 | 7.78 |
| 22.8 | 0.000 | 0.000 | 0.000 | 0.001 | 0.000 | 0.000 | 0.000 | 0.000 | 0.000 | 27.1 | 1.88 |

The peaks at 1.5 keV are below. A peak's place in LAK is the energy that has the same share of the electrons above it.

| Phase | Binding energy (eV) | In LAK (eV) | Height (b/eV per atom) | Made of |
| --- | --- | --- | --- | --- |
| Cs2Re3S6 | 0.7 ± <0.1 | 0.7 | 556 | Re d 81%, S p 14% |
| Cs2Re3S6 | 1.9 ± <0.1 | 1.9 | 712 | Re d 81%, S p 13% |
| Cs2Re3S6 | 3.0 ± <0.1 | 3.0 | 633 | Re d 73%, S p 17% |
| Cs2Re3S6 | 3.8 ± <0.1 | 3.8 | 638 | Re d 67%, S p 22% |
| Cs2Re3S6 | 5.9 ± <0.1 | 5.9 | 639 | Re d 72% |
| Cs2Re3S6 | 8.6 ± 0.1 | 8.5 | 925 | Cs p 96% |
| Cs2Re3S6 | 11.3 ± 0.1 | 11.4 | 120 | S s 90% |
| Cs2Re3S6 | 12.3 ± 0.2 | 12.5 | 245 | S s 87% |
| Cs2Re3S6 | 13.7 ± 0.2 | 13.9 | 646 | S s 81%, Re d 11% |
| Cs2Re3S6 | 14.8 ± 0.2 | 15.0 | 196 | S s 87% |
| Cs2Re3S6 | 22.0 ± 0.1 | 21.9 | 593 | Cs s 100% |

### CsS, a competing phase

In r²SCAN, on a 5×4×4 mesh, the highest filled level is at 2.3761 eV. The settings and the last cycles are below, and then, as a sample of VASP's projections, those of the highest filled band at the first k-point. The atoms are 6 S, 6 Cs, in that order.

```
ENCUT = 500
ISMEAR = 0
SIGMA = 0.03
METAGGA = R2SCAN
LORBIT = 1
RWIGS = 1.1 1.45

       N       E                     dE             d eps       ncg     rms          rms(c)
DAV:   7    -0.221647331920E+03    0.34020E-04   -0.44288E-04  1584   0.598E-02    0.756E-02
DAV:   8    -0.221647323727E+03    0.81932E-05   -0.47884E-05  1496   0.302E-02
   1 F= -.22164732E+03 E0= -.22164732E+03  d E =-.157521E-11

band    45 # energy    2.21916076 # occ.  2.00000000
ion      s     py     pz     px    dxy    dyz    dz2    dxz  x2-y2  fy3x2   fxyz   fyz2    fz3   fxz2   fzx2    fx3    tot
    1  0.000  0.007  0.000  0.062  0.000  0.000  0.000  0.001  0.000  0.000  0.000  0.000  0.000  0.000  0.000  0.000  0.070
    2  0.000  0.007  0.000  0.062  0.000  0.000  0.000  0.001  0.000  0.000  0.000  0.000  0.000  0.000  0.000  0.000  0.070
    3  0.000  0.003  0.000  0.066  0.000  0.000  0.000  0.001  0.000  0.000  0.000  0.000  0.000  0.000  0.000  0.000  0.070
    4  0.000  0.003  0.000  0.066  0.000  0.000  0.000  0.001  0.000  0.000  0.000  0.000  0.000  0.000  0.000  0.000  0.070
    5  0.000  0.090  0.000  0.007  0.000  0.001  0.000  0.000  0.000  0.000  0.000  0.000  0.000  0.000  0.000  0.000  0.098
    6  0.000  0.090  0.000  0.007  0.000  0.001  0.000  0.000  0.000  0.000  0.000  0.000  0.000  0.000  0.000  0.000  0.098
    7  0.000  0.000  0.007  0.000  0.000  0.000  0.000  0.000  0.000  0.000  0.000  0.000  0.000  0.000  0.000  0.000  0.008
    8  0.000  0.000  0.001  0.000  0.000  0.001  0.000  0.000  0.000  0.000  0.000  0.000  0.000  0.000  0.000  0.000  0.002
    9  0.000  0.000  0.014  0.000  0.000  0.000  0.000  0.000  0.000  0.000  0.000  0.000  0.000  0.000  0.000  0.000  0.014
   10  0.000  0.000  0.001  0.000  0.000  0.001  0.000  0.003  0.000  0.000  0.000  0.000  0.000  0.000  0.000  0.000  0.004
   11  0.000  0.000  0.000  0.000  0.000  0.001  0.000  0.000  0.000  0.000  0.000  0.000  0.000  0.000  0.000  0.000  0.002
   12  0.000  0.000  0.001  0.000  0.000  0.003  0.000  0.002  0.000  0.000  0.000  0.000  0.000  0.000  0.000  0.000  0.007
tot    0.000  0.201  0.024  0.269  0.000  0.009  0.000  0.008  0.000  0.000  0.001  0.000  0.000  0.000  0.000  0.000  0.513
```

In LAK, on a 5×4×4 mesh, the highest filled level is at 2.3613 eV. The settings and the last cycles are below, and then, as a sample of VASP's projections, those of the highest filled band at the first k-point. The atoms are 6 S, 6 Cs, in that order.

```
ENCUT = 500
ISMEAR = 0
SIGMA = 0.03
METAGGA = LAK
LORBIT = 1
RWIGS = 1.1 1.45

       N       E                     dE             d eps       ncg     rms          rms(c)
DAV:   7     0.183952582620E+03   -0.15406E-04   -0.71388E-05  1480   0.369E-02    0.240E-02
DAV:   8     0.183952572534E+03   -0.10086E-04   -0.20097E-05  1072   0.274E-02
   1 F= 0.18395257E+03 E0= 0.18395257E+03  d E =-.213345E-16

band    45 # energy    2.20743138 # occ.  2.00000000
ion      s     py     pz     px    dxy    dyz    dz2    dxz  x2-y2  fy3x2   fxyz   fyz2    fz3   fxz2   fzx2    fx3    tot
    1  0.000  0.037  0.000  0.030  0.000  0.000  0.000  0.000  0.000  0.000  0.000  0.000  0.000  0.000  0.000  0.000  0.068
    2  0.000  0.037  0.000  0.030  0.000  0.000  0.000  0.000  0.000  0.000  0.000  0.000  0.000  0.000  0.000  0.000  0.068
    3  0.000  0.030  0.000  0.037  0.000  0.000  0.000  0.000  0.000  0.000  0.000  0.000  0.000  0.000  0.000  0.000  0.068
    4  0.000  0.030  0.000  0.037  0.000  0.000  0.000  0.000  0.000  0.000  0.000  0.000  0.000  0.000  0.000  0.000  0.068
    5  0.000  0.051  0.000  0.051  0.000  0.000  0.000  0.000  0.000  0.000  0.000  0.000  0.000  0.000  0.000  0.000  0.103
    6  0.000  0.051  0.000  0.051  0.000  0.000  0.000  0.000  0.000  0.000  0.000  0.000  0.000  0.000  0.000  0.000  0.103
    7  0.000  0.000  0.001  0.000  0.000  0.000  0.000  0.000  0.000  0.000  0.000  0.000  0.000  0.000  0.000  0.000  0.002
    8  0.000  0.000  0.008  0.000  0.000  0.000  0.000  0.000  0.000  0.000  0.000  0.000  0.000  0.000  0.000  0.000  0.008
    9  0.000  0.000  0.014  0.000  0.000  0.000  0.000  0.000  0.000  0.000  0.000  0.000  0.000  0.000  0.000  0.000  0.015
   10  0.000  0.000  0.000  0.000  0.000  0.000  0.000  0.002  0.000  0.000  0.000  0.000  0.000  0.000  0.000  0.000  0.002
   11  0.000  0.000  0.001  0.000  0.000  0.001  0.000  0.003  0.000  0.000  0.000  0.000  0.000  0.000  0.000  0.000  0.004
   12  0.000  0.000  0.001  0.000  0.000  0.004  0.000  0.001  0.000  0.000  0.000  0.000  0.000  0.000  0.000  0.000  0.007
tot    0.000  0.235  0.024  0.235  0.000  0.008  0.000  0.008  0.000  0.000  0.001  0.000  0.000  0.000  0.001  0.000  0.513
```

The filled states of r²SCAN, per eV and atom, summed from VASP's projections with a Gaussian of standard deviation 0.15 eV, and the two spectra in barns per eV and atom, are below. Rows with next to no filled states are left out.

| Binding energy (eV) | S s | S p | S d | Cs s | Cs p | Cs d | At 1.5 keV | At 6 keV |
| --- | --- | --- | --- | --- | --- | --- | --- | --- |
| -0.4 | 0.000 | 0.001 | 0.000 | 0.000 | 0.000 | 0.000 | 20 | 0.405 |
| -0.2 | 0.000 | 0.039 | 0.000 | 0.000 | 0.003 | 0.001 | 85.7 | 1.7 |
| 0.0 | 0.000 | 0.332 | 0.003 | 0.001 | 0.020 | 0.007 | 219 | 4.2 |
| 0.2 | 0.000 | 0.834 | 0.009 | 0.003 | 0.040 | 0.022 | 338 | 6.26 |
| 0.4 | 0.000 | 0.787 | 0.008 | 0.004 | 0.027 | 0.026 | 320 | 5.71 |
| 0.6 | 0.000 | 0.254 | 0.003 | 0.002 | 0.007 | 0.009 | 184 | 3.19 |
| 0.8 | 0.000 | 0.023 | 0.000 | 0.000 | 0.001 | 0.001 | 64.1 | 1.08 |
| 1.0 | 0.000 | 0.001 | 0.000 | 0.000 | 0.000 | 0.000 | 13.2 | 0.22 |
| 2.0 | 0.000 | 0.004 | 0.000 | 0.000 | 0.001 | 0.000 | 41.5 | 1.06 |
| 2.2 | 0.000 | 0.099 | 0.001 | 0.000 | 0.012 | 0.002 | 140 | 3.4 |
| 2.4 | 0.000 | 0.492 | 0.007 | 0.003 | 0.057 | 0.008 | 281 | 6.4 |
| 2.6 | 0.001 | 0.824 | 0.011 | 0.007 | 0.078 | 0.013 | 354 | 7.58 |
| 2.8 | 0.001 | 0.606 | 0.008 | 0.008 | 0.049 | 0.009 | 284 | 5.88 |
| 3.0 | 0.000 | 0.128 | 0.002 | 0.002 | 0.010 | 0.002 | 144 | 2.94 |
| 3.2 | 0.000 | 0.009 | 0.000 | 0.000 | 0.001 | 0.000 | 61.4 | 1.17 |
| 3.4 | 0.005 | 0.067 | 0.001 | 0.000 | 0.001 | 0.000 | 74.8 | 1.27 |
| 3.6 | 0.022 | 0.291 | 0.005 | 0.000 | 0.007 | 0.001 | 141 | 2.43 |
| 3.8 | 0.031 | 0.430 | 0.007 | 0.001 | 0.017 | 0.002 | 188 | 3.36 |
| 4.0 | 0.024 | 0.357 | 0.006 | 0.002 | 0.019 | 0.002 | 165 | 3.04 |
| 4.2 | 0.007 | 0.115 | 0.002 | 0.001 | 0.006 | 0.001 | 92.5 | 1.75 |
| 4.4 | 0.001 | 0.011 | 0.000 | 0.000 | 0.001 | 0.000 | 32.2 | 0.618 |
| 7.8 | 0.002 | 0.000 | 0.000 | 0.000 | 0.029 | 0.000 | 348 | 16.8 |
| 8.0 | 0.017 | 0.001 | 0.000 | 0.000 | 0.459 | 0.000 | 1150 | 55.4 |
| 8.2 | 0.048 | 0.008 | 0.001 | 0.000 | 1.955 | 0.000 | 2340 | 113 |
| 8.4 | 0.063 | 0.017 | 0.001 | 0.000 | 2.824 | 0.000 | 3210 | 155 |
| 8.6 | 0.068 | 0.020 | 0.001 | 0.000 | 2.584 | 0.000 | 3250 | 157 |
| 8.8 | 0.039 | 0.021 | 0.000 | 0.000 | 2.220 | 0.000 | 2540 | 123 |
| 9.0 | 0.009 | 0.009 | 0.000 | 0.000 | 0.837 | 0.000 | 1430 | 69 |
| 9.2 | 0.001 | 0.001 | 0.000 | 0.000 | 0.094 | 0.000 | 520 | 25.2 |
| 9.4 | 0.000 | 0.000 | 0.000 | 0.000 | 0.003 | 0.000 | 117 | 5.64 |
| 9.8 | 0.005 | 0.000 | 0.000 | 0.000 | 0.000 | 0.000 | 69.2 | 2.45 |
| 10.0 | 0.085 | 0.003 | 0.000 | 0.000 | 0.006 | 0.000 | 235 | 8.3 |
| 10.2 | 0.399 | 0.014 | 0.001 | 0.000 | 0.039 | 0.000 | 481 | 17.1 |
| 10.4 | 0.614 | 0.023 | 0.002 | 0.001 | 0.079 | 0.001 | 585 | 20.9 |
| 10.6 | 0.285 | 0.011 | 0.001 | 0.001 | 0.041 | 0.000 | 419 | 15 |
| 10.8 | 0.031 | 0.001 | 0.000 | 0.000 | 0.005 | 0.000 | 173 | 6.22 |
| 11.0 | 0.001 | 0.000 | 0.000 | 0.000 | 0.000 | 0.000 | 40.9 | 1.47 |
| 13.6 | 0.001 | 0.000 | 0.000 | 0.000 | 0.000 | 0.000 | 49.6 | 1.69 |
| 13.8 | 0.043 | 0.003 | 0.000 | 0.000 | 0.001 | 0.000 | 205 | 7 |
| 14.0 | 0.398 | 0.028 | 0.004 | 0.001 | 0.005 | 0.000 | 470 | 16 |
| 14.2 | 0.742 | 0.052 | 0.008 | 0.002 | 0.009 | 0.000 | 597 | 20.4 |
| 14.4 | 0.299 | 0.021 | 0.003 | 0.001 | 0.004 | 0.000 | 423 | 14.4 |
| 14.6 | 0.026 | 0.002 | 0.000 | 0.000 | 0.000 | 0.000 | 167 | 5.71 |
| 21.4 | 0.000 | 0.000 | 0.000 | 0.006 | 0.000 | 0.000 | 163 | 11.3 |
| 21.6 | 0.000 | 0.000 | 0.000 | 0.190 | 0.000 | 0.000 | 580 | 40.2 |
| 21.8 | 0.000 | 0.000 | 0.000 | 1.044 | 0.000 | 0.000 | 1220 | 84.6 |
| 22.0 | 0.000 | 0.000 | 0.000 | 1.470 | 0.000 | 0.000 | 1610 | 112 |
| 22.2 | 0.000 | 0.000 | 0.000 | 1.293 | 0.000 | 0.000 | 1400 | 96.9 |
| 22.4 | 0.000 | 0.000 | 0.000 | 0.391 | 0.000 | 0.000 | 774 | 53.7 |
| 22.6 | 0.000 | 0.000 | 0.000 | 0.022 | 0.000 | 0.000 | 259 | 17.9 |

The peaks at 1.5 keV are below. A peak's place in LAK is the energy that has the same share of the electrons above it.

| Phase | Binding energy (eV) | In LAK (eV) | Height (b/eV per atom) | Made of |
| --- | --- | --- | --- | --- |
| CsS | 0.3 ± <0.1 | 0.3 | 349 | S p 75%, Cs p 18% |
| CsS | 2.6 ± <0.1 | 2.6 | 354 | S p 70%, Cs p 24% |
| CsS | 3.8 ± <0.1 | 3.8 | 188 | S p 73%, S s 16% |
| CsS | 8.5 ± 0.1 | 8.4 | 3340 | Cs p 98% |
| CsS | 10.4 ± 0.1 | 10.5 | 585 | S s 87%, Cs p 11% |
| CsS | 14.2 ± 0.1 | 14.3 | 597 | S s 96% |
| CsS | 22.0 ± 0.1 | 21.9 | 1610 | Cs s 100% |

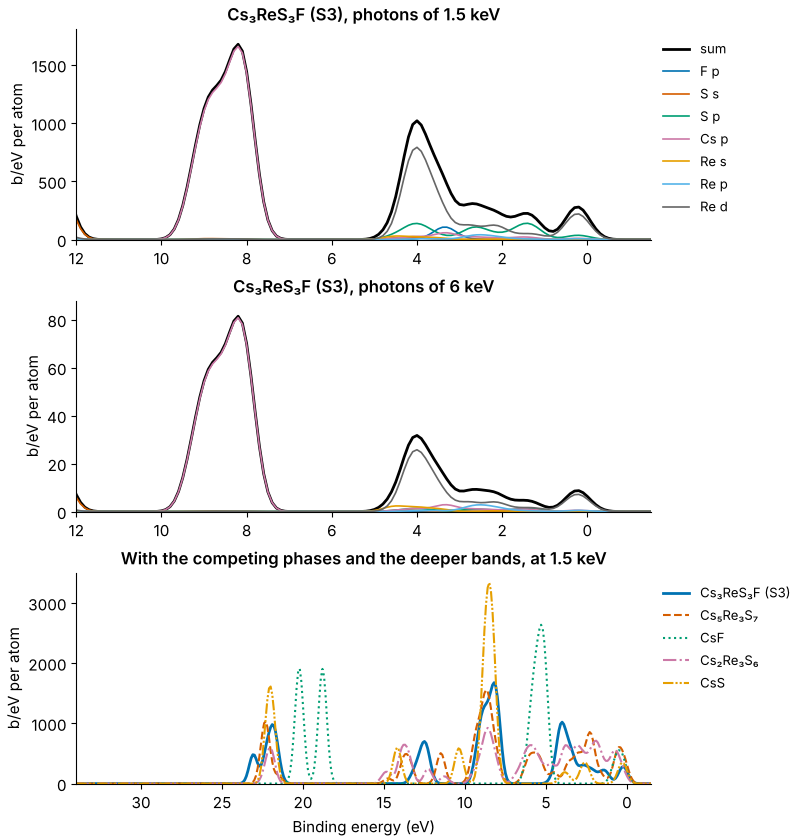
The valence photoemission of Cs3ReS3F (S3) in r²SCAN without spin–orbit coupling, by orbital at two photon energies, and beside its competing phases. Each crystal's energies are counted from its own valence top, or Fermi level if it has no gap, and lines are drawn 0.6 eV wide. The first two panels are scaled to the upper band, so a deeper peak may run off them.


Each is the whole time from the start to the converged result. Like runs can differ several times over from one machine to another.

```
```

## X-ray absorption at the K edges of Cs3ReS3F, polymorph S3

At a K edge an X-ray lifts a 1s electron into the empty states that have p character at the same atom. The edge's place follows the atom's charge, and its shape the neighbours' arrangement, so it is a fingerprint of the site that needs no long-range order. An electron-loss spectrum at small angles has the same shape.

The hole pulls those states down, so it is put in. For each absorbing site a supercell is converged in r²SCAN at a cutoff of 450 eV, with the atoms held and one electron taken from that atom's 1s shell. With that density held, many more bands are found on a mesh at least as fine, and VASP sums the dipole transitions into the imaginary permittivity ε₂. It prints that multiplied by the factor CH_AMPLIFICATION, and the cross-section is σ = ωε₂V/c, with V the supercell's volume.

A transition's energy is the cost of making the hole, plus the empty level's own energy, which in a metal is counted from the Fermi level. That holds a constant of the absorber's PAW file, so only differences between crystals have meaning. The absorbing atom can have a fuller PAW file than the others, with its hole or without, so one supercell's energy and count of electrons can differ from one absorbing element to the next. The holes are made on sites that are picked to differ in the ground state's core levels and in neighbours, and each stands for the sites that are most like it in both. Quadrupole transitions, spin–orbit coupling, vibrations, multiplets and the hole's lifetime are left out.

Polymorph S3 has the space group Cm and 16 atoms in its cell.

For reference, Cs5Re3S7, CsF, Cs2Re3S6 and CsS are relaxed in the same way and put through the same calculation. They made up the lowest mixture of competing phases at 0 K in the learned potential of the structure search. DFT may favour another mixture, so a sample that split could hold other phases, with other spectra.

### Cs3ReS3F, polymorph S3

Within 0.02 Å its space group is Cm, and its cell of 16 atoms has these vectors in Å, which fix x, y and z: a₁ = (0.0000, 7.8933, 0.0000); a₂ = (-1.7819, 0.0000, 7.8145); a₃ = (7.8079, -3.9466, -0.0062). Each atom's number in VASP's tables for this cell (a supercell has its own), its site and its fractional coordinates are:

(This output is printed above, under “Field gradients at the nuclei of Cs3ReS3F, polymorph S3”.)

(This table is printed above, under “Field gradients at the nuclei of Cs3ReS3F, polymorph S3”.)

Its holes are made in a supercell of 48 atoms, in which a hole's images lie at least 10.6 Å away. The electron leaves the cell, whose charge a uniform background cancels.

With this electronic permittivity, from r²SCAN for independent particles, the images' energy is 0.343 eV.

```
  frequency dependent      REAL DIELECTRIC FUNCTION (independent particle, no local field effects) density-density
     E(ev)        X           Y           Z
  ------------------------------------------------
    0.000000    5.072536    5.551316    5.165230
```

Only the diagonal is shown and used.

A hole in F1's 1s shell, on a 2×2×2 mesh. The settings with the hole are below, and then the last cycles without it and with it.

(This output is printed above, under “Core-level photoemission of Cs3ReS3F, polymorph S3”.)

The transitions use 992 bands on a 3×3×2 mesh, and are amplified 20000 times. These are VASP's rows round the strongest, with the energy in eV on its own scale and ε₂ along xx, yy and zz, cut of the off-diagonal columns, which aren't used:

```
    669.647908873738      0.549192444967      0.212628279425      0.646462742739
    669.670740080936      0.555373711418      0.241946698368      0.611881015496
    669.693571288134      0.533120929933      0.274985566851      0.513125069927
    669.716402495332      0.526016830919      0.358000984519      0.419403464668
    669.739233702530      0.550201674118      0.500689972059      0.380268358178
    669.762064909728      0.570969751220      0.626546863629      0.395896520028
    669.784896116927      0.558104937084      0.647688642495      0.439459746709
    669.807727324125      0.531205821177      0.570751241553      0.489501326591
    669.830558531323      0.499124439786      0.468177815884      0.513785950604
    669.853389738521      0.438478447087      0.410356239989      0.478769421856
    669.876220945719      0.368228095710      0.457045691946      0.401931274703
    669.899052152917      0.334971894097      0.608326547359      0.328689774390
    669.921883360115      0.329046410570      0.741812203977      0.280093342596
```

In the strongest row the mean of xx, yy and zz is 0.548, so before any further broadening σ = 669.8 eV × (0.548/20000) × 1445 Å³/(ħc = 1973.3 eV Å) = 1.34 Mb, as 1 Å² is 100 Mb. The table's scale differs from the bands' by a constant, and on theirs that row is at 6.40 eV.

With the PAW file's arbitrary constant, the hole changes the energy by (-1178.036) − (-998.906) = -179.130 eV, and the lowest empty level is at 3.272 eV. So on the scale with that constant, which isn't the photon's energy, the transitions begin at -175.859 eV. This site stands for F1.

A hole in S1's 1s shell, on a 2×2×2 mesh. The settings with the hole are below, and then the last cycles without it and with it.

```
ENCUT = 450
LREAL = Auto
NBANDS = 185
ISMEAR = 0
SIGMA = 0.03
METAGGA = R2SCAN
ICORELEVEL = 2
CLNT = 2
CLN = 1
CLL = 0
CLZ = 1
NELECT = 354.0

       N       E                     dE             d eps       ncg     rms          rms(c)
DAV:   8    -0.998932712856E+03   -0.87077E-04   -0.66080E-04  2088   0.126E-01    0.570E-02
DAV:   9    -0.998932746995E+03   -0.34139E-04   -0.28715E-04  1888   0.984E-02
   1 F= -.99893275E+03 E0= -.99893275E+03  d E =-.480503E-14
the core state eigenenergies are
   7-  1s  -2428.1306  2s   -212.2855  2p   -156.8929

       N       E                     dE             d eps       ncg     rms          rms(c)
DAV:  17    -0.951453800455E+03    0.16550E-04   -0.15835E-03  4488   0.160E-01    0.127E-01
DAV:  18    -0.951453811047E+03   -0.10592E-04   -0.37687E-04  2712   0.990E-02
   1 F= -.95145381E+03 E0= -.95145381E+03  d E =-.114976E-10
```

The transitions use 992 bands on a 3×3×2 mesh, and are amplified 200000 times. These are VASP's rows round the strongest, with the energy in eV on its own scale and ε₂ along xx, yy and zz, cut of the off-diagonal columns, which aren't used:

```
   2408.630105734263      0.129263433693      0.004164041366      0.438708662446
   2408.652927835161      0.051275773874      0.005018093441      0.156646039912
   2408.675749936059      0.050705500734      0.025616726477      0.045553844816
   2408.698572036957      0.186479153913      0.117619498607      0.045559117089
   2408.721394137855      0.574805610710      0.366936478093      0.124311952740
   2408.744216238753      1.200130178296      0.769232880412      0.258769826543
   2408.767038339652      1.683276536408      1.083184244182      0.363434158563
   2408.789860440550      1.584790011944      1.023970801845      0.342731487621
   2408.812682541448      1.000634861906      0.649223297281      0.216808375457
   2408.835504642346      0.423188523609      0.275721057643      0.091893911387
   2408.858326743244      0.119713414276      0.078326452790      0.026061510888
   2408.881148844142      0.022646793948      0.014917850768      0.004942249529
   2408.903970945040      0.003196781432      0.002568427778      0.000670275921
```

In the strongest row the mean of xx, yy and zz is 1.04, so before any further broadening σ = 2408.8 eV × (1.04/200000) × 1445 Å³/(ħc = 1973.3 eV Å) = 0.92 Mb, as 1 Å² is 100 Mb. The table's scale differs from the bands' by a constant, and on theirs that row is at 2.90 eV.

With the PAW file's arbitrary constant, the hole changes the energy by (-951.454) − (-998.933) = 47.479 eV, and the lowest empty level is at 2.653 eV. So on the scale with that constant, which isn't the photon's energy, the transitions begin at 50.132 eV. This site stands for S1.

A hole in S2's 1s shell, on a 2×2×2 mesh. The settings with the hole are below, and then the last cycles without it and with it.

```
ENCUT = 450
LREAL = Auto
NBANDS = 185
ISMEAR = 0
SIGMA = 0.03
METAGGA = R2SCAN
ICORELEVEL = 2
CLNT = 2
CLN = 1
CLL = 0
CLZ = 1
NELECT = 354.0

       N       E                     dE             d eps       ncg     rms          rms(c)
DAV:   8    -0.998932138018E+03   -0.11543E-03   -0.90311E-04  2864   0.122E-01    0.502E-02
DAV:   9    -0.998932167887E+03   -0.29869E-04   -0.29699E-04  1888   0.124E-01
   1 F= -.99893217E+03 E0= -.99893217E+03  d E =-.693033E-14
the core state eigenenergies are
   7-  1s  -2428.1223  2s   -212.2646  2p   -156.8730

       N       E                     dE             d eps       ncg     rms          rms(c)
DAV:  18    -0.951497715025E+03    0.11007E-04   -0.85781E-04  3760   0.125E-01    0.101E-01
DAV:  19    -0.951497717363E+03   -0.23378E-05   -0.10937E-04  1856   0.869E-02
   1 F= -.95149772E+03 E0= -.95149772E+03  d E =-.154024E-23
```

The transitions use 992 bands on a 3×3×2 mesh, and are amplified 200000 times. These are VASP's rows round the strongest, with the energy in eV on its own scale and ε₂ along xx, yy and zz, cut of the off-diagonal columns, which aren't used:

```
   2408.374243008392      0.000083782262      0.000091976746      0.003084226161
   2408.397062514554      0.000704464745      0.000768953374      0.025734898438
   2408.419882020717      0.004042358371      0.004374719853      0.145982408812
   2408.442701526880      0.015924018847      0.017037468642      0.566166482719
   2408.465521033042      0.043270399504      0.045661764199      1.508944554747
   2408.488340539205      0.081330747012      0.084526037744      2.773987016487
   2408.511160045368      0.105774377282      0.108221843079      3.523407181789
   2408.533979551531      0.094996953577      0.095729553351      3.090224917972
   2408.556799057693      0.058707805094      0.058321002284      1.866749620289
   2408.579618563856      0.024890508911      0.024376296365      0.773766725875
   2408.602438070019      0.007695812212      0.007124228589      0.219137893697
   2408.625257576181      0.006521635883      0.003122701705      0.042275020814
   2408.648077082344      0.034413676512      0.012273537120      0.005852572735
```

In the strongest row the mean of xx, yy and zz is 1.25, so before any further broadening σ = 2408.5 eV × (1.25/200000) × 1445 Å³/(ħc = 1973.3 eV Å) = 1.1 Mb, as 1 Å² is 100 Mb. The table's scale differs from the bands' by a constant, and on theirs that row is at 2.65 eV.

With the PAW file's arbitrary constant, the hole changes the energy by (-951.498) − (-998.932) = 47.434 eV, and the lowest empty level is at 2.630 eV. So on the scale with that constant, which isn't the photon's energy, the transitions begin at 50.064 eV. This site stands for S2, S3.

A hole in Cs1's 1s shell, on a 2×2×2 mesh. The settings with the hole are below, and then the last cycles without it and with it.

```
ENCUT = 450
LREAL = Auto
NBANDS = 185
ISMEAR = 0
SIGMA = 0.03
METAGGA = R2SCAN
ICORELEVEL = 2
CLNT = 3
CLN = 1
CLL = 0
CLZ = 1
NELECT = 354.0

       N       E                     dE             d eps       ncg     rms          rms(c)
DAV:  11    -0.100063192312E+04   -0.39381E-04   -0.48101E-04  1888   0.112E-01    0.226E-02
DAV:  12    -0.100063194571E+04   -0.22585E-04   -0.26164E-04  1888   0.546E-02
   1 F= -.10006319E+04 E0= -.10006319E+04  d E =-.803290E-13
the core state eigenenergies are
  25-  1s -35916.1970  2s  -5656.2839  2p  -5079.9197  3s  -1182.1669  3p   -995.5178
       3d   -721.8832  4s   -222.5495  4p   -162.2796  4d    -73.9858

       N       E                     dE             d eps       ncg     rms          rms(c)
DAV:  17    -0.421369736235E+03   -0.15307E-04   -0.16601E-03  4464   0.150E-01    0.268E-01
DAV:  18    -0.421369736970E+03   -0.73528E-06   -0.13232E-04  1936   0.812E-02
   1 F= -.42136974E+03 E0= -.42136974E+03  d E =-.859048E-22
```

The transitions use 992 bands on a 3×3×2 mesh, and are amplified 5e+07 times. These are VASP's rows round the strongest, with the energy in eV on its own scale and ε₂ along xx, yy and zz, cut of the off-diagonal columns, which aren't used:

```
  35801.577497091290      0.170857495350      0.120235988240      0.208794111568
  35801.602279137944      0.209305007677      0.132890751195      0.205302036014
  35801.627061184598      0.233974273783      0.133973772955      0.188571734262
  35801.651843231251      0.235140670759      0.131233312542      0.172483673408
  35801.676625277905      0.243996702159      0.135141881370      0.168840949864
  35801.701407324566      0.271887558623      0.144460302037      0.176173173784
  35801.726189371220      0.287447333903      0.153395578747      0.182396600880
  35801.750971417874      0.276920212708      0.152754928154      0.177965002433
  35801.775753464528      0.249800513935      0.131814174601      0.167483344687
  35801.800535511182      0.210995205340      0.100187934368      0.165733291511
  35801.825317557836      0.174793432015      0.083435032316      0.178936219083
  35801.850099604490      0.163866230869      0.091013451460      0.202276982635
  35801.874881651151      0.176036905420      0.108330434217      0.221442227383
```

In the strongest row the mean of xx, yy and zz is 0.208, so before any further broadening σ = 35801.7 eV × (0.208/5e+07) × 1445 Å³/(ħc = 1973.3 eV Å) = 0.0109 Mb, as 1 Å² is 100 Mb. The table's scale differs from the bands' by a constant, and on theirs that row is at 11.11 eV.

With the PAW file's arbitrary constant, the hole changes the energy by (-421.370) − (-1000.632) = 579.262 eV, and the lowest empty level is at 3.196 eV. So on the scale with that constant, which isn't the photon's energy, the transitions begin at 582.459 eV. This site stands for Cs1.

A hole in Cs2's 1s shell, on a 2×2×2 mesh. The settings with the hole are below, and then the last cycles without it and with it.

```
ENCUT = 450
LREAL = Auto
NBANDS = 185
ISMEAR = 0
SIGMA = 0.03
METAGGA = R2SCAN
ICORELEVEL = 2
CLNT = 3
CLN = 1
CLL = 0
CLZ = 1
NELECT = 354.0

       N       E                     dE             d eps       ncg     rms          rms(c)
DAV:   9    -0.100062830557E+04   -0.43837E-04   -0.70112E-04  2072   0.107E-01    0.481E-02
DAV:  10    -0.100062832670E+04   -0.21134E-04   -0.36514E-04  1904   0.961E-02
   1 F= -.10006283E+04 E0= -.10006283E+04  d E =-.691217E-13
the core state eigenenergies are
  25-  1s -35916.9181  2s  -5657.0000  2p  -5080.6366  3s  -1182.8734  3p   -996.2244
       3d   -722.5908  4s   -223.2394  4p   -162.9678  4d    -74.6699

       N       E                     dE             d eps       ncg     rms          rms(c)
DAV:  27    -0.420594888793E+03    0.26039E-03   -0.12418E-03  3376   0.182E-01    0.359E-01
DAV:  28    -0.420594890362E+03   -0.15685E-05   -0.37312E-04  2520   0.102E-01
   1 F= -.42059489E+03 E0= -.42059489E+03  d E =-.368225E-13
```

The transitions use 992 bands on a 3×3×2 mesh, and are amplified 5e+07 times. These are VASP's rows round the strongest, with the energy in eV on its own scale and ε₂ along xx, yy and zz, cut of the off-diagonal columns, which aren't used:

```
  35797.478640872760      0.421825824305      0.206606347430      0.212004849003
  35797.503428161937      0.490110380697      0.213982754086      0.213159779153
  35797.528215451108      0.529683118655      0.216366255425      0.203449032188
  35797.553002740286      0.512225769010      0.226325017680      0.200830291400
  35797.577790029463      0.473252327454      0.250283644553      0.215003498572
  35797.602577318634      0.462421887064      0.274712580048      0.234716662190
  35797.627364607812      0.461115929218      0.286665592104      0.236755572724
  35797.652151896989      0.410797155926      0.295397731006      0.212088611449
  35797.676939186160      0.324536653922      0.316272217096      0.182375701908
  35797.701726475338      0.261476241400      0.319069912923      0.165396673646
  35797.726513764515      0.229487054065      0.271893294094      0.157137678815
  35797.751301053686      0.200074635802      0.219328550279      0.157010287084
  35797.776088342864      0.172958591766      0.210520143379      0.174248719934
```

In the strongest row the mean of xx, yy and zz is 0.328, so before any further broadening σ = 35797.6 eV × (0.328/5e+07) × 1445 Å³/(ħc = 1973.3 eV Å) = 0.0172 Mb, as 1 Å² is 100 Mb. The table's scale differs from the bands' by a constant, and on theirs that row is at 7.02 eV.

With the PAW file's arbitrary constant, the hole changes the energy by (-420.595) − (-1000.628) = 580.033 eV, and the lowest empty level is at 3.189 eV. So on the scale with that constant, which isn't the photon's energy, the transitions begin at 583.223 eV. This site stands for Cs2.

A hole in Cs3's 1s shell, on a 2×2×2 mesh. The settings with the hole are below, and then the last cycles without it and with it.

```
ENCUT = 450
LREAL = Auto
NBANDS = 185
ISMEAR = 0
SIGMA = 0.03
METAGGA = R2SCAN
ICORELEVEL = 2
CLNT = 3
CLN = 1
CLL = 0
CLZ = 1
NELECT = 354.0

       N       E                     dE             d eps       ncg     rms          rms(c)
DAV:  11    -0.100062872948E+04   -0.46027E-04   -0.48169E-04  1888   0.100E-01    0.402E-02
DAV:  12    -0.100062875218E+04   -0.22700E-04   -0.26944E-04  1888   0.788E-02
   1 F= -.10006288E+04 E0= -.10006288E+04  d E =-.149909E-12
the core state eigenenergies are
  25-  1s -35916.5451  2s  -5656.6285  2p  -5080.2648  3s  -1182.5041  3p   -995.8550
       3d   -722.2212  4s   -222.8737  4p   -162.6025  4d    -74.3056

       N       E                     dE             d eps       ncg     rms          rms(c)
DAV:  17    -0.420986011926E+03    0.23090E-03   -0.10069E-03  3616   0.148E-01    0.163E+00
DAV:  18    -0.420985984819E+03    0.27107E-04   -0.18333E-04  2008   0.964E-02
   1 F= -.42098598E+03 E0= -.42098598E+03  d E =-.453405E-28
```

The transitions use 992 bands on a 3×3×2 mesh, and are amplified 5e+07 times. These are VASP's rows round the strongest, with the energy in eV on its own scale and ε₂ along xx, yy and zz, cut of the off-diagonal columns, which aren't used:

```
  35799.037450284653      0.210139929846      0.234245919328      0.161353262069
  35799.062234814621      0.161464716301      0.225756528243      0.143134603200
  35799.087019344595      0.135304951388      0.190919864186      0.127953249402
  35799.111803874563      0.158084534007      0.162859576365      0.132766675300
  35799.136588404537      0.212901570693      0.165665399146      0.164433170167
  35799.161372934512      0.263435945835      0.189619564330      0.192129555559
  35799.186157464479      0.286571768473      0.207128514796      0.191764554503
  35799.210941994454      0.275647025362      0.193061185842      0.183631783727
  35799.235726524428      0.233210334144      0.148021905896      0.187126997788
  35799.260511054395      0.187559240221      0.105186129448      0.193316133593
  35799.285295584370      0.172751486824      0.090377453582      0.198940234495
  35799.310080114337      0.177617034929      0.095868859548      0.216057370699
  35799.334864644312      0.169123238390      0.099615248960      0.235279466851
```

In the strongest row the mean of xx, yy and zz is 0.228, so before any further broadening σ = 35799.2 eV × (0.228/5e+07) × 1445 Å³/(ħc = 1973.3 eV Å) = 0.012 Mb, as 1 Å² is 100 Mb. The table's scale differs from the bands' by a constant, and on theirs that row is at 8.57 eV.

With the PAW file's arbitrary constant, the hole changes the energy by (-420.986) − (-1000.629) = 579.643 eV, and the lowest empty level is at 3.277 eV. So on the scale with that constant, which isn't the photon's energy, the transitions begin at 582.920 eV. This site stands for Cs3, Cs4.

A hole in Cs5's 1s shell, on a 2×2×2 mesh. The settings with the hole are below, and then the last cycles without it and with it.

```
ENCUT = 450
LREAL = Auto
NBANDS = 185
ISMEAR = 0
SIGMA = 0.03
METAGGA = R2SCAN
ICORELEVEL = 2
CLNT = 3
CLN = 1
CLL = 0
CLZ = 1
NELECT = 354.0

       N       E                     dE             d eps       ncg     rms          rms(c)
DAV:   9    -0.100063195226E+04   -0.67990E-04   -0.10068E-03  2384   0.120E-01    0.207E-02
DAV:  10    -0.100063198243E+04   -0.30166E-04   -0.45708E-04  1888   0.866E-02
   1 F= -.10006320E+04 E0= -.10006320E+04  d E =-.180074E-12
the core state eigenenergies are
  25-  1s -35916.4776  2s  -5656.5644  2p  -5080.2003  3s  -1182.4464  3p   -995.7973
       3d   -722.1628  4s   -222.8276  4p   -162.5576  4d    -74.2636

       N       E                     dE             d eps       ncg     rms          rms(c)
DAV:  20    -0.421096036377E+03    0.33266E-04   -0.77470E-04  3432   0.130E-01    0.213E-01
DAV:  21    -0.421096042449E+03   -0.60721E-05   -0.12075E-04  1904   0.985E-02
   1 F= -.42109604E+03 E0= -.42109604E+03  d E =-.889604E-25
```

The transitions use 992 bands on a 3×3×2 mesh, and are amplified 5e+07 times. These are VASP's rows round the strongest, with the energy in eV on its own scale and ε₂ along xx, yy and zz, cut of the off-diagonal columns, which aren't used:

```
  35800.588448078801      0.200152047265      0.104843285273      0.159374923593
  35800.613231852178      0.212170196581      0.130883435260      0.161164291850
  35800.638015625547      0.192301176822      0.161254816903      0.152190354068
  35800.662799398924      0.160881795241      0.199275694456      0.150704636302
  35800.687583172301      0.137492613696      0.241616915855      0.168814446809
  35800.712366945678      0.125242415411      0.277752637075      0.199638083053
  35800.737150719055      0.118132723945      0.293750330337      0.214594915799
  35800.761934492431      0.115974048377      0.281959313097      0.189485949481
  35800.786718265801      0.126859639414      0.253746163907      0.146421206682
  35800.811502039178      0.145628619771      0.226303498680      0.121636239898
  35800.836285812555      0.155499866932      0.206178373603      0.114397937416
  35800.861069585932      0.154403600790      0.191523098626      0.109521658264
  35800.885853359308      0.156352417025      0.180917419299      0.109581938373
```

In the strongest row the mean of xx, yy and zz is 0.209, so before any further broadening σ = 35800.7 eV × (0.209/5e+07) × 1445 Å³/(ħc = 1973.3 eV Å) = 0.0109 Mb, as 1 Å² is 100 Mb. The table's scale differs from the bands' by a constant, and on theirs that row is at 10.12 eV.

With the PAW file's arbitrary constant, the hole changes the energy by (-421.096) − (-1000.632) = 579.536 eV, and the lowest empty level is at 3.236 eV. So on the scale with that constant, which isn't the photon's energy, the transitions begin at 582.772 eV. This site stands for Cs5.

A hole in Cs6's 1s shell, on a 2×2×2 mesh. The settings with the hole are below, and then the last cycles without it and with it.

```
ENCUT = 450
LREAL = Auto
NBANDS = 185
ISMEAR = 0
SIGMA = 0.03
METAGGA = R2SCAN
ICORELEVEL = 2
CLNT = 3
CLN = 1
CLL = 0
CLZ = 1
NELECT = 354.0

       N       E                     dE             d eps       ncg     rms          rms(c)
DAV:   9    -0.100062946046E+04   -0.28116E-04   -0.87687E-04  2368   0.117E-01    0.195E-02
DAV:  10    -0.100062947721E+04   -0.16754E-04   -0.36458E-04  1888   0.916E-02
   1 F= -.10006295E+04 E0= -.10006295E+04  d E =-.488411E-13
the core state eigenenergies are
  25-  1s -35916.9897  2s  -5657.0729  2p  -5080.7093  3s  -1182.9481  3p   -996.2991
       3d   -722.6653  4s   -223.3174  4p   -163.0462  4d    -74.7493

       N       E                     dE             d eps       ncg     rms          rms(c)
DAV:  16    -0.420554275969E+03   -0.19114E-03   -0.16244E-03  4144   0.159E-01    0.140E+00
DAV:  17    -0.420554305919E+03   -0.29950E-04   -0.21200E-04  1888   0.994E-02
   1 F= -.42055431E+03 E0= -.42055431E+03  d E =-.203969E-17
```

The transitions use 992 bands on a 3×3×2 mesh, and are amplified 5e+07 times. These are VASP's rows round the strongest, with the energy in eV on its own scale and ε₂ along xx, yy and zz, cut of the off-diagonal columns, which aren't used:

```
  35798.964009386757      0.171286503957      0.219925846554      0.313942068973
  35798.988797176833      0.164158772752      0.184664768500      0.358187499059
  35799.013584966910      0.173904165899      0.156607590510      0.371054313285
  35799.038372756986      0.202905095846      0.174144813773      0.357567645829
  35799.063160547063      0.239896540588      0.226337302615      0.354021183594
  35799.087948337139      0.273731570599      0.262747046177      0.369282476770
  35799.112736127216      0.291328380448      0.254581390075      0.371152234787
  35799.137523917292      0.284107066829      0.219835861984      0.330985651297
  35799.162311707369      0.265352498113      0.195060719927      0.257475239143
  35799.187099497452      0.246727191082      0.189723372444      0.195671178521
  35799.211887287529      0.218594198199      0.190131147504      0.177298483183
  35799.236675077605      0.186429934459      0.200968331341      0.187763837741
  35799.261462867682      0.177288245602      0.235935049776      0.200129170762
```

In the strongest row the mean of xx, yy and zz is 0.306, so before any further broadening σ = 35799.1 eV × (0.306/5e+07) × 1445 Å³/(ħc = 1973.3 eV Å) = 0.016 Mb, as 1 Å² is 100 Mb. The table's scale differs from the bands' by a constant, and on theirs that row is at 8.50 eV.

With the PAW file's arbitrary constant, the hole changes the energy by (-420.554) − (-1000.629) = 580.075 eV, and the lowest empty level is at 3.192 eV. So on the scale with that constant, which isn't the photon's energy, the transitions begin at 583.267 eV. This site stands for Cs6.

### Cs5Re3S7, a competing phase

Within 0.02 Å its space group is Cm, and its cell of 30 atoms has these vectors in Å, which fix x, y and z: a₁ = (10.8179, -0.0095, -0.0005); a₂ = (5.3092, 9.4248, -0.0008); a₃ = (5.3162, 3.1045, 8.9673). Each atom's number in VASP's tables for this cell (a supercell has its own), its site and its fractional coordinates are:

(This output is printed above, under “Field gradients at the nuclei of Cs3ReS3F, polymorph S3”.)

(This table is printed above, under “Field gradients at the nuclei of Cs3ReS3F, polymorph S3”.)

Its holes are made in a supercell of 30 atoms, in which a hole's images lie at least 10.8 Å away. The electron leaves the cell, whose charge a uniform background cancels.

With this electronic permittivity, from r²SCAN for independent particles, the images' energy is 0.331 eV.

```
  frequency dependent      REAL DIELECTRIC FUNCTION (independent particle, no local field effects) density-density
     E(ev)        X           Y           Z
  ------------------------------------------------
    0.000000    6.474983    6.427857    6.489378
```

Only the diagonal is shown and used.

A hole in S2's 1s shell, on a 3×3×3 mesh. The settings with the hole are below, and then the last cycles without it and with it.

```
ENCUT = 450
LREAL = Auto
NBANDS = 116
ISMEAR = 0
SIGMA = 0.03
METAGGA = R2SCAN
ICORELEVEL = 2
CLNT = 1
CLN = 1
CLL = 0
CLZ = 1
NELECT = 216.0

       N       E                     dE             d eps       ncg     rms          rms(c)
DAV:   7    -0.708758353596E+03   -0.27694E-04   -0.52658E-04  3536   0.153E-01    0.883E-02
DAV:   8    -0.708758367225E+03   -0.13629E-04   -0.11231E-04  2288   0.118E-01
   1 F= -.70875837E+03 E0= -.70875837E+03  d E =-.539723E-11
the core state eigenenergies are
   1-  1s  -2426.2501  2s   -210.3689  2p   -154.9790

       N       E                     dE             d eps       ncg     rms          rms(c)
DAV:  28    -0.663274469246E+03   -0.40556E-03   -0.14890E-03  4432   0.171E-01    0.494E-01
DAV:  29    -0.663274444181E+03    0.25065E-04   -0.27142E-04  3040   0.141E-01
   1 F= -.66327444E+03 E0= -.66327444E+03  d E =-.273173E-11
```

The transitions use 624 bands on a 3×3×3 mesh, and are amplified 200000 times. These are VASP's rows round the strongest, with the energy in eV on its own scale and ε₂ along xx, yy and zz, cut of the off-diagonal columns, which aren't used:

```
   2410.789233652426      0.305702354408      0.892029307645      0.568205712383
   2410.811976699188      0.288539998234      0.849352400668      0.577378444373
   2410.834719745950      0.255773162265      0.798252202546      0.588685204444
   2410.857462792712      0.213558717751      0.808375771356      0.642342882298
   2410.880205839474      0.171836434306      0.900751088223      0.740972704034
   2410.902948886236      0.133932620472      1.026018547571      0.841197060947
   2410.925691932998      0.099218679517      1.103238809050      0.884606094318
   2410.948434979760      0.069978532113      1.066707416665      0.831648092086
   2410.971178026522      0.049233484302      0.911132826528      0.689698967512
   2410.993921073284      0.038933246841      0.687927206379      0.506499612938
   2411.016664120045      0.040166626063      0.474586281131      0.341610910747
   2411.039407166807      0.049528808282      0.336519838404      0.235581145912
   2411.062150213570      0.058274837251      0.281421870217      0.188355593025
```

In the strongest row the mean of xx, yy and zz is 0.696, so before any further broadening σ = 2410.9 eV × (0.696/200000) × 915 Å³/(ħc = 1973.3 eV Å) = 0.389 Mb, as 1 Å² is 100 Mb. The table's scale differs from the bands' by a constant, and on theirs that row is at 5.06 eV.

With the PAW file's arbitrary constant, the hole changes the energy by (-663.274) − (-708.758) = 45.484 eV, and the lowest empty level is at 4.603 eV. So on the scale with that constant, which isn't the photon's energy, the transitions begin at 50.087 eV. This site stands for S1, S2, S7, S10.

A hole in S3's 1s shell, on a 3×3×3 mesh. The settings with the hole are below, and then the last cycles without it and with it.

```
ENCUT = 450
LREAL = Auto
NBANDS = 116
ISMEAR = 0
SIGMA = 0.03
METAGGA = R2SCAN
ICORELEVEL = 2
CLNT = 1
CLN = 1
CLL = 0
CLZ = 1
NELECT = 216.0

       N       E                     dE             d eps       ncg     rms          rms(c)
DAV:   7    -0.708746327612E+03   -0.25122E-04   -0.44343E-04  3240   0.145E-01    0.109E-01
DAV:   8    -0.708746345645E+03   -0.18033E-04   -0.11700E-04  2312   0.118E-01
   1 F= -.70874635E+03 E0= -.70874635E+03  d E =-.861511E-11
the core state eigenenergies are
   1-  1s  -2428.2699  2s   -212.3662  2p   -156.9782

       N       E                     dE             d eps       ncg     rms          rms(c)
DAV:  14    -0.661222739434E+03   -0.31347E-04   -0.56038E-05  2352   0.910E-02    0.205E-01
DAV:  15    -0.661222718438E+03    0.20996E-04   -0.66297E-05  2392   0.857E-02
   1 F= -.66122272E+03 E0= -.66122272E+03  d E =-.123605E-11
```

The transitions use 624 bands on a 3×3×3 mesh, and are amplified 200000 times. These are VASP's rows round the strongest, with the energy in eV on its own scale and ε₂ along xx, yy and zz, cut of the off-diagonal columns, which aren't used:

```
   2410.294542485633      0.020379343142      0.029636731894      0.130464665966
   2410.317262858280      0.068376364562      0.100125365685      0.496252480121
   2410.339983230927      0.195319853710      0.281962170749      1.412226812372
   2410.362703603575      0.450943419011      0.680141730028      2.931809743915
   2410.385423976222      0.851920500702      1.447328056996      4.460931817105
   2410.408144348869      1.324202593835      2.606039918033      5.048862588627
   2410.430864721517      1.657450545689      3.700692597631      4.340807768750
   2410.453585094164      1.621600846427      3.960717034429      2.919022970204
   2410.476305466811      1.218053490923      3.144644900937      1.598395924527
   2410.499025839458      0.707295542803      1.870038407875      0.743833516984
   2410.521746212105      0.344312656185      0.891898120192      0.302341613684
   2410.544466584753      0.191612079278      0.422819162620      0.115812468287
   2410.567186957400      0.189634727967      0.265857108921      0.059813627125
```

In the strongest row the mean of xx, yy and zz is 3.23, so before any further broadening σ = 2410.4 eV × (3.23/200000) × 915 Å³/(ħc = 1973.3 eV Å) = 1.81 Mb, as 1 Å² is 100 Mb. The table's scale differs from the bands' by a constant, and on theirs that row is at 4.57 eV.

With the PAW file's arbitrary constant, the hole changes the energy by (-661.223) − (-708.746) = 47.524 eV, and the lowest empty level is at 4.434 eV. So on the scale with that constant, which isn't the photon's energy, the transitions begin at 51.958 eV. This site stands for S3, S8.

A hole in S4's 1s shell, on a 3×3×3 mesh. The settings with the hole are below, and then the last cycles without it and with it.

```
ENCUT = 450
LREAL = Auto
NBANDS = 116
ISMEAR = 0
SIGMA = 0.03
METAGGA = R2SCAN
ICORELEVEL = 2
CLNT = 1
CLN = 1
CLL = 0
CLZ = 1
NELECT = 216.0

       N       E                     dE             d eps       ncg     rms          rms(c)
DAV:   7    -0.708745613345E+03   -0.17974E-04   -0.44029E-04  3208   0.131E-01    0.925E-02
DAV:   8    -0.708745635026E+03   -0.21681E-04   -0.16307E-04  2640   0.120E-01
   1 F= -.70874564E+03 E0= -.70874564E+03  d E =-.126247E-10
the core state eigenenergies are
   1-  1s  -2428.1718  2s   -212.3020  2p   -156.9114

       N       E                     dE             d eps       ncg     rms          rms(c)
DAV:  16    -0.661294941670E+03   -0.60901E-04   -0.83581E-05  2472   0.998E-02    0.399E-02
DAV:  17    -0.661294966486E+03   -0.24816E-04   -0.10184E-04  2608   0.947E-02
   1 F= -.66129497E+03 E0= -.66129497E+03  d E =-.555038E-12
```

The transitions use 624 bands on a 3×3×3 mesh, and are amplified 200000 times. These are VASP's rows round the strongest, with the energy in eV on its own scale and ε₂ along xx, yy and zz, cut of the off-diagonal columns, which aren't used:

```
   2410.319654084969      0.123023062580      0.242478834122      0.002009045000
   2410.342383109199      0.392769372917      0.756896430662      0.003808794780
   2410.365112133429      0.976062864868      1.808455249175      0.009243233126
   2410.387841157659      1.902218604085      3.188350926904      0.020548991208
   2410.410570181890      3.091242269738      4.315774107329      0.038817935820
   2410.433299206120      4.264309329051      4.701419465852      0.059395540927
   2410.456028230351      4.812369907408      4.210343233791      0.069975672068
   2410.478757254581      4.288503557844      3.105035723089      0.062105073610
   2410.501486278811      3.008809648214      1.913935821563      0.041918104508
   2410.524215303042      1.696811417800      1.015055396105      0.022398656125
   2410.546944327272      0.811152074257      0.471640323596      0.012294316155
   2410.569673351502      0.386539136531      0.203528785683      0.017008485702
   2410.592402375733      0.237922610930      0.102633430332      0.042742838350
```

In the strongest row the mean of xx, yy and zz is 3.03, so before any further broadening σ = 2410.5 eV × (3.03/200000) × 915 Å³/(ħc = 1973.3 eV Å) = 1.69 Mb, as 1 Å² is 100 Mb. The table's scale differs from the bands' by a constant, and on theirs that row is at 4.59 eV.

With the PAW file's arbitrary constant, the hole changes the energy by (-661.295) − (-708.746) = 47.451 eV, and the lowest empty level is at 4.427 eV. So on the scale with that constant, which isn't the photon's energy, the transitions begin at 51.878 eV. This site stands for S4, S5.

A hole in S6's 1s shell, on a 3×3×3 mesh. The settings with the hole are below, and then the last cycles without it and with it.

```
ENCUT = 450
LREAL = Auto
NBANDS = 116
ISMEAR = 0
SIGMA = 0.03
METAGGA = R2SCAN
ICORELEVEL = 2
CLNT = 1
CLN = 1
CLL = 0
CLZ = 1
NELECT = 216.0

       N       E                     dE             d eps       ncg     rms          rms(c)
DAV:   7    -0.708746392059E+03   -0.28301E-04   -0.62235E-04  3768   0.157E-01    0.879E-02
DAV:   8    -0.708746407522E+03   -0.15463E-04   -0.12017E-04  2344   0.119E-01
   1 F= -.70874641E+03 E0= -.70874641E+03  d E =-.590467E-11
the core state eigenenergies are
   1-  1s  -2428.2861  2s   -212.3845  2p   -156.9963

       N       E                     dE             d eps       ncg     rms          rms(c)
DAV:  14    -0.661223322097E+03   -0.35482E-04   -0.56569E-05  2480   0.101E-01    0.144E-01
DAV:  15    -0.661223348707E+03   -0.26610E-04   -0.95995E-05  2448   0.847E-02
   1 F= -.66122335E+03 E0= -.66122335E+03  d E =-.293573E-13
```

The transitions use 624 bands on a 3×3×3 mesh, and are amplified 200000 times. These are VASP's rows round the strongest, with the energy in eV on its own scale and ε₂ along xx, yy and zz, cut of the off-diagonal columns, which aren't used:

```
   2410.268829834699      0.015390902548      0.020660557015      0.183553982724
   2410.291547823013      0.051177313493      0.065349533914      0.644620515118
   2410.314265811327      0.132861150169      0.164447310246      1.710563077274
   2410.336983799641      0.278760594734      0.370050782296      3.356577185178
   2410.359701787955      0.511866494073      0.840643405471      4.842914716168
   2410.382419776269      0.864131066639      1.803639529193      5.160107675525
   2410.405137764583      1.282102886614      3.136164442408      4.133293466751
   2410.427855752897      1.540750509056      4.082641514126      2.580827047481
   2410.450573741211      1.432181369949      3.932180812309      1.311851293671
   2410.473291729525      1.028102294159      2.859621432172      0.552609812032
   2410.496009717839      0.597552768515      1.641090307463      0.191166609651
   2410.518727706153      0.338952982333      0.818342074931      0.062852846803
   2410.541445694466      0.294123664484      0.428230909011      0.040515173760
```

In the strongest row the mean of xx, yy and zz is 2.85, so before any further broadening σ = 2410.4 eV × (2.85/200000) × 915 Å³/(ħc = 1973.3 eV Å) = 1.59 Mb, as 1 Å² is 100 Mb. The table's scale differs from the bands' by a constant, and on theirs that row is at 4.54 eV.

With the PAW file's arbitrary constant, the hole changes the energy by (-661.223) − (-708.746) = 47.523 eV, and the lowest empty level is at 4.433 eV. So on the scale with that constant, which isn't the photon's energy, the transitions begin at 51.956 eV. This site stands for S6, S9.

A hole in Cs1's 1s shell, on a 3×3×3 mesh. The settings with the hole are below, and then the last cycles without it and with it.

```
ENCUT = 450
LREAL = Auto
NBANDS = 116
ISMEAR = 0
SIGMA = 0.03
METAGGA = R2SCAN
ICORELEVEL = 2
CLNT = 2
CLN = 1
CLL = 0
CLZ = 1
NELECT = 216.0

       N       E                     dE             d eps       ncg     rms          rms(c)
DAV:   9    -0.710454528688E+03   -0.19823E-04   -0.33725E-04  3248   0.104E-01    0.646E-02
DAV:  10    -0.710454536961E+03   -0.82729E-05   -0.92514E-05  2200   0.122E-01
   1 F= -.71045454E+03 E0= -.71045454E+03  d E =-.238408E-12
the core state eigenenergies are
  15-  1s -35915.5505  2s  -5655.6334  2p  -5079.2697  3s  -1181.5114  3p   -994.8623
       3d   -721.2282  4s   -221.8861  4p   -161.6154  4d    -73.3195

       N       E                     dE             d eps       ncg     rms          rms(c)
DAV:  24    -0.132075503444E+03    0.11002E-03   -0.74784E-04  4544   0.960E-02    0.160E+00
DAV:  25    -0.132075508730E+03   -0.52865E-05   -0.66515E-05  2584   0.843E-02
   1 F= -.13207551E+03 E0= -.13207551E+03  d E =-.361543E-28
```

The transitions use 624 bands on a 3×3×3 mesh, and are amplified 5e+07 times. These are VASP's rows round the strongest, with the energy in eV on its own scale and ε₂ along xx, yy and zz, cut of the off-diagonal columns, which aren't used:

```
  35805.693004775298      0.390801997025      0.379918099963      0.311523782356
  35805.717777609752      0.392531966186      0.393897255447      0.301521355838
  35805.742550444214      0.351051898144      0.384786660780      0.375317296686
  35805.767323278669      0.286715389184      0.327100642084      0.474824652121
  35805.792096113124      0.247676558317      0.277710107143      0.549068860870
  35805.816868947579      0.269522403403      0.285377506735      0.567047705627
  35805.841641782041      0.338462445068      0.324042965347      0.531766524213
  35805.866414616496      0.384605200147      0.329058336568      0.462926905393
  35805.891187450950      0.350858015648      0.276373274056      0.363344637309
  35805.915960285405      0.260884580912      0.210347796186      0.258125714925
  35805.940733119867      0.188539285345      0.188964571650      0.209298188387
  35805.965505954322      0.176046424834      0.217028217442      0.234543446692
  35805.990278788777      0.198048820057      0.241778213754      0.270231468499
```

In the strongest row the mean of xx, yy and zz is 0.398, so before any further broadening σ = 35805.8 eV × (0.398/5e+07) × 915 Å³/(ħc = 1973.3 eV Å) = 0.0132 Mb, as 1 Å² is 100 Mb. The table's scale differs from the bands' by a constant, and on theirs that row is at 15.23 eV.

With the PAW file's arbitrary constant, the hole changes the energy by (-132.076) − (-710.455) = 578.379 eV, and the lowest empty level is at 4.728 eV. So on the scale with that constant, which isn't the photon's energy, the transitions begin at 583.107 eV. This site stands for Cs1.

A hole in Cs2's 1s shell, on a 3×3×3 mesh. The settings with the hole are below, and then the last cycles without it and with it.

```
ENCUT = 450
LREAL = Auto
NBANDS = 116
ISMEAR = 0
SIGMA = 0.03
METAGGA = R2SCAN
ICORELEVEL = 2
CLNT = 2
CLN = 1
CLL = 0
CLZ = 1
NELECT = 216.0

       N       E                     dE             d eps       ncg     rms          rms(c)
DAV:   9    -0.710456039453E+03   -0.15674E-04   -0.31495E-04  3200   0.111E-01    0.367E-02
DAV:  10    -0.710456046596E+03   -0.71429E-05   -0.93521E-05  2176   0.112E-01
   1 F= -.71045605E+03 E0= -.71045605E+03  d E =-.272533E-12
the core state eigenenergies are
  15-  1s -35916.3516  2s  -5656.4327  2p  -5080.0691  3s  -1182.3095  3p   -995.6605
       3d   -722.0263  4s   -222.6829  4p   -162.4120  4d    -74.1157

       N       E                     dE             d eps       ncg     rms          rms(c)
DAV:  35    -0.131266884513E+03    0.42642E-04   -0.80644E-05  2352   0.699E-02    0.135E+00
DAV:  36    -0.131266867982E+03    0.16531E-04   -0.27837E-05  2160   0.769E-02
   1 F= -.13126687E+03 E0= -.13126687E+03  d E =-.171321E-24
```

The transitions use 624 bands on a 3×3×3 mesh, and are amplified 5e+07 times. These are VASP's rows round the strongest, with the energy in eV on its own scale and ε₂ along xx, yy and zz, cut of the off-diagonal columns, which aren't used:

```
  35802.859183133209      0.341254091813      0.243550080106      0.225917446791
  35802.883962908767      0.356618174515      0.292085427236      0.246135040227
  35802.908742684333      0.333869403774      0.359212187150      0.256445116898
  35802.933522459898      0.300401040071      0.396051565323      0.275605553954
  35802.958302235464      0.290631071144      0.395458520991      0.304629839735
  35802.983082011022      0.321691071061      0.385960422904      0.330596584766
  35803.007861786587      0.361162409730      0.380800928857      0.330381618935
  35803.032641562153      0.354442377843      0.375732941017      0.289018559355
  35803.057421337711      0.308852979451      0.374264257963      0.225089596695
  35803.082201113277      0.271777787892      0.375328687716      0.175359954832
  35803.106980888842      0.258819646221      0.362077515397      0.159054096469
  35803.131760664408      0.257400346095      0.326965122579      0.164846112322
  35803.156540439966      0.246445360345      0.273365421314      0.160483376823
```

In the strongest row the mean of xx, yy and zz is 0.357, so before any further broadening σ = 35803.0 eV × (0.357/5e+07) × 915 Å³/(ħc = 1973.3 eV Å) = 0.0119 Mb, as 1 Å² is 100 Mb. The table's scale differs from the bands' by a constant, and on theirs that row is at 12.40 eV.

With the PAW file's arbitrary constant, the hole changes the energy by (-131.267) − (-710.456) = 579.189 eV, and the lowest empty level is at 4.225 eV. So on the scale with that constant, which isn't the photon's energy, the transitions begin at 583.414 eV. This site stands for Cs2, Cs4, Cs7.

A hole in Cs5's 1s shell, on a 3×3×3 mesh. The settings with the hole are below, and then the last cycles without it and with it.

```
ENCUT = 450
LREAL = Auto
NBANDS = 116
ISMEAR = 0
SIGMA = 0.03
METAGGA = R2SCAN
ICORELEVEL = 2
CLNT = 2
CLN = 1
CLL = 0
CLZ = 1
NELECT = 216.0

       N       E                     dE             d eps       ncg     rms          rms(c)
DAV:   8    -0.710452508812E+03    0.42625E-05   -0.68527E-04  3704   0.121E-01    0.544E-02
DAV:   9    -0.710452522170E+03   -0.13358E-04   -0.19645E-04  2512   0.118E-01
   1 F= -.71045252E+03 E0= -.71045252E+03  d E =-.212781E-14
the core state eigenenergies are
  15-  1s -35916.2707  2s  -5656.3523  2p  -5079.9888  3s  -1182.2271  3p   -995.5781
       3d   -721.9443  4s   -222.5964  4p   -162.3252  4d    -74.0281

       N       E                     dE             d eps       ncg     rms          rms(c)
DAV:  20    -0.131246025726E+03   -0.46642E-04   -0.36239E-04  3984   0.118E-01    0.411E-01
DAV:  21    -0.131246005959E+03    0.19766E-04   -0.68301E-05  2672   0.866E-02
   1 F= -.13124601E+03 E0= -.13124601E+03  d E =-.147074E-28
```

The transitions use 624 bands on a 3×3×3 mesh, and are amplified 5e+07 times. These are VASP's rows round the strongest, with the energy in eV on its own scale and ε₂ along xx, yy and zz, cut of the off-diagonal columns, which aren't used:

```
  35801.413558637774      0.212740176681      0.175733636478      0.446113218356
  35801.438338184329      0.197301491951      0.147135860902      0.466876468648
  35801.463117730884      0.198096265138      0.129810282700      0.485586915533
  35801.487897277439      0.204682571511      0.131655721357      0.501571808290
  35801.512676823986      0.208335884125      0.159958647547      0.505717814892
  35801.537456370541      0.217974812958      0.209631080419      0.504202350886
  35801.562235917096      0.230577171930      0.249822503458      0.479735846636
  35801.587015463643      0.227400263220      0.250336892665      0.412596117077
  35801.611795010198      0.207015217017      0.221223828181      0.330976627904
  35801.636574556753      0.191523772919      0.195665686644      0.289213266498
  35801.661354103300      0.194976417454      0.189082937773      0.302840269258
  35801.686133649855      0.204458394117      0.198697429174      0.329301660644
  35801.710913196410      0.198312489267      0.209071099483      0.318987656781
```

In the strongest row the mean of xx, yy and zz is 0.32, so before any further broadening σ = 35801.6 eV × (0.32/5e+07) × 915 Å³/(ħc = 1973.3 eV Å) = 0.0106 Mb, as 1 Å² is 100 Mb. The table's scale differs from the bands' by a constant, and on theirs that row is at 10.95 eV.

With the PAW file's arbitrary constant, the hole changes the energy by (-131.246) − (-710.453) = 579.207 eV, and the lowest empty level is at 4.274 eV. So on the scale with that constant, which isn't the photon's energy, the transitions begin at 583.481 eV. This site stands for Cs3, Cs5.

A hole in Cs6's 1s shell, on a 3×3×3 mesh. The settings with the hole are below, and then the last cycles without it and with it.

```
ENCUT = 450
LREAL = Auto
NBANDS = 116
ISMEAR = 0
SIGMA = 0.03
METAGGA = R2SCAN
ICORELEVEL = 2
CLNT = 2
CLN = 1
CLL = 0
CLZ = 1
NELECT = 216.0

       N       E                     dE             d eps       ncg     rms          rms(c)
DAV:   9    -0.710453829368E+03   -0.13199E-04   -0.38929E-04  3400   0.117E-01    0.608E-02
DAV:  10    -0.710453838633E+03   -0.92648E-05   -0.85180E-05  2152   0.108E-01
   1 F= -.71045384E+03 E0= -.71045384E+03  d E =-.188756E-14
the core state eigenenergies are
  15-  1s -35916.5467  2s  -5656.6282  2p  -5080.2647  3s  -1182.5029  3p   -995.8539
       3d   -722.2201  4s   -222.8720  4p   -162.6007  4d    -74.3036

       N       E                     dE             d eps       ncg     rms          rms(c)
DAV:  21    -0.131028886017E+03   -0.37359E-04   -0.12500E-03  5176   0.128E-01    0.334E-01
DAV:  22    -0.131028900033E+03   -0.14016E-04   -0.64609E-05  2336   0.763E-02
   1 F= -.13102890E+03 E0= -.13102890E+03  d E =-.361355E-19
```

The transitions use 624 bands on a 3×3×3 mesh, and are amplified 5e+07 times. These are VASP's rows round the strongest, with the energy in eV on its own scale and ε₂ along xx, yy and zz, cut of the off-diagonal columns, which aren't used:

```
  35801.553461975549      0.221348841472      0.221150934721      0.296995626608
  35801.578243000971      0.226287212904      0.234604235706      0.222447592473
  35801.603024026394      0.276628991427      0.284301507289      0.231469159274
  35801.627805051809      0.339008049637      0.339824534563      0.311834274895
  35801.652586077231      0.381178135281      0.388611912956      0.421521460350
  35801.677367102646      0.390330663949      0.433192324874      0.541231593848
  35801.702148128068      0.365198220217      0.448041031509      0.643501336075
  35801.726929153490      0.314095328319      0.397424905223      0.677871845793
  35801.751710178905      0.267311266010      0.310703991941      0.621968741615
  35801.776491204328      0.256190536179      0.258187105199      0.520618978321
  35801.801272229750      0.268528977688      0.255796663345      0.429774378211
  35801.826053255165      0.261587259473      0.258437534152      0.339302421690
  35801.850834280587      0.232815327746      0.238279920502      0.231472233862
```

In the strongest row the mean of xx, yy and zz is 0.486, so before any further broadening σ = 35801.7 eV × (0.486/5e+07) × 915 Å³/(ħc = 1973.3 eV Å) = 0.0161 Mb, as 1 Å² is 100 Mb. The table's scale differs from the bands' by a constant, and on theirs that row is at 11.09 eV.

With the PAW file's arbitrary constant, the hole changes the energy by (-131.029) − (-710.454) = 579.425 eV, and the lowest empty level is at 4.182 eV. So on the scale with that constant, which isn't the photon's energy, the transitions begin at 583.607 eV. This site stands for Cs6.

### CsF, a competing phase

Within 0.02 Å its space group is Fm-3m, and its cell of 2 atoms has these vectors in Å, which fix x, y and z: a₁ = (0.0000, 2.9773, 2.9773); a₂ = (2.9773, 0.0000, 2.9773); a₃ = (2.9773, 2.9773, 0.0000). Each atom's number in VASP's tables for this cell (a supercell has its own), its site and its fractional coordinates are:

```
  1 F1    0.00000 0.00000 0.00000
  2 Cs1   0.50000 0.50000 0.50000
```

| Site | Atoms in the cell | Neighbours (within 1.2 times either atom's nearest, as they are or scaled by covalent radii, with no atom but hydrogen between; a cation among anions lists only those) |
| --- | --- | --- |
| F1 | 1 | 6 Cs at 2.98 Å |
| Cs1 | 1 | 6 F at 2.98 Å |

Its holes are made in a supercell of 26 atoms, in which a hole's images lie at least 9.4 Å away. The electron leaves the cell, whose charge a uniform background cancels.

With this electronic permittivity, from r²SCAN for independent particles, the images' energy is 0.959 eV.

(This output is printed above, under “Core-level photoemission of Cs3ReS3F, polymorph S3”.)

A hole in F1's 1s shell, on a 2×2×2 mesh. The settings with the hole are below, and then the last cycles without it and with it.

(This output is printed above, under “Core-level photoemission of Cs3ReS3F, polymorph S3”.)

The transitions use 496 bands on a 3×3×3 mesh, and are amplified 20000 times. These are VASP's rows round the strongest, with the energy in eV on its own scale and ε₂ along xx, yy and zz, cut of the off-diagonal columns, which aren't used:

```
    668.959333877177      2.134249837040      2.134249837040      2.134249837040
    668.982222057920      2.060747769453      2.060747769453      2.060747769453
    669.005110238662      1.809230722350      1.809230722350      1.809230722350
    669.027998419405      1.691568146701      1.691568146701      1.691568146701
    669.050886600148      1.926962579668      1.926962579668      1.926962579668
    669.073774780890      2.278041536481      2.278041536481      2.278041536481
    669.096662961633      2.284402471503      2.284402471503      2.284402471503
    669.119551142376      1.805413526353      1.805413526353      1.805413526353
    669.142439323118      1.114315147249      1.114315147249      1.114315147249
    669.165327503861      0.554827799056      0.554827799056      0.554827799056
    669.188215684604      0.267147443114      0.267147443114      0.267147443114
    669.211103865346      0.170694871872      0.170694871872      0.170694871872
    669.233992046089      0.127719505317      0.127719505317      0.127719505317
```

In the strongest row the mean of xx, yy and zz is 2.28, so before any further broadening σ = 669.1 eV × (2.28/20000) × 686 Å³/(ħc = 1973.3 eV Å) = 2.66 Mb, as 1 Å² is 100 Mb. The table's scale differs from the bands' by a constant, and on theirs that row is at 5.71 eV.

With the PAW file's arbitrary constant, the hole changes the energy by (-618.340) − (-439.728) = -178.612 eV, and the lowest empty level is at 4.561 eV. So on the scale with that constant, which isn't the photon's energy, the transitions begin at -174.051 eV. This site stands for F1.

A hole in Cs1's 1s shell, on a 2×2×2 mesh. The settings with the hole are below, and then the last cycles without it and with it.

```
ENCUT = 450
LREAL = Auto
NBANDS = 112
ISMEAR = 0
SIGMA = 0.03
METAGGA = R2SCAN
ICORELEVEL = 2
CLNT = 2
CLN = 1
CLL = 0
CLZ = 1
NELECT = 208.0

       N       E                     dE             d eps       ncg     rms          rms(c)
DAV:   7    -0.441452053345E+03   -0.35557E-03   -0.28348E-03  1096   0.205E-01    0.649E-02
DAV:   8    -0.441452061785E+03   -0.84401E-05   -0.72484E-05   704   0.348E-02
   1 F= -.44145206E+03 E0= -.44145206E+03  d E =-.135682E-15
the core state eigenenergies are
  14-  1s -35916.8739  2s  -5656.9594  2p  -5080.5956  3s  -1182.8375  3p   -996.1884
       3d   -722.5545  4s   -223.2116  4p   -162.9408  4d    -74.6452

       N       E                     dE             d eps       ncg     rms          rms(c)
DAV:  21     0.138592975195E+03    0.48931E-04   -0.13183E-04   704   0.340E-02    0.342E-01
DAV:  22     0.138592993410E+03    0.18214E-04   -0.17056E-04   736   0.390E-02
   1 F= 0.13859299E+03 E0= 0.13859299E+03  d E =-.408982E-28
```

The transitions use 496 bands on a 3×3×3 mesh, and are amplified 5e+07 times. These are VASP's rows round the strongest, with the energy in eV on its own scale and ε₂ along xx, yy and zz, cut of the off-diagonal columns, which aren't used:

```
  35805.399181817549      0.355734029538      0.355734029538      0.355734029538
  35805.423970395917      0.440963388769      0.440963388769      0.440963388769
  35805.448758974278      0.574520653537      0.574520653537      0.574520653537
  35805.473547552647      0.834186363432      0.834186363432      0.834186363432
  35805.498336131008      1.081839679274      1.081839679274      1.081839679274
  35805.523124709376      1.213323751789      1.213323751789      1.213323751789
  35805.547913287737      1.292456383836      1.292456383836      1.292456383836
  35805.572701866105      1.286393993007      1.286393993007      1.286393993007
  35805.597490444467      1.110708087500      1.110708087500      1.110708087500
  35805.622279022835      0.813643155084      0.813643155084      0.813643155084
  35805.647067601196      0.597609935254      0.597609935254      0.597609935254
  35805.671856179564      0.609005814038      0.609005814038      0.609005814038
  35805.696644757925      0.696219936450      0.696219936450      0.696219936450
```

In the strongest row the mean of xx, yy and zz is 1.29, so before any further broadening σ = 35805.5 eV × (1.29/5e+07) × 686 Å³/(ħc = 1973.3 eV Å) = 0.0322 Mb, as 1 Å² is 100 Mb. The table's scale differs from the bands' by a constant, and on theirs that row is at 14.94 eV.

With the PAW file's arbitrary constant, the hole changes the energy by (138.593) − (-441.452) = 580.045 eV, and the lowest empty level is at 4.120 eV. So on the scale with that constant, which isn't the photon's energy, the transitions begin at 584.166 eV. This site stands for Cs1.

### Cs2Re3S6, a competing phase

Within 0.02 Å its space group is C2/c, and its cell of 44 atoms has these vectors in Å, which fix x, y and z: a₁ = (0.0000, -9.9336, 0.0000); a₂ = (-8.7441, 4.9668, -0.0114); a₃ = (0.3221, 0.0000, -12.1009). Each atom's number in VASP's tables for this cell (a supercell has its own), its site and its fractional coordinates are:

(This output is printed above, under “Field gradients at the nuclei of Cs3ReS3F, polymorph S3”.)

(This table is printed above, under “Field gradients at the nuclei of Cs3ReS3F, polymorph S3”.)

Its holes are made in a supercell of 44 atoms, in which a hole's images lie at least 9.9 Å away. The electron leaves the cell, whose charge a uniform background cancels.

With this electronic permittivity, from r²SCAN for independent particles, the images' energy is 0.232 eV.

(This output is printed above, under “Core-level photoemission of Cs3ReS3F, polymorph S3”.)

A hole in S1's 1s shell, on a 3×3×2 mesh. The settings with the hole are below, and then the last cycles without it and with it.

```
ENCUT = 450
LREAL = Auto
NBANDS = 158
ISMEAR = 0
SIGMA = 0.03
METAGGA = R2SCAN
ICORELEVEL = 2
CLNT = 1
CLN = 1
CLL = 0
CLZ = 1
NELECT = 300.0

       N       E                     dE             d eps       ncg     rms          rms(c)
DAV:   7    -0.106233894733E+04   -0.67557E-04   -0.56619E-04  2920   0.121E-01    0.840E-02
DAV:   8    -0.106233895487E+04   -0.75373E-05   -0.12308E-04  2016   0.144E-01
   1 F= -.10623390E+04 E0= -.10623390E+04  d E =-.307044E-13
the core state eigenenergies are
   1-  1s  -2427.1951  2s   -211.2739  2p   -155.8878

       N       E                     dE             d eps       ncg     rms          rms(c)
DAV:  22    -0.101584796214E+04   -0.12437E-04   -0.16858E-03  5040   0.119E-01    0.165E-01
DAV:  23    -0.101584796420E+04   -0.20599E-05   -0.55988E-05  2128   0.823E-02
   1 F= -.10158480E+04 E0= -.10158480E+04  d E =-.330347E-20
```

The transitions use 752 bands on a 3×3×2 mesh, and are amplified 200000 times. These are VASP's rows round the strongest, with the energy in eV on its own scale and ε₂ along xx, yy and zz, cut of the off-diagonal columns, which aren't used:

```
   2411.154669861759      0.233505137490      0.036514780227      0.594349584316
   2411.177335479937      0.123296913972      0.122080854865      0.237161639757
   2411.200001098116      0.137387642854      0.389251163331      0.073353550720
   2411.222666716295      0.288775725909      0.919403620592      0.037138309865
   2411.245332334474      0.542987885820      1.620437011403      0.047946014149
   2411.267997952653      0.814537955620      2.233796396377      0.070432427737
   2411.290663570832      0.995753174694      2.519118879347      0.092165773588
   2411.313329189011      1.018841971621      2.358283129492      0.103276603227
   2411.335994807190      0.907654499770      1.825562373275      0.099862823218
   2411.358660425369      0.755990335148      1.207424651962      0.091581507257
   2411.381326043547      0.630146473401      0.752205470058      0.088008444858
   2411.403991661726      0.521775134969      0.471374976227      0.083380522503
   2411.426657279905      0.399289172861      0.278664407922      0.068294180547
```

In the strongest row the mean of xx, yy and zz is 1.2, so before any further broadening σ = 2411.3 eV × (1.2/200000) × 1051 Å³/(ħc = 1973.3 eV Å) = 0.772 Mb, as 1 Å² is 100 Mb. The table's scale differs from the bands' by a constant, and on theirs that row is at 5.43 eV.

With the PAW file's arbitrary constant, the hole changes the energy by (-1015.848) − (-1062.339) = 46.491 eV, and the lowest empty level is at 5.072 eV. So on the scale with that constant, which isn't the photon's energy, the transitions begin at 51.563 eV. This site stands for S1, S2, S3.

A hole in S4's 1s shell, on a 3×3×2 mesh. The settings with the hole are below, and then the last cycles without it and with it.

```
ENCUT = 450
LREAL = Auto
NBANDS = 158
ISMEAR = 0
SIGMA = 0.03
METAGGA = R2SCAN
ICORELEVEL = 2
CLNT = 1
CLN = 1
CLL = 0
CLZ = 1
NELECT = 300.0

       N       E                     dE             d eps       ncg     rms          rms(c)
DAV:   7    -0.106235309412E+04   -0.46614E-04   -0.93137E-04  3136   0.244E-01    0.100E-01
DAV:   8    -0.106235309378E+04    0.34348E-06   -0.19678E-04  2032   0.178E-01
   1 F= -.10623531E+04 E0= -.10623531E+04  d E =-.611481E-14
the core state eigenenergies are
   1-  1s  -2425.8833  2s   -209.9991  2p   -154.6094

       N       E                     dE             d eps       ncg     rms          rms(c)
DAV:  16    -0.101722769925E+04    0.11451E-03   -0.38156E-03  4912   0.327E-01    0.580E-01
DAV:  17    -0.101722774241E+04   -0.43163E-04   -0.29494E-04  2672   0.147E-01
   1 F= -.10172277E+04 E0= -.10172277E+04  d E =-.299366E-22
```

The transitions use 752 bands on a 3×3×2 mesh, and are amplified 200000 times. These are VASP's rows round the strongest, with the energy in eV on its own scale and ε₂ along xx, yy and zz, cut of the off-diagonal columns, which aren't used:

```
   2412.226304825594      0.116839584758      0.251973939612      0.290163814621
   2412.249002276051      0.123765599500      0.314952930998      0.323412132741
   2412.271699726507      0.127649573482      0.409583246454      0.364873771967
   2412.294397176964      0.122974443525      0.520748828431      0.423612246389
   2412.317094627421      0.108735153185      0.635761867479      0.525638351129
   2412.339792077878      0.093235908710      0.744022672051      0.685857927664
   2412.362489528334      0.084345941297      0.799327191960      0.834364195999
   2412.385186978791      0.080097694270      0.741253941077      0.855021428492
   2412.407884429247      0.076722549836      0.591382026918      0.740575771175
   2412.430581879704      0.080812867149      0.443821376799      0.596325322860
   2412.453279330161      0.103123326219      0.353662260203      0.500800552622
   2412.475976780617      0.140354036836      0.306175501485      0.467165730938
   2412.498674231074      0.171803279868      0.278856889113      0.503987144172
```

In the strongest row the mean of xx, yy and zz is 0.573, so before any further broadening σ = 2412.4 eV × (0.573/200000) × 1051 Å³/(ħc = 1973.3 eV Å) = 0.368 Mb, as 1 Å² is 100 Mb. The table's scale differs from the bands' by a constant, and on theirs that row is at 6.50 eV.

With the PAW file's arbitrary constant, the hole changes the energy by (-1017.228) − (-1062.353) = 45.125 eV, and the lowest empty level is at 5.344 eV. So on the scale with that constant, which isn't the photon's energy, the transitions begin at 50.470 eV. This site stands for S4.

A hole in S5's 1s shell, on a 3×3×2 mesh. The settings with the hole are below, and then the last cycles without it and with it.

```
ENCUT = 450
LREAL = Auto
NBANDS = 158
ISMEAR = 0
SIGMA = 0.03
METAGGA = R2SCAN
ICORELEVEL = 2
CLNT = 1
CLN = 1
CLL = 0
CLZ = 1
NELECT = 300.0

       N       E                     dE             d eps       ncg     rms          rms(c)
DAV:   7    -0.106234330846E+04   -0.71788E-04   -0.59580E-04  2960   0.127E-01    0.769E-02
DAV:   8    -0.106234331282E+04   -0.43568E-05   -0.12922E-04  2032   0.143E-01
   1 F= -.10623433E+04 E0= -.10623433E+04  d E =-.818887E-13
the core state eigenenergies are
   1-  1s  -2427.2492  2s   -211.3395  2p   -155.9521

       N       E                     dE             d eps       ncg     rms          rms(c)
DAV:  23    -0.101580786268E+04   -0.73469E-04   -0.50815E-03  5632   0.361E-01    0.282E-01
DAV:  24    -0.101580782719E+04    0.35487E-04   -0.31884E-04  2808   0.111E-01
   1 F= -.10158078E+04 E0= -.10158078E+04  d E =-.746236E-22
```

The transitions use 752 bands on a 3×3×2 mesh, and are amplified 200000 times. These are VASP's rows round the strongest, with the energy in eV on its own scale and ε₂ along xx, yy and zz, cut of the off-diagonal columns, which aren't used:

```
   2411.127528114556      0.011625473854      0.199786366510      0.457687216179
   2411.150199590419      0.013745787224      0.463136309964      0.295276752966
   2411.172871066282      0.032416446326      0.831063882174      0.337442565317
   2411.195542542145      0.087847225018      1.215043849403      0.522813318418
   2411.218214018008      0.199245254916      1.635592388819      0.838813139462
   2411.240885493871      0.342835447564      2.079652662009      1.262596723335
   2411.263556969734      0.446630608108      2.306712756905      1.595600851560
   2411.286228445596      0.462715949326      2.116348618724      1.579324724155
   2411.308899921459      0.415663734674      1.629360493599      1.220742024956
   2411.331571397322      0.379465289972      1.142955939567      0.798331816532
   2411.354242873185      0.413778097708      0.867891260020      0.558593654170
   2411.376914349048      0.480170614654      0.781130403356      0.541423527630
   2411.399585824911      0.477626996109      0.712243155539      0.674352528929
```

In the strongest row the mean of xx, yy and zz is 1.45, so before any further broadening σ = 2411.3 eV × (1.45/200000) × 1051 Å³/(ħc = 1973.3 eV Å) = 0.931 Mb, as 1 Å² is 100 Mb. The table's scale differs from the bands' by a constant, and on theirs that row is at 5.40 eV.

With the PAW file's arbitrary constant, the hole changes the energy by (-1015.808) − (-1062.343) = 46.535 eV, and the lowest empty level is at 5.178 eV. So on the scale with that constant, which isn't the photon's energy, the transitions begin at 51.714 eV. This site stands for S5.

A hole in S6's 1s shell, on a 3×3×2 mesh. The settings with the hole are below, and then the last cycles without it and with it.

```
ENCUT = 450
LREAL = Auto
NBANDS = 158
ISMEAR = 0
SIGMA = 0.03
METAGGA = R2SCAN
ICORELEVEL = 2
CLNT = 1
CLN = 1
CLL = 0
CLZ = 1
NELECT = 300.0

       N       E                     dE             d eps       ncg     rms          rms(c)
DAV:   7    -0.106234349515E+04   -0.68804E-04   -0.57455E-04  2904   0.126E-01    0.770E-02
DAV:   8    -0.106234349965E+04   -0.45056E-05   -0.12703E-04  2016   0.145E-01
   1 F= -.10623435E+04 E0= -.10623435E+04  d E =-.156128E-13
the core state eigenenergies are
   1-  1s  -2427.1292  2s   -211.1269  2p   -155.7472

       N       E                     dE             d eps       ncg     rms          rms(c)
DAV:  17    -0.101583182474E+04   -0.70833E-04   -0.83948E-04  3992   0.129E-01    0.664E-02
DAV:  18    -0.101583182104E+04    0.37012E-05   -0.80551E-05  2048   0.108E-01
   1 F= -.10158318E+04 E0= -.10158318E+04  d E =-.275854E-21
```

The transitions use 752 bands on a 3×3×2 mesh, and are amplified 200000 times. These are VASP's rows round the strongest, with the energy in eV on its own scale and ε₂ along xx, yy and zz, cut of the off-diagonal columns, which aren't used:

```
   2410.004009292016      0.002135850162      0.000826987048      0.004845074903
   2410.026717463626      0.019632812107      0.007611667060      0.044552936441
   2410.049425635235      0.121144151729      0.047030636887      0.275036645799
   2410.072133806844      0.502719796738      0.195429156421      1.141955932933
   2410.094841978454      1.405710315477      0.547189842649      3.195274719805
   2410.117550150063      2.653962794535      1.034423138070      6.037662792469
   2410.140258321672      3.391954581881      1.323692347488      7.725485254128
   2410.162966493282      2.957851526383      1.155662649049      6.754080164427
   2410.185674664891      1.850651622356      0.724183802610      4.276513326643
   2410.208382836501      1.111386805922      0.436473468911      2.709406549315
   2410.231091008110      1.123009352144      0.443160885521      2.945512959214
   2410.253799179719      1.435240218944      0.567622219414      3.860205253281
   2410.276507351329      1.433127702237      0.567487350304      3.885762766198
```

In the strongest row the mean of xx, yy and zz is 4.15, so before any further broadening σ = 2410.1 eV × (4.15/200000) × 1051 Å³/(ħc = 1973.3 eV Å) = 2.66 Mb, as 1 Å² is 100 Mb. The table's scale differs from the bands' by a constant, and on theirs that row is at 4.28 eV.

With the PAW file's arbitrary constant, the hole changes the energy by (-1015.832) − (-1062.343) = 46.512 eV, and the lowest empty level is at 4.267 eV. So on the scale with that constant, which isn't the photon's energy, the transitions begin at 50.779 eV. This site stands for S6.

A hole in Cs1's 1s shell, on a 3×3×2 mesh. The settings with the hole are below, and then the last cycles without it and with it.

```
ENCUT = 450
LREAL = Auto
NBANDS = 158
ISMEAR = 0
SIGMA = 0.03
METAGGA = R2SCAN
ICORELEVEL = 2
CLNT = 2
CLN = 1
CLL = 0
CLZ = 1
NELECT = 300.0

       N       E                     dE             d eps       ncg     rms          rms(c)
DAV:   8    -0.106405333599E+04   -0.52581E-04   -0.81937E-04  2192   0.110E-01    0.434E-02
DAV:   9    -0.106405335220E+04   -0.16211E-04   -0.35787E-04  1792   0.120E-01
   1 F= -.10640534E+04 E0= -.10640534E+04  d E =-.192876E-12
the core state eigenenergies are
  25-  1s -35915.0590  2s  -5655.1435  2p  -5078.7795  3s  -1181.0242  3p   -994.3750
       3d   -720.7406  4s   -221.4034  4p   -161.1332  4d    -72.8384

       N       E                     dE             d eps       ncg     rms          rms(c)
DAV:  20    -0.486124540092E+03   -0.95246E-04   -0.14612E-03  3872   0.131E-01    0.765E-01
DAV:  21    -0.486124559571E+03   -0.19479E-04   -0.13132E-04  1824   0.978E-02
   1 F= -.48612456E+03 E0= -.48612456E+03  d E =-.382444E-20
```

The transitions use 752 bands on a 3×3×2 mesh, and are amplified 5e+07 times. These are VASP's rows round the strongest, with the energy in eV on its own scale and ε₂ along xx, yy and zz, cut of the off-diagonal columns, which aren't used:

```
  35799.712485327436      0.084027958400      0.145334580197      0.242355437654
  35799.737262025366      0.078409819152      0.172745852486      0.216058867023
  35799.762038723304      0.079169643693      0.248488823281      0.201321062516
  35799.786815421241      0.091848552965      0.387750468691      0.225389923690
  35799.811592119171      0.115803502022      0.550797516771      0.281358339018
  35799.836368817108      0.135986868856      0.702242353937      0.333900324558
  35799.861145515039      0.132726767583      0.819060107593      0.345658328742
  35799.885922212976      0.106988533546      0.853908047892      0.309312123150
  35799.910698910913      0.077783829067      0.790628490963      0.242620768077
  35799.935475608843      0.058511537264      0.667891915690      0.182607003909
  35799.960252306781      0.052009557634      0.512318483707      0.169465440343
  35799.985029004711      0.061360888684      0.377992485322      0.219265609882
  35800.009805702648      0.086962759519      0.325859497522      0.313008230971
```

In the strongest row the mean of xx, yy and zz is 0.432, so before any further broadening σ = 35799.9 eV × (0.432/5e+07) × 1051 Å³/(ħc = 1973.3 eV Å) = 0.0165 Mb, as 1 Å² is 100 Mb. The table's scale differs from the bands' by a constant, and on theirs that row is at 9.25 eV.

With the PAW file's arbitrary constant, the hole changes the energy by (-486.125) − (-1064.053) = 577.929 eV, and the lowest empty level is at 5.457 eV. So on the scale with that constant, which isn't the photon's energy, the transitions begin at 583.386 eV. This site stands for Cs1.

A hole in Cs2's 1s shell, on a 3×3×2 mesh. The settings with the hole are below, and then the last cycles without it and with it.

```
ENCUT = 450
LREAL = Auto
NBANDS = 158
ISMEAR = 0
SIGMA = 0.03
METAGGA = R2SCAN
ICORELEVEL = 2
CLNT = 2
CLN = 1
CLL = 0
CLZ = 1
NELECT = 300.0

       N       E                     dE             d eps       ncg     rms          rms(c)
DAV:   8    -0.106405357986E+04   -0.69362E-04   -0.94869E-04  3424   0.120E-01    0.597E-02
DAV:   9    -0.106405359841E+04   -0.18554E-04   -0.33151E-04  2216   0.107E-01
   1 F= -.10640536E+04 E0= -.10640536E+04  d E =-.362287E-15
the core state eigenenergies are
  25-  1s -35914.7670  2s  -5654.8528  2p  -5078.4887  3s  -1180.7359  3p   -994.0868
       3d   -720.4521  4s   -221.1192  4p   -160.8493  4d    -72.5556

       N       E                     dE             d eps       ncg     rms          rms(c)
DAV:  20    -0.486400228080E+03   -0.19096E-03   -0.29782E-03  4920   0.253E-01    0.106E+00
DAV:  21    -0.486400260657E+03   -0.32577E-04   -0.11087E-04  2144   0.121E-01
   1 F= -.48640026E+03 E0= -.48640026E+03  d E =-.197206E-19
```

The transitions use 752 bands on a 3×3×2 mesh, and are amplified 5e+07 times. These are VASP's rows round the strongest, with the energy in eV on its own scale and ε₂ along xx, yy and zz, cut of the off-diagonal columns, which aren't used:

```
  35802.398381011648      0.166549606535      0.175543069615      0.211415191317
  35802.423155727323      0.149251982706      0.197613918370      0.221677107359
  35802.447930443006      0.134892432631      0.238555177278      0.275119127611
  35802.472705158681      0.138350555235      0.301984245802      0.341053662707
  35802.497479874364      0.170764835706      0.381879605335      0.369063068173
  35802.522254590047      0.244520103729      0.455802345476      0.366898851501
  35802.547029305722      0.333070009624      0.485756899334      0.365336368238
  35802.571804021405      0.368725254392      0.442389474863      0.357821383239
  35802.596578737081      0.321202778218      0.346995896317      0.331983214098
  35802.621353452763      0.242057757514      0.267155779946      0.297801492568
  35802.646128168439      0.198919918699      0.259346094413      0.269143244686
  35802.670902884121      0.192746527804      0.312627917800      0.248799577416
  35802.695677599797      0.188352798845      0.371853575561      0.230187088813
```

In the strongest row the mean of xx, yy and zz is 0.395, so before any further broadening σ = 35802.5 eV × (0.395/5e+07) × 1051 Å³/(ħc = 1973.3 eV Å) = 0.0151 Mb, as 1 Å² is 100 Mb. The table's scale differs from the bands' by a constant, and on theirs that row is at 11.93 eV.

With the PAW file's arbitrary constant, the hole changes the energy by (-486.400) − (-1064.054) = 577.653 eV, and the lowest empty level is at 5.400 eV. So on the scale with that constant, which isn't the photon's energy, the transitions begin at 583.053 eV. This site stands for Cs2.

A hole in Cs3's 1s shell, on a 3×3×2 mesh. The settings with the hole are below, and then the last cycles without it and with it.

```
ENCUT = 450
LREAL = Auto
NBANDS = 158
ISMEAR = 0
SIGMA = 0.03
METAGGA = R2SCAN
ICORELEVEL = 2
CLNT = 2
CLN = 1
CLL = 0
CLZ = 1
NELECT = 300.0

       N       E                     dE             d eps       ncg     rms          rms(c)
DAV:   8    -0.106405286029E+04   -0.46095E-04   -0.86342E-04  2120   0.119E-01    0.453E-02
DAV:   9    -0.106405287927E+04   -0.18980E-04   -0.38036E-04  1792   0.116E-01
   1 F= -.10640529E+04 E0= -.10640529E+04  d E =-.618550E-18
the core state eigenenergies are
  25-  1s -35914.7807  2s  -5654.8660  2p  -5078.5020  3s  -1180.7479  3p   -994.0988
       3d   -720.4642  4s   -221.1291  4p   -160.8591  4d    -72.5648

       N       E                     dE             d eps       ncg     rms          rms(c)
DAV:  32    -0.486419732527E+03   -0.98752E-04   -0.24386E-03  3392   0.215E-01    0.132E+00
DAV:  33    -0.486419702012E+03    0.30515E-04   -0.79796E-05  1600   0.163E-01
   1 F= -.48641970E+03 E0= -.48641970E+03  d E =-.315800E-11
```

The transitions use 752 bands on a 3×3×2 mesh, and are amplified 5e+07 times. These are VASP's rows round the strongest, with the energy in eV on its own scale and ε₂ along xx, yy and zz, cut of the off-diagonal columns, which aren't used:

```
  35814.759756753658      0.135726400410      0.238328409124      0.243557389626
  35814.784530950012      0.147674001060      0.211164889149      0.243822371685
  35814.809305146366      0.188344003877      0.201604410875      0.310322685371
  35814.834079342720      0.226357848007      0.195796487837      0.413798915356
  35814.858853539074      0.254406232444      0.228355670567      0.475442691894
  35814.883627735428      0.301531274787      0.323692398871      0.451860326958
  35814.908401931789      0.337156367377      0.411041497405      0.362760490631
  35814.933176128143      0.296496137389      0.386843467262      0.252496432813
  35814.957950324497      0.207678835336      0.270843291587      0.169281733933
  35814.982724520851      0.156362432088      0.173714201717      0.136421522270
  35815.007498717205      0.173209066349      0.142610713571      0.139411521011
  35815.032272913559      0.210337243531      0.135212143015      0.147301689645
  35815.057047109920      0.207053952722      0.110244872068      0.141138121525
```

In the strongest row the mean of xx, yy and zz is 0.37, so before any further broadening σ = 35814.9 eV × (0.37/5e+07) × 1051 Å³/(ħc = 1973.3 eV Å) = 0.0141 Mb, as 1 Å² is 100 Mb. The table's scale differs from the bands' by a constant, and on theirs that row is at 24.30 eV.

With the PAW file's arbitrary constant, the hole changes the energy by (-486.420) − (-1064.053) = 577.633 eV, and the lowest empty level is at 5.448 eV. So on the scale with that constant, which isn't the photon's energy, the transitions begin at 583.081 eV. This site stands for Cs3.

### CsS, a competing phase

Within 0.02 Å its space group is P-62m, and its cell of 12 atoms has these vectors in Å, which fix x, y and z: a₁ = (0.0000, 0.0000, 6.1904); a₂ = (9.3116, 0.0000, 0.0000); a₃ = (-4.6558, 8.0640, 0.0000). Each atom's number in VASP's tables for this cell (a supercell has its own), its site and its fractional coordinates are:

(This output is printed above, under “Field gradients at the nuclei of Cs3ReS3F, polymorph S3”.)

(This table is printed above, under “Field gradients at the nuclei of Cs3ReS3F, polymorph S3”.)

Its holes are made in a supercell of 36 atoms, in which a hole's images lie at least 11.2 Å away. The electron leaves the cell, whose charge a uniform background cancels.

With this electronic permittivity, from r²SCAN for independent particles, the images' energy is 0.513 eV.

```
  frequency dependent      REAL DIELECTRIC FUNCTION (independent particle, no local field effects) density-density
     E(ev)        X           Y           Z
  ------------------------------------------------
    0.000000    3.352575    3.352575    4.039872
```

Only the diagonal is shown and used.

A hole in S1's 1s shell, on a 2×2×2 mesh. The settings with the hole are below, and then the last cycles without it and with it.

```
ENCUT = 450
LREAL = Auto
NBANDS = 143
ISMEAR = 0
SIGMA = 0.03
METAGGA = R2SCAN
ICORELEVEL = 2
CLNT = 1
CLN = 1
CLL = 0
CLZ = 1
NELECT = 270.0

       N       E                     dE             d eps       ncg     rms          rms(c)
DAV:   6    -0.634756133958E+03   -0.18145E-03   -0.25939E-04  1220   0.473E-02    0.342E-02
DAV:   7    -0.634756101059E+03    0.32900E-04   -0.42247E-05   740   0.157E-02
   1 F= -.63475610E+03 E0= -.63475610E+03  d E =-.102808E-10
the core state eigenenergies are
   1-  1s  -2428.5857  2s   -212.6184  2p   -157.2354

       N       E                     dE             d eps       ncg     rms          rms(c)
DAV:  62    -0.586327790328E+03   -0.81608E-04   -0.44155E-06   625   0.493E-03    0.100E+00
DAV:  63    -0.586327758142E+03    0.32186E-04   -0.11109E-06   625   0.240E-03
   1 F= -.58632776E+03 E0= -.58632773E+03  d E =-.631380E-04
```

The transitions use 960 bands on a 3×3×3 mesh, and are amplified 200000 times. These are VASP's rows round the strongest, with the energy in eV on its own scale and ε₂ along xx, yy and zz, cut of the off-diagonal columns, which aren't used:

```
   2407.404175972420      0.001755455897      0.001755455897      0.041028219866
   2407.427013751340      0.000694555680      0.000694555680      0.068129239049
   2407.449851530261      0.000185421013      0.000185421013      0.387386194377
   2407.472689309182      0.000042110348      0.000042110348      1.810556982274
   2407.495527088102      0.000033057226      0.000033057226      5.747915245312
   2407.518364867023      0.000058257676      0.000058257676     12.293998982224
   2407.541202645943      0.000077108525      0.000077108525     17.690556731943
   2407.564040424863      0.000068981109      0.000068981109     17.097479463326
   2407.586878203784      0.000041523423      0.000041523423     11.077009927113
   2407.609715982705      0.000016804299      0.000016804299      4.801074086216
   2407.632553761625      0.000004566465      0.000004566465      1.389451466119
   2407.655391540546      0.000000831921      0.000000831921      0.268030295131
   2407.678229319466      0.000000101427      0.000000101427      0.034412015418
```

In the strongest row the mean of xx, yy and zz is 5.9, so before any further broadening σ = 2407.5 eV × (5.9/200000) × 1394 Å³/(ħc = 1973.3 eV Å) = 5.02 Mb, as 1 Å² is 100 Mb. The table's scale differs from the bands' by a constant, and on theirs that row is at 1.68 eV.

With the PAW file's arbitrary constant, the hole changes the energy by (-586.328) − (-634.756) = 48.428 eV, and the lowest empty level is at 1.673 eV. So on the scale with that constant, which isn't the photon's energy, the transitions begin at 50.101 eV. This site stands for S1, S2.

A hole in Cs1's 1s shell, on a 2×2×2 mesh. The settings with the hole are below, and then the last cycles without it and with it.

```
ENCUT = 450
LREAL = Auto
NBANDS = 143
ISMEAR = 0
SIGMA = 0.03
METAGGA = R2SCAN
ICORELEVEL = 2
CLNT = 2
CLN = 1
CLL = 0
CLZ = 1
NELECT = 270.0

       N       E                     dE             d eps       ncg     rms          rms(c)
DAV:   6    -0.636463072252E+03   -0.10103E-03   -0.33524E-04  1905   0.476E-02    0.634E-02
DAV:   7    -0.636463099887E+03   -0.27635E-04   -0.44196E-05  1170   0.258E-02
   1 F= -.63646310E+03 E0= -.63646310E+03  d E =-.103040E-23
the core state eigenenergies are
  19-  1s -35917.0220  2s  -5657.1042  2p  -5080.7405  3s  -1182.9829  3p   -996.3338
       3d   -722.6996  4s   -223.3587  4p   -163.0880  4d    -74.7921

       N       E                     dE             d eps       ncg     rms          rms(c)
DAV:  46    -0.564750395866E+02    0.45992E-04   -0.66001E-05  1695   0.150E-02    0.469E-01
DAV:  47    -0.564750060579E+02    0.33529E-04   -0.87222E-05  1770   0.158E-02
   1 F= -.56475006E+02 E0= -.56475006E+02  d E =-.117172E-28
```

The transitions use 960 bands on a 3×3×3 mesh, and are amplified 5e+07 times. These are VASP's rows round the strongest, with the energy in eV on its own scale and ε₂ along xx, yy and zz, cut of the off-diagonal columns, which aren't used:

```
  35794.744775012303      0.040582304152      0.026729610907      0.002766410633
  35794.769563623056      0.106586223131      0.060240524791      0.003140931386
  35794.794352233810      0.238757599119      0.125106853710      0.004270214655
  35794.819140844564      0.418959579343      0.210628712467      0.006941112371
  35794.843929455317      0.593972805281      0.299365879253      0.012163280237
  35794.868718066071      0.696106980140      0.385229466269      0.019678981419
  35794.893506676824      0.658600393610      0.444798358304      0.026083648099
  35794.918295287578      0.500485767750      0.445245809227      0.028585529640
  35794.943083898332      0.345918600556      0.405249141213      0.028419435239
  35794.967872509085      0.263246907622      0.360983264433      0.026033794541
  35794.992661119839      0.204580653449      0.296750200232      0.020042532159
  35795.017449730600      0.131145039383      0.200174099991      0.012333090288
  35795.042238341353      0.066104374616      0.111397723844      0.007753237274
```

In the strongest row the mean of xx, yy and zz is 0.376, so before any further broadening σ = 35794.9 eV × (0.376/5e+07) × 1394 Å³/(ħc = 1973.3 eV Å) = 0.019 Mb, as 1 Å² is 100 Mb. The table's scale differs from the bands' by a constant, and on theirs that row is at 4.28 eV.

With the PAW file's arbitrary constant, the hole changes the energy by (-56.475) − (-636.463) = 579.988 eV, and the lowest empty level is at 3.415 eV. So on the scale with that constant, which isn't the photon's energy, the transitions begin at 583.403 eV. This site stands for Cs1.

A hole in Cs2's 1s shell, on a 2×2×2 mesh. The settings with the hole are below, and then the last cycles without it and with it.

```
ENCUT = 450
LREAL = Auto
NBANDS = 143
ISMEAR = 0
SIGMA = 0.03
METAGGA = R2SCAN
ICORELEVEL = 2
CLNT = 2
CLN = 1
CLL = 0
CLZ = 1
NELECT = 270.0

       N       E                     dE             d eps       ncg     rms          rms(c)
DAV:   7    -0.636458542046E+03   -0.39290E-04   -0.51182E-05  1170   0.267E-02    0.378E-02
DAV:   8    -0.636458528964E+03    0.13081E-04   -0.51218E-05  1275   0.228E-02
   1 F= -.63645853E+03 E0= -.63645853E+03  d E =-.135779E-23
the core state eigenenergies are
  19-  1s -35917.3728  2s  -5657.4533  2p  -5081.0900  3s  -1183.3260  3p   -996.6770
       3d   -723.0434  4s   -223.6913  4p   -163.4196  4d    -75.1214

       N       E                     dE             d eps       ncg     rms          rms(c)
DAV:  23    -0.560838785311E+02    0.93527E-04   -0.43797E-04  1965   0.442E-02    0.183E+00
DAV:  24    -0.560838602514E+02    0.18280E-04   -0.22006E-04  1800   0.315E-02
   1 F= -.56083860E+02 E0= -.56083860E+02  d E =-.107615E-20
```

The transitions use 960 bands on a 3×3×3 mesh, and are amplified 5e+07 times. These are VASP's rows round the strongest, with the energy in eV on its own scale and ε₂ along xx, yy and zz, cut of the off-diagonal columns, which aren't used:

```
  35802.128706656389      0.219077672660      0.198208971070      0.158749203767
  35802.153497984385      0.204850224573      0.177095416631      0.169645614899
  35802.178289312382      0.165650055579      0.157191391221      0.176890541598
  35802.203080640378      0.133776625303      0.158400478280      0.220954209500
  35802.227871968375      0.144698708234      0.193041311508      0.317747025022
  35802.252663296371      0.198689807184      0.244772074007      0.418371177034
  35802.277454624360      0.255908540745      0.272099079923      0.453449852370
  35802.302245952356      0.275978593098      0.255961124869      0.403061974589
  35802.327037280353      0.254784995219      0.226849627164      0.330327955470
  35802.351828608349      0.217054975577      0.216403734559      0.309990002532
  35802.376619936345      0.192275726586      0.223663505037      0.313017794420
  35802.401411264342      0.198852669392      0.243979813749      0.275228943264
  35802.426202592331      0.226091931888      0.276113981250      0.219389471780
```

In the strongest row the mean of xx, yy and zz is 0.327, so before any further broadening σ = 35802.3 eV × (0.327/5e+07) × 1394 Å³/(ħc = 1973.3 eV Å) = 0.0166 Mb, as 1 Å² is 100 Mb. The table's scale differs from the bands' by a constant, and on theirs that row is at 11.67 eV.

With the PAW file's arbitrary constant, the hole changes the energy by (-56.084) − (-636.459) = 580.375 eV, and the lowest empty level is at 3.221 eV. So on the scale with that constant, which isn't the photon's energy, the transitions begin at 583.596 eV. This site stands for Cs2.

### The spectra

Each is the mean over directions and sites, broadened by a Gaussian of 0.7 eV and a Lorentzian of 0.4 eV. Energies are counted from where the reference's curve first reaches half its greatest height. Two crystals' maxima need not be the same features. So the reference's whole curve is moved, in steps of 0.01 eV up to 4 either way, and scaled, until it fits the other best by least squares, leaving out the last 4 eV. The misfit is the root mean square of what is left, as a share of the curve's own, and the shift is given only where that is under 15%. Transitions are kept up to 20 eV above the lowest empty level, or until bands run out, so an edge with weak low states ends soon after its main peak. A charged cell's images would raise a tightly bound final state by their energy and lower a free one by as much, so they aren't corrected for. The error bar is the largest of the difference between two crystals' image energies, the fit's own uncertainty, taken as half the range of shifts whose misfit is within a tenth of the best, and the spectra's step of 0.05 eV. Re's edge in Cs3ReS3F wasn't calculated. In S3 these sites' edges stand in for their element's other sites: S1 and S2 (of 3 sites); Cs1, Cs2, Cs3, Cs5 and Cs6 (of 6 sites).

#### F

The curves' zero, the half height of CsF's, lies at -173.51 eV on the scale with the file's constant. The cross-sections are in Mb per atom.

| Energy (eV) | Cs3ReS3F (S3) | CsF |
| --- | --- | --- |
| -5.35 | 0.000756 | 0.00113 |
| -5.10 | 0.00132 | 0.0016 |
| -4.85 | 0.00184 | 0.00193 |
| -4.60 | 0.00237 | 0.00219 |
| -4.35 | 0.00291 | 0.00246 |
| -4.10 | 0.00351 | 0.0028 |
| -3.85 | 0.00421 | 0.00331 |
| -3.60 | 0.00507 | 0.00389 |
| -3.35 | 0.00625 | 0.00455 |
| -3.10 | 0.00812 | 0.00533 |
| -2.85 | 0.0116 | 0.00635 |
| -2.60 | 0.0181 | 0.00784 |
| -2.35 | 0.0274 | 0.00956 |
| -2.10 | 0.0359 | 0.0116 |
| -1.85 | 0.0386 | 0.0142 |
| -1.60 | 0.036 | 0.0178 |
| -1.35 | 0.0342 | 0.0231 |
| -1.10 | 0.0392 | 0.0317 |
| -0.85 | 0.0541 | 0.0475 |
| -0.60 | 0.081 | 0.0806 |
| -0.35 | 0.127 | 0.153 |
| -0.10 | 0.204 | 0.294 |
| +0.15 | 0.322 | 0.498 |
| +0.40 | 0.469 | 0.661 |
| +0.65 | 0.594 | 0.648 |
| +0.90 | 0.638 | 0.481 |
| +1.15 | 0.598 | 0.311 |
| +1.40 | 0.527 | 0.23 |
| +1.65 | 0.464 | 0.233 |
| +1.90 | 0.418 | 0.277 |
| +2.15 | 0.388 | 0.317 |
| +2.40 | 0.377 | 0.347 |
| +2.65 | 0.382 | 0.394 |
| +2.90 | 0.401 | 0.478 |
| +3.15 | 0.42 | 0.559 |
| +3.40 | 0.424 | 0.569 |
| +3.65 | 0.405 | 0.503 |
| +3.90 | 0.371 | 0.421 |
| +4.15 | 0.338 | 0.37 |
| +4.40 | 0.308 | 0.357 |
| +4.65 | 0.275 | 0.368 |
| +4.90 | 0.241 | 0.376 |
| +5.15 | 0.214 | 0.36 |
| +5.40 | 0.198 | 0.318 |
| +5.65 | 0.192 | 0.265 |
| +5.90 | 0.189 | 0.218 |
| +6.15 | 0.184 | 0.184 |
| +6.40 | 0.18 | 0.16 |
| +6.65 | 0.178 | 0.145 |
| +6.90 | 0.182 | 0.145 |
| +7.15 | 0.194 | 0.164 |
| +7.40 | 0.215 | 0.193 |
| +7.65 | 0.242 | 0.211 |
| +7.90 | 0.27 | 0.209 |
| +8.15 | 0.297 | 0.201 |
| +8.40 | 0.32 | 0.199 |
| +8.65 | 0.341 | 0.199 |
| +8.90 | 0.362 | 0.198 |
| +9.15 | 0.377 | 0.196 |
| +9.40 | 0.38 | 0.206 |
| +9.65 | 0.373 | 0.234 |
| +9.90 | 0.363 | 0.264 |
| +10.15 | 0.352 | 0.273 |
| +10.40 | 0.343 | 0.267 |
| +10.65 | 0.342 | 0.265 |
| +10.90 | 0.348 | 0.288 |
| +11.15 | 0.35 | 0.347 |
| +11.40 | 0.348 | 0.434 |
| +11.65 | 0.349 | 0.524 |
| +11.90 | 0.356 | 0.594 |
| +12.15 | 0.366 | 0.648 |
| +12.40 | 0.37 | 0.693 |
| +12.65 | 0.366 | 0.704 |
| +12.90 | 0.358 | 0.658 |
| +13.15 | 0.351 | 0.582 |
| +13.40 | 0.347 | 0.517 |
| +13.65 | 0.346 | 0.477 |
| +13.90 | 0.351 | 0.45 |
| +14.15 | 0.362 | 0.425 |
| +14.40 | 0.371 | 0.393 |
| +14.65 | 0.377 | 0.356 |
| +14.90 | 0.38 | 0.329 |
| +15.15 | 0.386 | 0.312 |
| +15.40 | 0.39 | 0.295 |
| +15.65 | 0.386 | 0.272 |
| +15.90 | 0.373 | 0.249 |
| +16.15 | 0.357 | 0.232 |
| +16.40 | 0.341 | 0.221 |
| +16.65 |  | 0.211 |
| +16.90 |  | 0.204 |
| +17.15 |  | 0.21 |
| +17.40 |  | 0.229 |
| +17.65 |  | 0.248 |
| +17.90 |  | 0.254 |
| +18.15 |  | 0.247 |

#### S

The curves' zero, the half height of Cs5Re3S7's, lies at 51.66 eV on the scale with the file's constant. The cross-sections are in Mb per atom.

| Energy (eV) | Cs3ReS3F (S3) | Cs5Re3S7 | Cs2Re3S6 | CsS |
| --- | --- | --- | --- | --- |
| -4.60 | 0.00176 | 0.000966 | 0.00127 | 0.00348 |
| -4.35 | 0.00207 | 0.00114 | 0.00148 | 0.00417 |
| -4.10 | 0.00246 | 0.00133 | 0.00172 | 0.00513 |
| -3.85 | 0.00298 | 0.00156 | 0.00199 | 0.00637 |
| -3.60 | 0.0037 | 0.00185 | 0.00231 | 0.00811 |
| -3.35 | 0.00474 | 0.0022 | 0.0027 | 0.0107 |
| -3.10 | 0.00634 | 0.00268 | 0.00321 | 0.0148 |
| -2.85 | 0.00901 | 0.00333 | 0.00387 | 0.0221 |
| -2.60 | 0.0142 | 0.00431 | 0.00479 | 0.0375 |
| -2.35 | 0.0259 | 0.00597 | 0.00613 | 0.0754 |
| -2.10 | 0.0528 | 0.00934 | 0.00829 | 0.163 |
| -1.85 | 0.1 | 0.0168 | 0.0123 | 0.304 |
| -1.60 | 0.151 | 0.0306 | 0.021 | 0.404 |
| -1.35 | 0.168 | 0.0468 | 0.0388 | 0.357 |
| -1.10 | 0.141 | 0.055 | 0.0655 | 0.218 |
| -0.85 | 0.0993 | 0.0513 | 0.0891 | 0.105 |
| -0.60 | 0.0755 | 0.0456 | 0.102 | 0.0518 |
| -0.35 | 0.0771 | 0.0518 | 0.119 | 0.0316 |
| -0.10 | 0.0915 | 0.0815 | 0.155 | 0.0253 |
| +0.15 | 0.0965 | 0.133 | 0.197 | 0.0263 |
| +0.40 | 0.0813 | 0.179 | 0.221 | 0.0325 |
| +0.65 | 0.0602 | 0.188 | 0.216 | 0.0416 |
| +0.90 | 0.0487 | 0.168 | 0.191 | 0.0515 |
| +1.15 | 0.0448 | 0.141 | 0.161 | 0.0626 |
| +1.40 | 0.042 | 0.118 | 0.133 | 0.0774 |
| +1.65 | 0.0414 | 0.101 | 0.11 | 0.0907 |
| +1.90 | 0.0474 | 0.0922 | 0.0908 | 0.0919 |
| +2.15 | 0.0622 | 0.0902 | 0.0769 | 0.0828 |
| +2.40 | 0.0836 | 0.0915 | 0.0697 | 0.0762 |
| +2.65 | 0.106 | 0.0945 | 0.069 | 0.0799 |
| +2.90 | 0.123 | 0.0993 | 0.0731 | 0.0929 |
| +3.15 | 0.132 | 0.105 | 0.081 | 0.107 |
| +3.40 | 0.135 | 0.111 | 0.0917 | 0.113 |
| +3.65 | 0.134 | 0.117 | 0.102 | 0.111 |
| +3.90 | 0.133 | 0.123 | 0.109 | 0.11 |
| +4.15 | 0.133 | 0.131 | 0.113 | 0.115 |
| +4.40 | 0.135 | 0.14 | 0.115 | 0.122 |
| +4.65 | 0.136 | 0.148 | 0.119 | 0.127 |
| +4.90 | 0.135 | 0.154 | 0.123 | 0.127 |
| +5.15 | 0.132 | 0.153 | 0.127 | 0.123 |
| +5.40 | 0.129 | 0.148 | 0.129 | 0.119 |
| +5.65 | 0.128 | 0.14 | 0.13 | 0.117 |
| +5.90 | 0.13 | 0.131 | 0.13 | 0.114 |
| +6.15 | 0.133 | 0.124 | 0.129 | 0.108 |
| +6.40 | 0.134 | 0.118 | 0.127 | 0.103 |
| +6.65 | 0.128 | 0.113 | 0.125 | 0.103 |
| +6.90 | 0.118 | 0.109 | 0.12 | 0.106 |
| +7.15 | 0.106 | 0.106 | 0.115 | 0.108 |
| +7.40 | 0.0963 | 0.102 | 0.111 | 0.107 |
| +7.65 | 0.0904 | 0.1 | 0.11 | 0.0997 |
| +7.90 | 0.0882 | 0.0998 | 0.111 | 0.0915 |
| +8.15 | 0.0872 | 0.1 | 0.111 | 0.0853 |
| +8.40 | 0.0865 | 0.101 | 0.111 | 0.0827 |
| +8.65 | 0.0875 | 0.102 | 0.112 | 0.0829 |
| +8.90 | 0.0898 | 0.103 | 0.112 | 0.0832 |
| +9.15 | 0.0911 | 0.103 | 0.111 | 0.0813 |
| +9.40 | 0.0902 | 0.102 | 0.11 | 0.0789 |
| +9.65 | 0.0881 | 0.0996 | 0.108 | 0.0791 |
| +9.90 | 0.0861 | 0.0989 | 0.105 | 0.0813 |
| +10.15 | 0.0852 | 0.0995 | 0.102 | 0.0828 |
| +10.40 | 0.0852 | 0.1 | 0.0998 | 0.0836 |
| +10.65 | 0.0851 | 0.101 | 0.0985 | 0.085 |
| +10.90 | 0.0845 | 0.0988 | 0.0965 | 0.0868 |
| +11.15 | 0.0842 | 0.095 | 0.0941 | 0.0891 |
| +11.40 | 0.0854 | 0.0904 | 0.0923 | 0.0918 |
| +11.65 | 0.0882 | 0.0872 | 0.0916 | 0.0932 |
| +11.90 | 0.0911 | 0.0871 | 0.0913 | 0.0915 |
| +12.15 | 0.0932 | 0.0897 | 0.0901 | 0.0882 |
| +12.40 | 0.0958 | 0.0932 | 0.0878 | 0.0864 |
| +12.65 | 0.0998 | 0.0958 | 0.0858 | 0.0872 |
| +12.90 | 0.104 | 0.097 | 0.0847 | 0.0892 |
| +13.15 | 0.107 | 0.0977 | 0.0842 | 0.0905 |
| +13.40 | 0.111 | 0.0983 | 0.0836 | 0.0914 |
| +13.65 | 0.115 | 0.0985 | 0.0826 | 0.0936 |
| +13.90 | 0.117 | 0.098 | 0.0823 | 0.0979 |
| +14.15 | 0.117 | 0.0971 | 0.0833 | 0.103 |
| +14.40 | 0.115 | 0.0966 | 0.0852 | 0.108 |
| +14.65 | 0.113 | 0.0969 | 0.0871 | 0.112 |
| +14.90 | 0.112 | 0.0973 | 0.089 | 0.115 |
| +15.15 | 0.11 | 0.0977 | 0.0909 | 0.117 |
| +15.40 | 0.108 | 0.099 | 0.0921 | 0.118 |
| +15.65 | 0.107 | 0.101 | 0.0926 | 0.117 |
| +15.90 | 0.106 | 0.101 | 0.0929 | 0.114 |
| +16.15 | 0.105 | 0.0987 | 0.0931 | 0.111 |
| +16.40 | 0.104 | 0.0957 | 0.0943 | 0.109 |
| +16.65 | 0.102 | 0.0938 | 0.0968 | 0.11 |
| +16.90 | 0.0995 | 0.0935 | 0.0994 | 0.112 |
| +17.15 | 0.0974 | 0.0936 | 0.101 | 0.111 |
| +17.40 |  |  | 0.101 |  |
| +17.65 |  |  | 0.099 |  |

#### Cs

The curves' zero, the half height of Cs5Re3S7's, lies at 585.74 eV on the scale with the file's constant. The cross-sections are in Mb per atom.

| Energy (eV) | Cs3ReS3F (S3) | Cs5Re3S7 | CsF | Cs2Re3S6 | CsS |
| --- | --- | --- | --- | --- | --- |
| -6.30 | 0 | 0.0000161 | 0 | 0.0000132 | 0.0000156 |
| -6.05 | 0.00000933 | 0.0000193 | 0 | 0.0000156 | 0.0000196 |
| -5.80 | 0.0000114 | 0.0000235 | 0 | 0.000018 | 0.0000238 |
| -5.55 | 0.000014 | 0.0000285 | 0 | 0.0000214 | 0.0000282 |
| -5.30 | 0.000018 | 0.0000348 | 0.0000194 | 0.0000257 | 0.000033 |
| -5.05 | 0.0000235 | 0.000042 | 0.0000257 | 0.0000315 | 0.0000391 |
| -4.80 | 0.0000312 | 0.0000504 | 0.0000315 | 0.0000394 | 0.0000471 |
| -4.55 | 0.0000414 | 0.0000604 | 0.0000393 | 0.0000494 | 0.0000569 |
| -4.30 | 0.0000539 | 0.0000726 | 0.0000464 | 0.0000615 | 0.0000688 |
| -4.05 | 0.0000705 | 0.0000878 | 0.000054 | 0.000076 | 0.0000833 |
| -3.80 | 0.000097 | 0.000107 | 0.0000653 | 0.0000951 | 0.000102 |
| -3.55 | 0.000145 | 0.000133 | 0.0000765 | 0.000123 | 0.000128 |
| -3.30 | 0.000234 | 0.000172 | 0.0000897 | 0.000166 | 0.000166 |
| -3.05 | 0.00038 | 0.000233 | 0.000106 | 0.000245 | 0.000226 |
| -2.80 | 0.000567 | 0.000345 | 0.000127 | 0.000398 | 0.000334 |
| -2.55 | 0.000742 | 0.000563 | 0.000151 | 0.000679 | 0.000525 |
| -2.30 | 0.00085 | 0.00098 | 0.000181 | 0.00111 | 0.000834 |
| -2.05 | 0.000887 | 0.00169 | 0.000222 | 0.00163 | 0.00136 |
| -1.80 | 0.000916 | 0.00263 | 0.00028 | 0.00209 | 0.00225 |
| -1.55 | 0.001 | 0.00349 | 0.000363 | 0.00244 | 0.00336 |
| -1.30 | 0.00116 | 0.00392 | 0.000488 | 0.00265 | 0.00406 |
| -1.05 | 0.00134 | 0.00386 | 0.000701 | 0.00272 | 0.00408 |
| -0.80 | 0.00152 | 0.00357 | 0.00112 | 0.00265 | 0.00384 |
| -0.55 | 0.00169 | 0.00339 | 0.002 | 0.00248 | 0.00379 |
| -0.30 | 0.00191 | 0.00349 | 0.00372 | 0.00232 | 0.00389 |
| -0.05 | 0.00232 | 0.00388 | 0.00621 | 0.00238 | 0.00387 |
| +0.20 | 0.00302 | 0.00438 | 0.00847 | 0.00278 | 0.00373 |
| +0.45 | 0.00407 | 0.00481 | 0.00942 | 0.00352 | 0.00374 |
| +0.70 | 0.00536 | 0.00506 | 0.00896 | 0.00451 | 0.0041 |
| +0.95 | 0.00662 | 0.00515 | 0.008 | 0.00556 | 0.0047 |
| +1.20 | 0.00754 | 0.00516 | 0.00729 | 0.00634 | 0.00523 |
| +1.45 | 0.00799 | 0.00516 | 0.00684 | 0.00664 | 0.00556 |
| +1.70 | 0.00815 | 0.00515 | 0.00665 | 0.00661 | 0.00578 |
| +1.95 | 0.00831 | 0.00517 | 0.00674 | 0.00657 | 0.00612 |
| +2.20 | 0.0085 | 0.00531 | 0.00674 | 0.0067 | 0.0066 |
| +2.45 | 0.00857 | 0.00559 | 0.00662 | 0.00688 | 0.00696 |
| +2.70 | 0.00842 | 0.00586 | 0.00659 | 0.007 | 0.00697 |
| +2.95 | 0.0081 | 0.00601 | 0.00638 | 0.00707 | 0.00668 |
| +3.20 | 0.00773 | 0.00604 | 0.00567 | 0.0072 | 0.00627 |
| +3.45 | 0.00746 | 0.00604 | 0.00475 | 0.00751 | 0.00588 |
| +3.70 | 0.00737 | 0.00616 | 0.00406 | 0.00797 | 0.00563 |
| +3.95 | 0.00742 | 0.00648 | 0.00368 | 0.00837 | 0.00562 |
| +4.20 | 0.00752 | 0.00695 | 0.00342 | 0.00852 | 0.00586 |
| +4.45 | 0.0076 | 0.00737 | 0.00322 | 0.00849 | 0.00625 |
| +4.70 | 0.00763 | 0.00762 | 0.00317 | 0.00837 | 0.00674 |
| +4.95 | 0.00752 | 0.00773 | 0.00331 | 0.00812 | 0.00721 |
| +5.20 | 0.00728 | 0.00778 | 0.00355 | 0.00777 | 0.00754 |
| +5.45 | 0.007 | 0.00784 | 0.00374 | 0.00743 | 0.00773 |
| +5.70 | 0.00675 | 0.00788 | 0.00385 | 0.00713 | 0.00802 |
| +5.95 | 0.00653 | 0.00785 | 0.00396 | 0.00692 | 0.00849 |
| +6.20 | 0.00633 | 0.00772 | 0.00418 | 0.00683 | 0.00888 |
| +6.45 | 0.00613 | 0.00753 | 0.00468 | 0.00674 | 0.00887 |
| +6.70 | 0.00595 | 0.00731 | 0.00552 | 0.00656 | 0.00848 |
| +6.95 | 0.00579 | 0.00704 | 0.00652 | 0.00635 | 0.008 |
| +7.20 | 0.00571 | 0.00677 | 0.00744 | 0.00619 | 0.00758 |
| +7.45 | 0.00574 | 0.00658 | 0.00832 | 0.00609 | 0.00723 |
| +7.70 | 0.00582 | 0.00651 | 0.00912 | 0.00599 | 0.00689 |
| +7.95 | 0.00586 | 0.00653 | 0.00963 | 0.00582 | 0.0065 |
| +8.20 | 0.00586 | 0.00656 | 0.00975 | 0.00563 | 0.00604 |
| +8.45 | 0.00583 | 0.00653 | 0.00965 | 0.00549 | 0.00565 |
| +8.70 | 0.00578 | 0.00642 | 0.00986 | 0.00545 | 0.00545 |
| +8.95 | 0.00574 | 0.00624 | 0.0109 | 0.00551 | 0.00541 |
| +9.20 | 0.00571 | 0.00601 | 0.0123 | 0.00567 | 0.0054 |
| +9.45 | 0.00568 | 0.00579 | 0.0128 | 0.00586 | 0.00527 |
| +9.70 | 0.00569 | 0.00563 | 0.0119 | 0.00598 | 0.00509 |
| +9.95 | 0.00579 | 0.00559 | 0.0103 | 0.00602 | 0.00496 |
| +10.20 | 0.00597 | 0.00562 | 0.00917 | 0.00599 | 0.00495 |
| +10.45 | 0.00614 | 0.00564 | 0.00865 | 0.00589 | 0.00501 |
| +10.70 | 0.00623 | 0.00562 | 0.00867 | 0.00574 | 0.00512 |
| +10.95 | 0.0063 | 0.00559 | 0.00893 | 0.0056 | 0.00526 |
| +11.20 | 0.0064 | 0.00561 | 0.00886 | 0.00557 | 0.00542 |
| +11.45 | 0.00653 | 0.00572 | 0.00821 | 0.00568 | 0.00559 |
| +11.70 | 0.00664 | 0.00584 | 0.00731 | 0.00585 | 0.00577 |
| +11.95 | 0.00672 | 0.00592 | 0.00654 | 0.00597 | 0.00596 |
| +12.20 | 0.00675 | 0.00596 | 0.00611 | 0.00603 | 0.00616 |
| +12.45 | 0.00677 | 0.00601 | 0.00594 | 0.00609 | 0.00637 |
| +12.70 | 0.00682 | 0.00611 | 0.00582 | 0.00623 | 0.00657 |
| +12.95 | 0.0069 | 0.00627 | 0.0057 | 0.0064 | 0.00672 |
| +13.20 | 0.007 | 0.0065 | 0.00565 | 0.00653 | 0.00684 |
| +13.45 | 0.0071 | 0.00673 | 0.00572 | 0.00657 | 0.00696 |
| +13.70 | 0.00717 | 0.00684 | 0.00595 | 0.00661 | 0.00703 |
| +13.95 | 0.00718 | 0.00678 | 0.00626 | 0.00666 | 0.00703 |
| +14.20 | 0.00712 | 0.00669 | 0.00659 | 0.00672 | 0.00697 |
| +14.45 | 0.00705 | 0.0067 | 0.00694 | 0.0068 | 0.00696 |
| +14.70 | 0.00704 | 0.00678 | 0.00737 | 0.00693 | 0.00699 |
| +14.95 | 0.00711 | 0.00686 | 0.00769 | 0.00707 | 0.00703 |
| +15.20 | 0.00723 | 0.00692 | 0.0076 | 0.00714 | 0.00713 |
| +15.45 | 0.00731 | 0.007 | 0.00725 | 0.00715 | 0.0073 |
| +15.70 |  | 0.00706 | 0.00711 | 0.00712 | 0.00746 |
| +15.95 |  | 0.00706 | 0.00716 | 0.00704 | 0.00752 |
| +16.20 |  | 0.00702 | 0.00699 |  | 0.00747 |
| +16.45 |  |  | 0.00634 |  | 0.00738 |
| +16.70 |  |  | 0.00543 |  |  |
| +16.95 |  |  | 0.00471 |  |  |
| +17.20 |  |  | 0.0044 |  |  |

| Element | Phase | Fitted shift (eV) | The fit's uncertainty (eV) | Difference of image energies (eV) |
| --- | --- | --- | --- | --- |
| Cs | CsS | +0.18 | 0.28 | 0.18 |

| Element | Phase | Reference | Up to five most prominent maxima, in eV (height in Mb) | Misfit to the reference (%) | Shift that aligns them (eV) |
| --- | --- | --- | --- | --- | --- |
| F | Cs3ReS3F (S3) | CsF | +0.9 (0.638), +3.3 (0.425), +9.3 (0.381), +12.4 (0.37), +15.4 (0.39) | 35.8 | shapes differ |
| F | CsF | CsF | +0.5 (0.681), +3.3 (0.576), +12.6 (0.706) | the reference |  |
| S | Cs3ReS3F (S3) | Cs5Re3S7 | -1.4 (0.168), +0.1 (0.0971), +4.7 (0.136), +6.3 (0.134), +13.9 (0.117) | 26.1 | shapes differ |
| S | Cs5Re3S7 | Cs5Re3S7 | -1.0 (0.055), +0.6 (0.189), +5.0 (0.154), +15.8 (0.101) | the reference |  |
| S | Cs2Re3S6 | Cs5Re3S7 | +0.5 (0.223), +5.7 (0.13) | 18.9 | shapes differ |
| S | CsS | Cs5Re3S7 | -1.5 (0.407), +1.8 (0.0932), +4.7 (0.127) | 41.8 | shapes differ |
| Cs | Cs3ReS3F (S3) | Cs5Re3S7 | +2.4 (0.00857) | 24.3 | shapes differ |
| Cs | Cs5Re3S7 | Cs5Re3S7 | -1.2 (0.00394), +5.8 (0.00788) | the reference |  |
| Cs | CsF | Cs5Re3S7 | +0.5 (0.00942), +9.4 (0.0128), +15.0 (0.00771) | 37.3 | shapes differ |
| Cs | Cs2Re3S6 | Cs5Re3S7 | -1.0 (0.00272), +4.2 (0.00852), +10.0 (0.00602) | 15.6 | shapes differ |
| Cs | CsS | Cs5Re3S7 | -1.2 (0.00414), +2.6 (0.00701), +6.3 (0.00893) | 11.1 | +0.18 ± 0.28 |

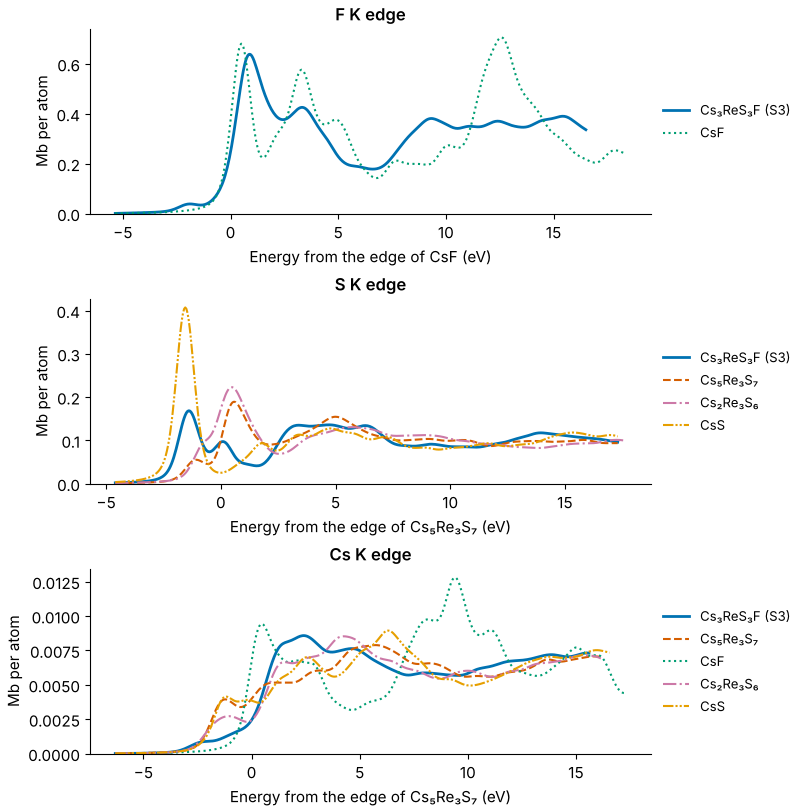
The K edges of a powder of Cs3ReS3F (S3) and of its competing phases, with a whole core hole, in r²SCAN. Lines are broadened by a Gaussian of 0.7 eV and a Lorentzian of 0.4 eV. The hole's lifetime isn't included, and would blur a heavy element's edge much more.

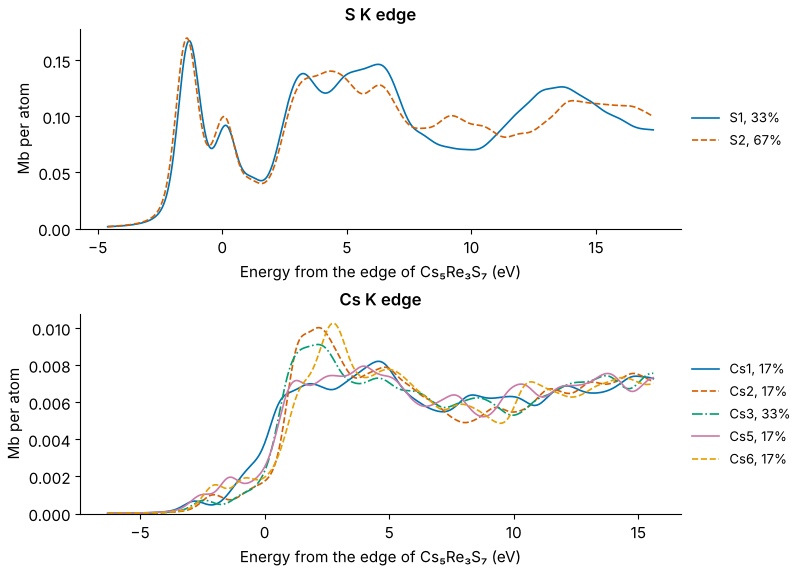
The K edges of single sites of Cs3ReS3F (S3), each with the share of the element's atoms that it stands for.


Each is the whole time from the start to the converged result. Like runs can differ several times over from one machine to another.

```
```

## Band edges against the vacuum of Cs₃ReS₃F, polymorph S3

### Set-up

The slabs are cut from polymorph S3, as DFT relaxed it. The slabs are those of the surface energies, with the same indices.

A crystal's levels have no zero of their own, so a slab ties them to the vacuum. A thin slab's own levels are moved by its faces and by confinement, so the crystal's edges are carried into it instead, by the potential at the cores of the atoms in its middle. The ionisation energy runs from the valence top to the vacuum, and the electron affinity from the conduction bottom. Both depend on the face, through its dipole.

### The crystal

In r²SCAN+rVV10 on a 4×3×3 mesh, VASP printed the potential at each atom's core, and the levels at the k-points of the two edges:

```
 average (electrostatic) potential at core
       1-117.5612       2-117.5611       3-140.7297       4-140.7060       5-140.7298
       6-140.7060       7-140.6481       8-140.6482       9 -74.5833      10 -75.2526
      11 -74.8927      12 -74.8676      13 -74.8533      14 -75.3299      15-101.6041
      16-101.6041

 k-point     3 :       0.5000    0.0000    0.0000
  band No.  band energies     occupation 
     65       1.8942      2.00000
     66       2.9346      2.00000
     67       3.1743      2.00000
     68       4.8068      0.00000
     69       4.8834      0.00000
     70       4.9930      0.00000

 k-point     4 :       0.0000    0.3333    0.0000
  band No.  band energies     occupation 
     65       2.0817      2.00000
     66       2.7659      2.00000
     67       2.8971      2.00000
     68       4.5347      0.00000
     69       5.0214      0.00000
     70       5.0960      0.00000
```

The highest filled level is 3.174 eV and the lowest empty one 4.535, on the crystal's own zero. The band structure of this state, which has more k-points and is given with its DFT results, found its top 0.000 eV above the mesh's, so at 3.174 eV, and a gap of 1.256.

### The (1 1 −1) face

The slab has 48 atoms in 3 repeats of the crystal, and as cut is 16.1 Å thick. No thicker one was run in DFT.

This is VASP's electrostatic energy of an electron, averaged over planes, on the slab's own zero. Each pair is a height above the slab's middle in Å and the energy in eV.

```
−15.73 3.542; −15.23 3.542; −14.73 3.542; −14.23 3.542; −13.73 3.543; −13.23 3.543; −12.73 3.543; −12.23 3.542; −11.73 3.542; −11.23 3.542; −10.73 3.540; −10.23 3.531; −9.73 3.489; −9.23 3.284; −8.73 2.320; −8.23 −0.184; −7.73 −0.360; −7.23 0.241; −6.73 −3.426; −6.23 −6.493; −5.73 −5.341; −5.23 −2.626; −4.73 −2.330; −4.23 −3.492; −3.73 −3.223; −3.23 −3.917; −2.73 −3.705; −2.23 −1.125; −1.73 0.209; −1.23 −3.104; −0.73 −6.295; −0.23 −5.906; 0.27 −3.308; 0.77 −2.483; 1.27 −3.275; 1.77 −2.942; 2.27 −4.110; 2.77 −4.186; 3.27 −1.540; 3.77 −0.070; 4.27 −3.238; 4.77 −5.948; 5.27 −5.751; 5.77 −4.493; 6.27 −2.472; 6.77 −2.487; 7.27 −2.478; 7.77 −2.682; 8.27 −1.409; 8.77 1.917; 9.27 3.084; 9.77 3.324; 10.27 3.373; 10.77 3.383; 11.27 3.385; 11.77 3.385; 12.27 3.385; 12.77 3.384; 13.27 3.384; 13.77 3.384; 14.27 3.383; 14.77 3.383; 15.27 3.383; 15.77 3.383
```

The vacuum level, read 1.5 Å from the cell's edge, is 3.542 eV below the slab and 3.383 above it. It changes by 0.001 eV over the next 0.7 Å inward.

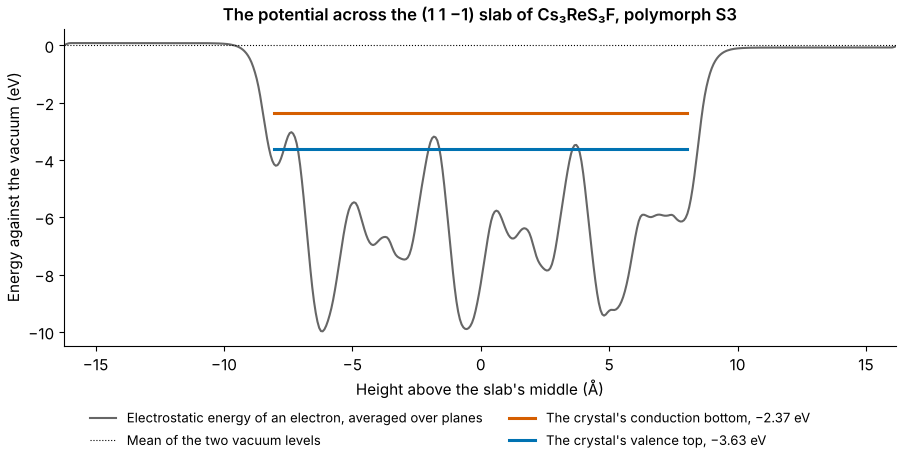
The potential across the (1 1 −1) slab in r²SCAN+rVV10, with the crystal's band edges placed on it.

VASP printed the potential at each atom's core, and the levels at the k-points of the slab's highest filled one and its lowest empty one:

```
 average (electrostatic) potential at core
       1-120.8175       2-120.7696       3-120.8317       4-121.0210       5-120.9947
       6-120.9037       7-143.6597       8-143.7093       9-143.8446      10-143.6831
      11-143.8780      12-143.7837      13-144.0631      14-144.0452      15-144.0819
      16-143.9798      17-144.0561      18-144.0211      19-143.9981      20-144.0079
      21-143.8987      22-143.9764      23-143.9155      24-143.8169      25 -78.9450
      26 -78.3603      27 -79.0570      28 -78.4225      29 -78.2340      30 -78.0837
      31 -77.8093      32 -78.1590      33 -78.6175      34 -78.5964      35 -78.2130
      36 -78.3153      37 -78.0880      38 -78.1876      39 -78.8214      40 -78.6397
      41 -78.6380      42 -78.6455      43-104.6996      44-104.6772      45-104.9526
      46-104.9506      47-104.8305      48-104.8410

 k-point     4 :       0.3333    0.3333    0.0000
  band No.  band energies     occupation 
    199      -0.1749      2.00000
    200      -0.1632      2.00000
    201      -0.0421      2.00000
    202       1.3014      0.00000
    203       1.3989      0.00000
    204       1.4990      0.00000

 k-point     3 :       0.0000    0.3333    0.0000
  band No.  band energies     occupation 
    199      -0.1811      2.00000
    200      -0.1663      2.00000
    201      -0.0592      2.00000
    202       1.2369      0.00000
    203       1.4275      0.00000
    204       1.5566      0.00000
```

The potential at each atom's core, in eV, is compared with that at the same site of the crystal. The atoms marked as inner give the shift between the two zeros, and the others show how far the face's influence reaches.

| Atom | Height (Å) | In the slab | In the crystal | Shift | Inner |
| --- | --- | --- | --- | --- | --- |
| S 7 | −8.04 | −143.660 | −140.730 | −2.930 |  |
| Cs 25 | −7.89 | −78.945 | −74.583 | −4.362 |  |
| S 8 | −6.55 | −143.709 | −140.706 | −3.003 |  |
| Cs 26 | −6.40 | −78.360 | −74.868 | −3.493 |  |
| Re 43 | −6.26 | −104.700 | −101.604 | −3.096 |  |
| F 1 | −6.25 | −120.817 | −117.561 | −3.256 |  |
| Cs 27 | −6.09 | −79.057 | −75.330 | −3.727 |  |
| S 9 | −5.77 | −143.845 | −140.730 | −3.115 |  |
| S 10 | −5.50 | −143.683 | −140.648 | −3.035 |  |
| Re 44 | −4.66 | −104.677 | −101.604 | −3.073 |  |
| Cs 28 | −4.55 | −78.422 | −75.253 | −3.170 |  |
| S 11 | −4.19 | −143.878 | −140.706 | −3.172 |  |
| Cs 29 | −3.51 | −78.234 | −74.853 | −3.381 |  |
| F 2 | −3.47 | −120.770 | −117.561 | −3.209 |  |
| Cs 30 | −3.29 | −78.084 | −74.893 | −3.191 |  |
| S 12 | −2.98 | −143.784 | −140.648 | −3.136 |  |
| S 13 | −2.54 | −144.063 | −140.730 | −3.333 | yes |
| Cs 31 | −2.28 | −77.809 | −74.583 | −3.226 | yes |
| S 14 | −1.04 | −144.045 | −140.706 | −3.339 | yes |
| Re 45 | −0.76 | −104.953 | −101.604 | −3.349 | yes |
| Cs 32 | −0.75 | −78.159 | −74.868 | −3.291 | yes |
| F 3 | −0.70 | −120.832 | −117.561 | −3.270 | yes |
| Cs 33 | −0.59 | −78.618 | −75.330 | −3.288 | yes |
| S 15 | −0.16 | −144.082 | −140.730 | −3.352 | yes |
| S 16 | −0.02 | −143.980 | −140.648 | −3.332 | yes |
| Cs 34 | 0.84 | −78.596 | −75.253 | −3.344 | yes |
| Re 46 | 0.87 | −104.951 | −101.604 | −3.346 | yes |
| S 17 | 1.32 | −144.056 | −140.706 | −3.350 | yes |
| Cs 35 | 2.05 | −78.213 | −74.853 | −3.360 | yes |
| F 4 | 2.06 | −121.021 | −117.561 | −3.460 | yes |
| Cs 36 | 2.30 | −78.315 | −74.893 | −3.423 | yes |
| S 18 | 2.54 | −144.021 | −140.648 | −3.373 | yes |
| S 19 | 2.98 | −143.998 | −140.730 | −3.268 |  |
| Cs 37 | 3.21 | −78.088 | −74.583 | −3.505 |  |
| S 20 | 4.44 | −144.008 | −140.706 | −3.302 |  |
| Cs 38 | 4.71 | −78.188 | −74.868 | −3.320 |  |
| Re 47 | 4.75 | −104.831 | −101.604 | −3.226 |  |
| F 5 | 4.87 | −120.995 | −117.561 | −3.433 |  |
| Cs 39 | 4.89 | −78.821 | −75.330 | −3.492 |  |
| S 21 | 5.50 | −143.899 | −140.730 | −3.169 |  |
| S 22 | 5.61 | −143.976 | −140.648 | −3.328 |  |
| Cs 40 | 6.05 | −78.640 | −75.253 | −3.387 |  |
| Re 48 | 6.41 | −104.841 | −101.604 | −3.237 |  |
| S 23 | 6.85 | −143.916 | −140.706 | −3.210 |  |
| F 6 | 7.36 | −120.904 | −117.561 | −3.343 |  |
| Cs 41 | 7.65 | −78.638 | −74.853 | −3.785 |  |
| Cs 42 | 7.92 | −78.645 | −74.893 | −3.753 |  |
| S 24 | 8.09 | −143.817 | −140.648 | −3.169 |  |

The 16 inner atoms' mean shift is −3.340 eV, with a scatter of 0.036 about a slope that, if it went on, would drop 0.21 eV from the middle to a side.

So the crystal's valence top lies at 3.174 + (−3.340) = −0.166 eV on the slab's zero. The ionisation energy is 3.462 − (−0.166) = 3.628 eV, as the mean of 3.71 below and 3.55 above. The electron affinity is that less the gap, 3.628 − 1.256 = 2.372 eV.

At each point of the relaxation the driver returned the mean vacuum level and the held cores' mean potential, in eV.

| Point | Vacuum | Cores | Difference |
| --- | --- | --- | --- |
| 1 | 3.451 | −111.634 | 115.085 |
| 2 | 3.463 | −111.607 | 115.070 |

For both energies the error in eV is 0.036 for the inner cores' scatter, 0.208 for the field inside, 0.015 for the last step of the relaxation and 0.012 for the mesh, which combine as √(0.036² + 0.208² + 0.015² + 0.012²) = 0.212, with the mesh's taken from (110). The slab's highest filled level lies 0.12 eV above the crystal's valence top. Within the atoms' spheres it is 59% Re d, 32% S p and 3% Cs p, with 37% on the 33% of the atoms that lie within 2.5 Å of the outermost. The slab's lowest empty level lies 0.15 eV above the crystal's conduction bottom. Within the atoms' spheres it is 66% Re d, 17% S p and 6% Cs s, with 12% on the 33% of the atoms that lie within 2.5 Å of the outermost.

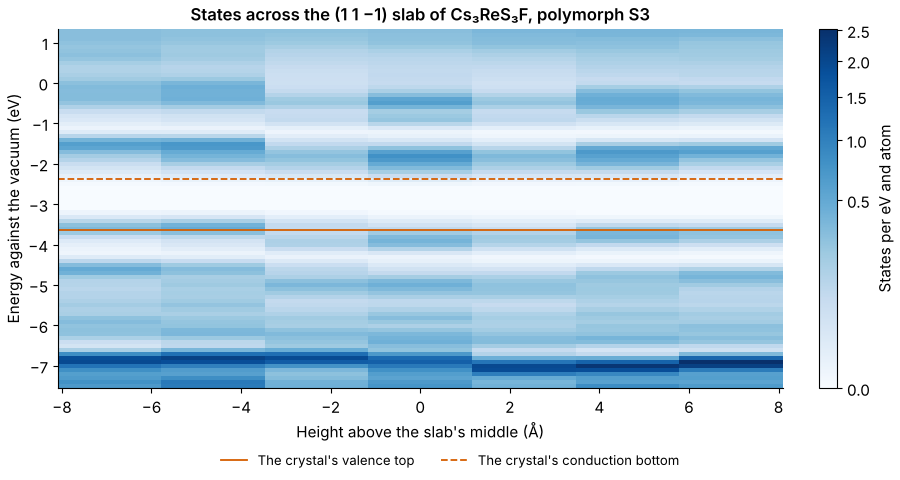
The density of states in slices across the (1 1 −1) slab in r²SCAN+rVV10, counting only what lies within the atoms' spheres, with each atom shared between its two nearest slices. It comes from a 3×3×1 mesh with each level broadened by a Gaussian of 0.1 eV, so edges are blurred and a wide band can show false dips. The colour scale is stretched at its low end, so that faint states show.

These are the states per eV and atom near the edges, by slices of height in Å. Energies are in eV from the crystal's valence top.

| Energy | −8.1 to −5.8 | −5.8 to −3.5 | −3.5 to −1.2 | −1.2 to 1.2 | 1.2 to 3.5 | 3.5 to 5.8 | 5.8 to 8.1 |
| --- | --- | --- | --- | --- | --- | --- | --- |
| −2.48 | 0.285 | 0.353 | 0.279 | 0.249 | 0.198 | 0.236 | 0.276 |
| −2.28 | 0.320 | 0.253 | 0.187 | 0.232 | 0.162 | 0.189 | 0.196 |
| −2.08 | 0.166 | 0.168 | 0.148 | 0.239 | 0.152 | 0.246 | 0.197 |
| −1.88 | 0.192 | 0.259 | 0.093 | 0.102 | 0.077 | 0.128 | 0.107 |
| −1.68 | 0.132 | 0.178 | 0.130 | 0.168 | 0.173 | 0.181 | 0.118 |
| −1.48 | 0.112 | 0.174 | 0.286 | 0.344 | 0.270 | 0.223 | 0.134 |
| −1.28 | 0.133 | 0.191 | 0.286 | 0.352 | 0.241 | 0.246 | 0.305 |
| −1.08 | 0.419 | 0.281 | 0.125 | 0.084 | 0.090 | 0.226 | 0.328 |
| −0.88 | 0.314 | 0.212 | 0.060 | 0.019 | 0.011 | 0.020 | 0.029 |
| −0.68 | 0.015 | 0.011 | 0.003 | 0.002 | 0.001 | 0.000 | 0.000 |
| −0.48 | 0.002 | 0.009 | 0.065 | 0.134 | 0.048 | 0.020 | 0.011 |
| −0.28 | 0.016 | 0.038 | 0.158 | 0.389 | 0.194 | 0.249 | 0.160 |
| −0.08 | 0.218 | 0.299 | 0.089 | 0.206 | 0.142 | 0.359 | 0.278 |
| 0.12 | 0.287 | 0.412 | 0.082 | 0.042 | 0.027 | 0.092 | 0.082 |
| 0.32 | 0.020 | 0.031 | 0.008 | 0.002 | 0.001 | 0.001 | 0.001 |
| 0.52 | 0.000 | 0.000 | 0.000 | 0.000 | 0.000 | 0.000 | 0.000 |
| 0.72 | 0.000 | 0.000 | 0.000 | 0.000 | 0.000 | 0.000 | 0.000 |
| 0.92 | 0.000 | 0.000 | 0.000 | 0.000 | 0.000 | 0.000 | 0.000 |
| 1.12 | 0.000 | 0.000 | 0.000 | 0.001 | 0.000 | 0.000 | 0.000 |
| 1.32 | 0.006 | 0.016 | 0.025 | 0.065 | 0.030 | 0.027 | 0.010 |
| 1.52 | 0.035 | 0.088 | 0.131 | 0.339 | 0.158 | 0.210 | 0.089 |
| 1.72 | 0.130 | 0.313 | 0.265 | 0.681 | 0.306 | 0.489 | 0.259 |
| 1.92 | 0.316 | 0.481 | 0.255 | 0.595 | 0.263 | 0.679 | 0.605 |
| 2.12 | 0.621 | 0.715 | 0.091 | 0.091 | 0.036 | 0.179 | 0.208 |
| 2.32 | 0.119 | 0.117 | 0.010 | 0.005 | 0.001 | 0.002 | 0.003 |
| 2.52 | 0.002 | 0.003 | 0.007 | 0.021 | 0.008 | 0.004 | 0.003 |
| 2.72 | 0.021 | 0.033 | 0.087 | 0.253 | 0.098 | 0.064 | 0.043 |
| 2.92 | 0.069 | 0.087 | 0.072 | 0.190 | 0.081 | 0.231 | 0.179 |
| 3.12 | 0.259 | 0.338 | 0.232 | 0.618 | 0.255 | 0.467 | 0.365 |
| 3.32 | 0.322 | 0.417 | 0.133 | 0.311 | 0.137 | 0.424 | 0.342 |
| 3.52 | 0.331 | 0.433 | 0.061 | 0.102 | 0.050 | 0.183 | 0.152 |
| 3.72 | 0.206 | 0.229 | 0.055 | 0.085 | 0.058 | 0.079 | 0.089 |

### The (110) face

The slab has 32 atoms in 2 repeats of the crystal, and as cut is 13.1 Å thick. No thicker one was run in DFT.

This is VASP's electrostatic energy of an electron, averaged over planes, on the slab's own zero. Each pair is a height above the slab's middle in Å and the energy in eV.

```
−14.23 1.900; −13.73 1.900; −13.23 1.900; −12.73 1.901; −12.23 1.901; −11.73 1.901; −11.23 1.901; −10.73 1.901; −10.23 1.901; −9.73 1.901; −9.23 1.900; −8.73 1.896; −8.23 1.878; −7.73 1.779; −7.23 1.226; −6.73 0.062; −6.23 −0.458; −5.73 −1.467; −5.23 −3.473; −4.73 −4.985; −4.23 −7.105; −3.73 −8.003; −3.23 −3.787; −2.73 −1.508; −2.23 −3.652; −1.73 −4.201; −1.23 −5.311; −0.73 −7.441; −0.23 −4.581; 0.27 −0.645; 0.77 0.423; 1.27 −0.010; 1.77 −2.480; 2.27 −4.099; 2.77 −5.051; 3.27 −5.638; 3.77 −2.589; 4.27 −0.677; 4.77 −2.134; 5.27 −3.229; 5.77 −4.695; 6.27 −6.545; 6.77 −1.990; 7.27 2.885; 7.77 4.109; 8.27 4.372; 8.77 4.429; 9.27 4.442; 9.77 4.444; 10.27 4.444; 10.77 4.444; 11.27 4.443; 11.77 4.443; 12.27 4.442; 12.77 4.442; 13.27 4.442; 13.77 4.441; 14.27 4.441
```

The vacuum level, read 1.5 Å from the cell's edge, is 1.900 eV below the slab and 4.442 above it. It changes by 0.001 eV over the next 0.7 Å inward.

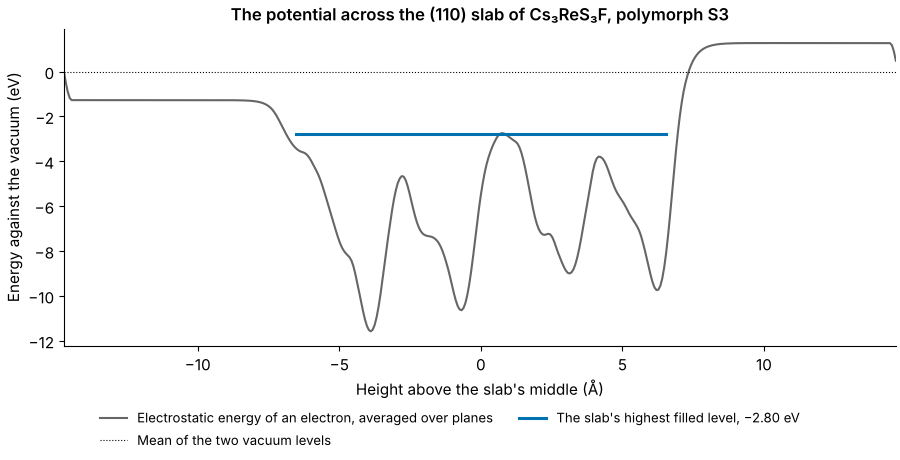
The potential across the (110) slab in r²SCAN+rVV10, with the slab's own highest filled level. The step at the cell's edge is the dipole correction.

VASP printed the potential at each atom's core, and the levels at the k-points of the slab's highest filled one and its lowest empty one:

```
 average (electrostatic) potential at core
       1-121.6937       2-121.6210       3-120.6954       4-120.5025       5-144.6968
       6-144.6204       7-144.7191       8-144.5596       9-144.4501      10-144.5001
      11-143.5402      12-143.4539      13-143.5228      14-143.2577      15-143.2207
      16-143.2433      17 -79.9413      18 -79.3558      19 -79.1147      20 -78.6630
      21 -78.5889      22 -78.5210      23 -78.5982      24 -78.2909      25 -77.8005
      26 -77.3895      27 -78.2138      28 -78.2667      29-105.5050      30-105.5124
      31-104.2404      32-104.2847

 k-point     3 :       0.0000    0.3333    0.0000
  band No.  band energies     occupation 
    132      -0.6595      2.00000
    133       0.1708      2.00000
    134       0.3705      2.00000
    135       0.8073      0.00000
    136       1.0398      0.00000
    137       1.1007      0.00000

 k-point     2 :       0.3333    0.0000    0.0000
  band No.  band energies     occupation 
    132      -0.6559      2.00000
    133       0.1968      2.00000
    134       0.3242      2.00000
    135       0.6816      0.00000
    136       1.0037      0.00000
    137       1.0645      0.00000
```

The potential at each atom's core, in eV, is compared with that at the same site of the crystal. The atoms marked as inner give the shift between the two zeros, and the others show how far the face's influence reaches.

| Atom | Height (Å) | In the slab | In the crystal | Shift | Inner |
| --- | --- | --- | --- | --- | --- |
| Cs 17 | −6.37 | −79.941 | −75.253 | −4.689 |  |
| F 1 | −5.65 | −121.694 | −117.561 | −4.133 |  |
| S 5 | −5.11 | −144.697 | −140.706 | −3.991 |  |
| Cs 18 | −4.64 | −79.356 | −75.330 | −4.026 |  |
| Cs 19 | −4.43 | −79.115 | −74.893 | −4.222 |  |
| S 6 | −3.96 | −144.620 | −140.648 | −3.972 |  |
| Re 29 | −3.70 | −105.505 | −101.604 | −3.901 |  |
| S 7 | −3.65 | −144.719 | −140.730 | −3.989 |  |
| Cs 20 | −2.94 | −78.663 | −74.583 | −4.080 |  |
| F 2 | −2.31 | −121.621 | −117.561 | −4.060 | yes |
| S 8 | −2.07 | −144.560 | −140.706 | −3.854 | yes |
| Re 30 | −1.58 | −105.512 | −101.604 | −3.908 | yes |
| Cs 21 | −1.19 | −78.589 | −74.853 | −3.736 | yes |
| Cs 22 | −0.68 | −78.521 | −74.868 | −3.653 | yes |
| S 9 | −0.67 | −144.450 | −140.648 | −3.802 | yes |
| S 10 | −0.47 | −144.500 | −140.730 | −3.770 | yes |
| Cs 23 | 0.47 | −78.598 | −75.253 | −3.346 | yes |
| F 3 | 1.19 | −120.695 | −117.561 | −3.134 | yes |
| S 11 | 1.92 | −143.540 | −140.706 | −2.834 | yes |
| Cs 24 | 2.25 | −78.291 | −75.330 | −2.961 | yes |
| Cs 25 | 2.40 | −77.800 | −74.893 | −2.908 | yes |
| S 12 | 3.03 | −143.454 | −140.648 | −2.806 |  |
| Re 31 | 3.29 | −104.240 | −101.604 | −2.636 |  |
| S 13 | 3.46 | −143.523 | −140.730 | −2.793 |  |
| Cs 26 | 4.13 | −77.389 | −74.583 | −2.806 |  |
| F 4 | 4.52 | −120.502 | −117.561 | −2.941 |  |
| S 14 | 4.99 | −143.258 | −140.706 | −2.552 |  |
| Re 32 | 5.40 | −104.285 | −101.604 | −2.681 |  |
| Cs 27 | 5.97 | −78.214 | −74.853 | −3.361 |  |
| Cs 28 | 6.19 | −78.267 | −74.868 | −3.399 |  |
| S 15 | 6.28 | −143.221 | −140.648 | −2.572 |  |
| S 16 | 6.50 | −143.243 | −140.730 | −2.513 |  |

The 12 inner atoms' mean shift is −3.497 eV, with a scatter of 0.095 about a slope that, if it went on, would drop 1.66 eV from the middle to a side.

No band edges are taken from this face, since its two sides differ, and its middle holds a field of about 0.3 V/Å, in a slab 13 Å thick. Its own highest filled level lies 1.53 and 4.07 eV under the vacuum below and above.

### The (2 0 −1) face

The slab has 48 atoms in 3 repeats of the crystal, and as cut is 18.1 Å thick. No thicker one was run in DFT.

This is VASP's electrostatic energy of an electron, averaged over planes, on the slab's own zero. Each pair is a height above the slab's middle in Å and the energy in eV.

```
−16.75 4.445; −16.25 4.444; −15.75 4.444; −15.25 4.444; −14.75 4.444; −14.25 4.444; −13.75 4.443; −13.25 4.443; −12.75 4.442; −12.25 4.441; −11.75 4.436; −11.25 4.418; −10.75 4.329; −10.25 3.872; −9.75 1.913; −9.25 −3.221; −8.75 −5.775; −8.25 −2.452; −7.75 0.787; −7.25 0.534; −6.75 −2.509; −6.25 −6.306; −5.75 −8.796; −5.25 −1.390; −4.75 3.274; −4.25 3.331; −3.75 0.582; −3.25 −5.230; −2.75 −8.586; −2.25 −3.555; −1.75 −0.627; −1.25 0.698; −0.75 −1.543; −0.25 −4.974; 0.25 −10.237; 0.75 −4.581; 1.25 1.663; 1.75 2.775; 2.25 0.894; 2.75 −3.794; 3.25 −9.612; 3.75 −6.377; 4.25 −1.929; 4.75 −0.342; 5.25 −1.427; 5.75 −3.939; 6.25 −9.846; 6.75 −9.276; 7.25 −1.259; 7.75 0.915; 8.25 0.372; 8.75 0.508; 9.25 1.516; 9.75 2.049; 10.25 2.157; 10.75 2.184; 11.25 2.195; 11.75 2.201; 12.25 2.206; 12.75 2.209; 13.25 2.211; 13.75 2.212; 14.25 2.213; 14.75 2.214; 15.25 2.214; 15.75 2.215; 16.25 2.215; 16.75 2.215
```

The vacuum level, read 1.5 Å from the cell's edge, is 4.444 eV below the slab and 2.215 above it. It changes by 0.001 eV over the next 0.7 Å inward.

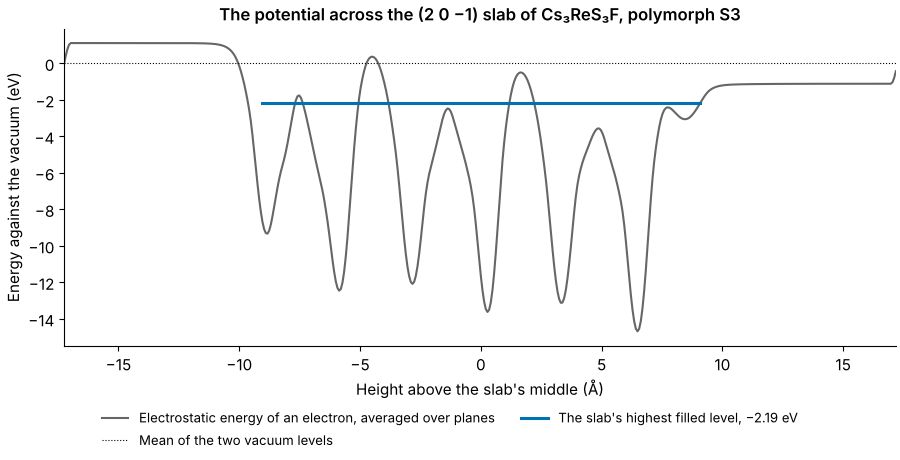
The potential across the (2 0 −1) slab in r²SCAN+rVV10, with the slab's own highest filled level. The step at the cell's edge is the dipole correction.

VASP printed the potential at each atom's core, and the levels at the k-points of the slab's highest filled one and its lowest empty one:

```
 average (electrostatic) potential at core
       1-119.5333       2-119.5333       3-120.1279       4-120.1278       5-121.1132
       6-121.1133       7-142.7623       8-142.7622       9-142.8009      10-142.8009
      11-142.7643      12-142.7642      13-143.3562      14-143.3561      15-143.4453
      16-143.4453      17-143.3970      18-143.3968      19-144.0907      20-144.0907
      21-144.1748      22-144.1748      23-144.1568      24-144.1568      25 -77.2807
      26 -77.0758      27 -77.4092      28 -77.0154      29 -77.4137      30 -77.1805
      31 -76.9728      32 -77.3565      33 -77.6825      34 -77.6900      35 -78.1910
      36 -78.1464      37 -77.9379      38 -78.2831      39 -78.5861      40 -78.9884
      41 -79.1852      42 -79.3177      43-103.6538      44-103.6538      45-104.3003
      46-104.3004      47-105.0420      48-105.0421

 k-point     4 :      -0.3333    0.3333    0.0000
  band No.  band energies     occupation 
    199       0.3828      2.00000
    200       0.9800      2.00000
    201       1.1387      1.67340
    202       1.2415      0.00011
    203       1.3060      0.00000
    204       1.4972      0.00000

 k-point     3 :       0.0000    0.3333    0.0000
  band No.  band energies     occupation 
    199       0.1896      2.00000
    200       0.8331      2.00000
    201       0.9179      2.00000
    202       1.1763      0.42847
    203       1.2193      0.00483
    204       1.6303      0.00000
```

The potential at each atom's core, in eV, is compared with that at the same site of the crystal. The atoms marked as inner give the shift between the two zeros, and the others show how far the face's influence reaches.

| Atom | Height (Å) | In the slab | In the crystal | Shift | Inner |
| --- | --- | --- | --- | --- | --- |
| Cs 25 | −9.17 | −77.281 | −74.583 | −2.697 |  |
| S 7 | −8.90 | −142.762 | −140.730 | −2.033 |  |
| S 8 | −8.90 | −142.762 | −140.730 | −2.032 |  |
| Cs 26 | −8.60 | −77.076 | −74.893 | −2.183 |  |
| Cs 27 | −8.55 | −77.409 | −75.253 | −2.157 |  |
| F 1 | −8.04 | −119.533 | −117.561 | −1.972 |  |
| F 2 | −8.04 | −119.533 | −117.561 | −1.972 |  |
| Re 43 | −6.80 | −103.654 | −101.604 | −2.050 |  |
| Re 44 | −6.80 | −103.654 | −101.604 | −2.050 |  |
| Cs 28 | −6.17 | −77.015 | −74.853 | −2.162 |  |
| S 9 | −5.90 | −142.801 | −140.706 | −2.095 |  |
| S 10 | −5.90 | −142.801 | −140.706 | −2.095 |  |
| Cs 29 | −5.70 | −77.414 | −75.330 | −2.084 |  |
| S 11 | −5.67 | −142.764 | −140.648 | −2.116 |  |
| S 12 | −5.67 | −142.764 | −140.648 | −2.116 |  |
| Cs 30 | −3.31 | −77.180 | −74.868 | −2.313 | yes |
| Cs 31 | −2.87 | −76.973 | −74.583 | −2.390 | yes |
| S 13 | −2.84 | −143.356 | −140.730 | −2.626 | yes |
| S 14 | −2.84 | −143.356 | −140.730 | −2.626 | yes |
| Cs 32 | −2.60 | −77.356 | −74.893 | −2.464 | yes |
| Cs 33 | −2.54 | −77.683 | −75.253 | −2.430 | yes |
| F 3 | −1.81 | −120.128 | −117.561 | −2.567 | yes |
| F 4 | −1.81 | −120.128 | −117.561 | −2.567 | yes |
| Re 45 | −0.70 | −104.300 | −101.604 | −2.696 | yes |
| Re 46 | −0.70 | −104.300 | −101.604 | −2.696 | yes |
| S 15 | 0.24 | −143.445 | −140.706 | −2.739 | yes |
| S 16 | 0.24 | −143.445 | −140.706 | −2.739 | yes |
| Cs 34 | 0.29 | −77.690 | −74.853 | −2.837 | yes |
| S 17 | 0.37 | −143.397 | −140.648 | −2.749 | yes |
| S 18 | 0.37 | −143.397 | −140.648 | −2.749 | yes |
| Cs 35 | 0.47 | −78.191 | −75.330 | −2.861 | yes |
| Cs 36 | 2.87 | −78.146 | −74.868 | −3.279 | yes |
| Cs 37 | 3.31 | −77.938 | −74.583 | −3.355 | yes |
| S 19 | 3.35 | −144.091 | −140.730 | −3.361 | yes |
| S 20 | 3.35 | −144.091 | −140.730 | −3.361 | yes |
| Cs 38 | 3.51 | −78.283 | −74.893 | −3.390 |  |
| Cs 39 | 3.62 | −78.586 | −75.253 | −3.334 |  |
| F 5 | 4.47 | −121.113 | −117.561 | −3.552 |  |
| F 6 | 4.47 | −121.113 | −117.561 | −3.552 |  |
| Re 47 | 5.49 | −105.042 | −101.604 | −3.438 |  |
| Re 48 | 5.49 | −105.042 | −101.604 | −3.438 |  |
| S 21 | 6.47 | −144.175 | −140.706 | −3.469 |  |
| S 22 | 6.47 | −144.175 | −140.706 | −3.469 |  |
| Cs 40 | 6.54 | −78.988 | −74.853 | −4.135 |  |
| S 23 | 6.54 | −144.157 | −140.648 | −3.509 |  |
| S 24 | 6.54 | −144.157 | −140.648 | −3.509 |  |
| Cs 41 | 6.62 | −79.185 | −75.330 | −3.855 |  |
| Cs 42 | 8.41 | −79.318 | −74.868 | −4.450 |  |

The 20 inner atoms' mean shift is −2.770 eV, with a scatter of 0.091 about a slope that, if it went on, would drop 1.26 eV from the middle to a side.

No band edges are taken from this face, since its two sides differ, and its middle holds a field of about 0.1 V/Å, in a slab 18 Å thick. Its own highest filled level lies 3.30 and 1.08 eV under the vacuum below and above.

### The hybrid's correction

A semilocal functional usually puts a crystal's filled levels too high and its gap too narrow. The effect of the hybrid HSE06 is found on a thin slab of 16 atoms cut on (110) and relaxed in PET-MAD, and on the crystal. Each is run in both functionals at one geometry, cutoff (500 eV) and mesh, so that those errors cancel. The slab gives the move of the valence top against the vacuum, and the crystal the change of the gap.

The thin slab in r²SCAN+rVV10, with its cycles, its levels at the two edges and its planar average:

```
       N       E                     dE             d eps       ncg     rms          rms(c)
DAV:   1    -0.339683877371E+03   -0.33968E+03   -0.41477E+00   870   0.881E+00    0.235E+01
DAV:   2    -0.339668707980E+03    0.15169E-01   -0.19086E-01   960   0.225E+00    0.180E+01
DAV:   3    -0.339660325065E+03    0.83829E-02   -0.25537E-01  1050   0.283E+00    0.110E+01
DAV:   4    -0.339667811688E+03   -0.74866E-02   -0.39944E-02  1110   0.753E-01    0.738E+00
DAV:   5    -0.339650928382E+03    0.16883E-01   -0.10429E-01  1035   0.168E+00    0.620E+00
DAV:   6    -0.339653317777E+03   -0.23894E-02   -0.14941E-02   975   0.550E-01    0.400E+00
DAV:   7    -0.339651428874E+03    0.18889E-02   -0.11986E-02   960   0.604E-01    0.159E+00
DAV:   8    -0.339651553347E+03   -0.12447E-03   -0.12092E-03   975   0.142E-01    0.105E+00
DAV:   9    -0.339651601938E+03   -0.48590E-04   -0.21585E-04   945   0.699E-02    0.657E-01
DAV:  10    -0.339651580077E+03    0.21861E-04   -0.11974E-04   765   0.425E-02    0.138E-01
DAV:  11    -0.339651626542E+03   -0.46465E-04   -0.34989E-05   945   0.281E-02    0.467E-02
DAV:  12    -0.339651671471E+03   -0.44929E-04   -0.18908E-05   765   0.208E-02    0.341E-02
DAV:  13    -0.339651702857E+03   -0.31386E-04   -0.84370E-06   570   0.123E-02    0.170E-02
DAV:  14    -0.339651715478E+03   -0.12621E-04   -0.24810E-06   600   0.101E-02    0.103E-02
DAV:  15    -0.339651724499E+03   -0.90209E-05   -0.28744E-06   525   0.881E-03    0.339E-02
DAV:  16    -0.339651717899E+03    0.65998E-05   -0.76494E-07   675   0.595E-03    0.198E-02
DAV:  17    -0.339651725817E+03   -0.79181E-05   -0.66724E-07   570   0.478E-03    0.372E-02
DAV:  18    -0.339651733540E+03   -0.77227E-05   -0.76399E-07   570   0.508E-03    0.398E-02
DAV:  19    -0.339651750642E+03   -0.17102E-04   -0.19385E-06   570   0.679E-03    0.692E-03
DAV:  20    -0.339651752451E+03   -0.18092E-05   -0.56661E-07   660   0.500E-03
   1 F= -.33965175E+03 E0= -.33965175E+03  d E =-.777150E-22

 k-point     3 :       0.0000    0.5000    0.0000
  band No.  band energies     occupation 
     65      -2.4091      2.00000
     66      -1.4336      2.00000
     67      -1.2009      2.00000
     68       0.1968      0.00000
     69       0.4975      0.00000
     70       0.5857      0.00000

 k-point     2 :       0.5000    0.0000    0.0000
  band No.  band energies     occupation 
     65      -2.4318      2.00000
     66      -1.3986      2.00000
     67      -1.2600      2.00000
     68       0.1575      0.00000
     69       0.4940      0.00000
     70       0.5746      0.00000

−10.72 1.410; −10.22 1.410; −9.72 1.410; −9.22 1.410; −8.72 1.410; −8.22 1.410; −7.72 1.410; −7.22 1.410; −6.72 1.410; −6.22 1.411; −5.72 1.411; −5.22 1.411; −4.72 1.408; −4.22 1.389; −3.72 1.274; −3.22 0.643; −2.72 −0.545; −2.22 −1.125; −1.72 −3.098; −1.22 −5.284; −0.72 −5.539; −0.22 −7.918; 0.28 −6.093; 0.78 −2.018; 1.28 −2.362; 1.78 −4.616; 2.28 −6.215; 2.78 −6.468; 3.28 −7.600; 3.78 −2.899; 4.28 1.519; 4.78 2.567; 5.28 2.794; 5.78 2.844; 6.28 2.855; 6.78 2.858; 7.28 2.859; 7.78 2.860; 8.28 2.860; 8.78 2.860; 9.28 2.860; 9.78 2.860; 10.28 2.861; 10.78 2.861
```

The crystal in r²SCAN+rVV10:

```
       N       E                     dE             d eps       ncg     rms          rms(c)
DAV:   1    -0.342127355838E+03   -0.34213E+03   -0.49339E+00  1875   0.107E+01    0.243E+01
DAV:   2    -0.342028923863E+03    0.98432E-01   -0.86253E-01  2460   0.337E+00    0.173E+01
DAV:   3    -0.342182764837E+03   -0.15384E+00   -0.10200E+00  2145   0.303E+00    0.638E+00
DAV:   4    -0.341982405861E+03    0.20036E+00   -0.48092E-01  2310   0.209E+00    0.493E+00
DAV:   5    -0.341998640182E+03   -0.16234E-01   -0.67315E-02  2340   0.638E-01    0.378E+00
DAV:   6    -0.341997294556E+03    0.13456E-02   -0.22512E-02  2460   0.497E-01    0.488E+00
DAV:   7    -0.342006617660E+03   -0.93231E-02   -0.31726E-02  2265   0.551E-01    0.479E+00
DAV:   8    -0.342002823203E+03    0.37945E-02   -0.32215E-03  2490   0.228E-01    0.332E+00
DAV:   9    -0.341997785787E+03    0.50374E-02   -0.69108E-03  2100   0.241E-01    0.259E+00
DAV:  10    -0.341998025330E+03   -0.23954E-03   -0.40312E-04  2775   0.776E-02    0.219E+00
DAV:  11    -0.341997307090E+03    0.71824E-03   -0.28117E-04  2190   0.464E-02    0.223E+00
DAV:  12    -0.341995849446E+03    0.14576E-02   -0.31107E-03  2175   0.165E-01    0.133E+00
DAV:  13    -0.341995722151E+03    0.12730E-03   -0.61393E-04  2835   0.800E-02    0.551E-01
DAV:  14    -0.341995782875E+03   -0.60724E-04   -0.65679E-05  2265   0.294E-02    0.584E-01
DAV:  15    -0.341995746715E+03    0.36160E-04   -0.19583E-05  2040   0.191E-02    0.485E-01
DAV:  16    -0.341995702177E+03    0.44538E-04   -0.78993E-05  2250   0.288E-02    0.224E-01
DAV:  17    -0.341995698418E+03    0.37590E-05   -0.40279E-06  1350   0.936E-03
   1 F= -.34199570E+03 E0= -.34199570E+03  d E =-.190896E-31

 k-point     7 :       0.3333    0.0000    0.3333
  band No.  band energies     occupation 
     65       1.9397      2.00000
     66       2.8921      2.00000
     67       3.1657      2.00000
     68       4.6857      0.00000
     69       4.9449      0.00000
     70       4.9845      0.00000

 k-point     3 :       0.0000    0.3333    0.0000
  band No.  band energies     occupation 
     65       2.0883      2.00000
     66       2.7717      2.00000
     67       2.9029      2.00000
     68       4.5400      0.00000
     69       5.0274      0.00000
     70       5.1024      0.00000
```

The thin slab in HSE06, with its cycles, its levels at the two edges and its planar average:

```
       N       E                     dE             d eps       ncg     rms          rms(c)
DAV:   1    -0.102931067836E+03   -0.10293E+03   -0.42543E+00   945   0.106E+01    0.308E+01
DAV:   2    -0.102970141289E+03   -0.39073E-01   -0.40134E-01  1275   0.409E+00    0.265E+01
DAV:   3    -0.103116092042E+03   -0.14595E+00   -0.12811E+00  1260   0.113E+01    0.169E+01
DAV:   4    -0.102924427102E+03    0.19166E+00   -0.33292E-01  1245   0.654E+00    0.265E+00
DAV:   5    -0.102955624801E+03   -0.31198E-01   -0.33493E-01  1245   0.472E+00    0.117E+00
DAV:   6    -0.102943990525E+03    0.11634E-01   -0.31028E-02  1245   0.224E+00    0.548E-01
DAV:   7    -0.102944700951E+03   -0.71043E-03   -0.11170E-02  1290   0.693E-01    0.669E-01
DAV:   8    -0.102945671280E+03   -0.97033E-03   -0.10611E-03  1155   0.403E-01    0.335E-01
DAV:   9    -0.102945358266E+03    0.31301E-03   -0.65236E-04  1185   0.209E-01    0.135E-01
DAV:  10    -0.102945395451E+03   -0.37184E-04   -0.20829E-03  1260   0.470E-01    0.119E-01
DAV:  11    -0.102945453642E+03   -0.58191E-04   -0.29831E-04  1245   0.110E-01    0.104E-01
DAV:  12    -0.102945428781E+03    0.24861E-04   -0.67367E-05  1260   0.789E-02    0.746E-02
DAV:  13    -0.102945383147E+03    0.45635E-04   -0.24859E-04  1140   0.142E-01    0.351E-02
DAV:  14    -0.102945432680E+03   -0.49533E-04   -0.14756E-04  1245   0.821E-02    0.278E-02
DAV:  15    -0.102945456198E+03   -0.23518E-04   -0.17301E-05   960   0.240E-02    0.251E-02
DAV:  16    -0.102945453177E+03    0.30216E-05   -0.50470E-06   795   0.316E-02    0.180E-02
DAV:  17    -0.102945470582E+03   -0.17406E-04   -0.47329E-05  1170   0.537E-02    0.723E-03
DAV:  18    -0.102945509972E+03   -0.39389E-04   -0.31350E-05   975   0.305E-02    0.148E-02
DAV:  19    -0.102945514984E+03   -0.50126E-05   -0.35950E-06   705   0.270E-02    0.848E-03
DAV:  20    -0.102945517048E+03   -0.20636E-05   -0.53234E-06   855   0.133E-02    0.579E-03
DAV:  21    -0.102945538539E+03   -0.21491E-04   -0.51039E-06   600   0.170E-02    0.508E-03
DAV:  22    -0.102945569279E+03   -0.30740E-04   -0.28578E-06   585   0.228E-02    0.570E-03
DAV:  23    -0.102945581718E+03   -0.12439E-04   -0.20276E-06   690   0.171E-02    0.772E-03
DAV:  24    -0.102945589515E+03   -0.77965E-05   -0.17850E-06   645   0.877E-03    0.662E-03
DAV:  25    -0.102945595790E+03   -0.62751E-05   -0.23527E-06   675   0.128E-02    0.661E-03
DAV:  26    -0.102945603851E+03   -0.80611E-05   -0.79691E-07   510   0.942E-03    0.438E-03
DAV:  27    -0.102945606032E+03   -0.21807E-05   -0.64970E-07   675   0.101E-02    0.649E-03
DAV:  28    -0.102945607679E+03   -0.16471E-05   -0.67198E-07   540   0.118E-02    0.338E-03
DAV:  29    -0.102945610602E+03   -0.29231E-05   -0.18072E-06   570   0.114E-02    0.307E-03
DAV:  30    -0.102945611572E+03   -0.97030E-06   -0.56839E-07   615   0.635E-03
   1 F= -.10294561E+03 E0= -.10294561E+03  d E =-.110309E-11

 k-point     3 :       0.0000    0.5000    0.0000
  band No.  band energies     occupation 
     63      -2.8621      2.00000
     64      -1.8982      2.00000
     65      -1.6543      2.00000
     66       0.2890      0.00000
     67       0.5674      0.00000
     68       0.6763      0.00000

 k-point     2 :       0.5000    0.0000    0.0000
  band No.  band energies     occupation 
     63      -2.8967      2.00000
     64      -1.8660      2.00000
     65      -1.7171      2.00000
     66       0.2536      0.00000
     67       0.5886      0.00000
     68       0.7130      0.00000

−10.72 1.296; −10.22 1.296; −9.72 1.296; −9.22 1.296; −8.72 1.296; −8.22 1.296; −7.72 1.296; −7.22 1.296; −6.72 1.296; −6.22 1.296; −5.72 1.295; −5.22 1.294; −4.72 1.291; −4.22 1.271; −3.72 1.155; −3.22 0.528; −2.72 −0.655; −2.22 −1.226; −1.72 −3.185; −1.22 −5.361; −0.72 −5.572; −0.22 −7.204; 0.28 −5.064; 0.78 −1.714; 1.28 −2.440; 1.78 −4.152; 2.28 −5.135; 2.78 −5.889; 3.28 −7.670; 3.78 −2.991; 4.28 1.413; 4.78 2.455; 5.28 2.680; 5.78 2.731; 6.28 2.743; 6.78 2.746; 7.28 2.747; 7.78 2.747; 8.28 2.747; 8.78 2.747; 9.28 2.747; 9.78 2.747; 10.28 2.747; 10.78 2.747
```

The crystal in HSE06:

```
       N       E                     dE             d eps       ncg     rms          rms(c)
DAV:   1    -0.104035467674E+03   -0.10404E+03   -0.40729E+00  2390   0.118E+01    0.246E+01
DAV:   2    -0.104087718012E+03   -0.52250E-01   -0.54241E-01  2950   0.548E+00    0.277E+01
DAV:   3    -0.104182569016E+03   -0.94851E-01   -0.14543E-01  2930   0.463E+00    0.436E+01
DAV:   4    -0.104050237542E+03    0.13233E+00   -0.31152E-01  2960   0.755E+00    0.422E+00
DAV:   5    -0.104072351843E+03   -0.22114E-01   -0.11039E-01  2600   0.129E+00    0.192E+00
DAV:   6    -0.104071566137E+03    0.78571E-03   -0.52978E-03  2960   0.671E-01    0.126E+00
DAV:   7    -0.104070187591E+03    0.13785E-02   -0.25419E-03  2840   0.437E-01    0.848E-01
DAV:   8    -0.104069675872E+03    0.51172E-03   -0.64348E-03  2960   0.674E-01    0.362E-01
DAV:   9    -0.104069729112E+03   -0.53240E-04   -0.77715E-04  2480   0.263E-01    0.491E-01
DAV:  10    -0.104069929880E+03   -0.20077E-03   -0.12672E-03  2940   0.224E-01    0.287E-01
DAV:  11    -0.104069715600E+03    0.21428E-03   -0.94676E-04  2680   0.312E-01    0.121E-01
DAV:  12    -0.104069768309E+03   -0.52709E-04   -0.29555E-04  2910   0.744E-02    0.128E-01
DAV:  13    -0.104069806180E+03   -0.37871E-04   -0.96236E-05  2610   0.797E-02    0.101E-01
DAV:  14    -0.104069740943E+03    0.65238E-04   -0.18891E-04  2450   0.133E-01    0.352E-02
DAV:  15    -0.104069750701E+03   -0.97581E-05   -0.99456E-05  2680   0.511E-02    0.151E-02
DAV:  16    -0.104069753775E+03   -0.30748E-05   -0.91696E-06  1920   0.188E-02    0.185E-02
DAV:  17    -0.104069750750E+03    0.30255E-05   -0.19897E-06  1320   0.212E-02    0.119E-02
DAV:  18    -0.104069750134E+03    0.61560E-06   -0.20319E-06  1350   0.125E-02
   1 F= -.10406975E+03 E0= -.10406975E+03  d E =-.387759E-37

 k-point     7 :       0.3333    0.0000    0.3333
  band No.  band energies     occupation 
     63       1.2544      2.00000
     64       2.1965      2.00000
     65       2.4863      2.00000
     66       4.5774      0.00000
     67       4.8235      0.00000
     68       4.8856      0.00000

 k-point     3 :       0.0000    0.3333    0.0000
  band No.  band energies     occupation 
     63       1.3774      2.00000
     64       2.0673      2.00000
     65       2.2110      2.00000
     66       4.4330      0.00000
     67       4.9277      0.00000
     68       5.0327      0.00000
```

| eV | r²SCAN+rVV10 | HSE06 |
| --- | --- | --- |
| Slab (2×2×1): vacuum level | 2.135 | 2.022 |
| Slab: highest filled level | −1.201 | −1.654 |
| Slab: their difference | 3.336 | 3.676 |
| Crystal (3×3×3): highest filled level | 3.166 | 2.486 |
| Crystal: lowest empty level | 4.540 | 4.433 |
| Crystal: gap on that mesh | 1.374 | 1.947 |

HSE06 changes the ionisation energy by 3.676 − 3.336 = +0.340 eV, and the gap by +0.573 eV, to 1.83. The electron affinity therefore changes by −0.233 eV. These changes are applied to every face, which assumes that the thin slab's levels respond as the crystal's do. As a test, the thin slab's own gap goes from 1.359 to 1.908 eV, a change that differs from the crystal's by 0.024 eV. That is taken as the error of the shift, though it tests the gap and not the valence top alone.

### The alignment

| Face | Ionisation energy, r²SCAN+rVV10 (eV) | Electron affinity (eV) | Ionisation energy, shifted by HSE06 (eV) | Electron affinity (eV) |
| --- | --- | --- | --- | --- |
| (1 1 −1) | 3.63 | 2.37 | 3.97 | 2.14 |

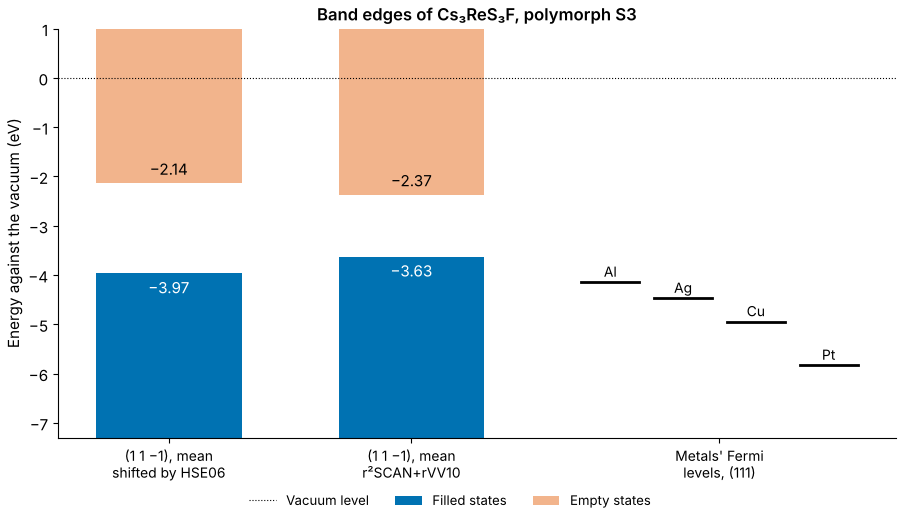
The band edges against the vacuum, face by face, beside the Fermi levels of metals as calculated in r²SCAN+rVV10. A mean is that of a slab's two unlike sides.

In r²SCAN+rVV10 the (1 1 −1) slab has no state as much as 0.15 eV inside the crystal's gap, on its k-mesh.

By the Schottky–Mott rule a metal of work function Φ has a barrier of Φ less the affinity for electrons, and of the ionisation energy less Φ for holes. A negative barrier means that carriers spill in. Real interfaces have states of their own, which draw the barriers toward a common value. The metals' work functions come from (111) slabs, calculated in r²SCAN+rVV10 by the same method. For each, the Fermi level and the planar average were:

```
Al, 9 layers, 20×20×1 mesh

 E-fermi :   4.0038     XC(G=0):  -7.6679     alpha+bet : -9.9940

−14.64 8.146; −13.14 8.146; −11.64 8.032; −10.14 3.371; −8.64 −3.695; −7.14 −11.490; −5.64 3.044; −4.14 −6.661; −2.64 −9.401; −1.14 3.188; 0.36 −9.142; 1.86 −6.858; 3.36 3.047; 4.86 −11.383; 6.36 −4.547; 7.86 2.814; 9.36 −13.411; 10.86 7.278; 12.36 8.130; 13.86 8.147; 15.36 8.145
```

So Al has 8.146 − (4.004) = 4.14 eV.

```
Ag, 9 layers, 20×20×1 mesh

 E-fermi :   3.0705     XC(G=0):  -8.9833     alpha+bet : -6.3007

−15.12 7.538; −13.62 7.537; −12.12 7.489; −10.62 5.384; −9.12 −10.134; −7.62 −4.396; −6.12 2.654; −4.62 −13.264; −3.12 0.235; −1.62 −0.237; −0.12 −13.071; 1.38 2.918; 2.88 −5.026; 4.38 −9.917; 5.88 3.656; 7.38 −9.875; 8.88 −4.741; 10.38 3.585; 11.88 7.450; 13.38 7.536; 14.88 7.538
```

So Ag has 7.538 − (3.070) = 4.47 eV.

```
Cu, 10 layers, 22×22×1 mesh

 E-fermi :   1.7365     XC(G=0):  -9.4817     alpha+bet : -7.3724

−14.81 6.679; −13.31 6.674; −11.81 6.627; −10.31 4.255; −8.81 −5.879; −7.31 −8.695; −5.81 −1.137; −4.31 0.255; −2.81 −7.567; −1.31 −7.301; 0.19 0.661; 1.69 −1.623; 3.19 −9.003; 4.69 −5.147; 6.19 1.355; 7.69 −3.765; 9.19 −9.046; 10.69 5.743; 12.19 6.656; 13.69 6.675; 15.19 6.680
```

So Cu has 6.679 − (1.736) = 4.94 eV.

```
Pt, 9 layers, 20×20×1 mesh

 E-fermi :   4.3449     XC(G=0): -10.1580     alpha+bet : -9.2344

−14.69 10.172; −13.19 10.170; −11.69 10.127; −10.19 6.765; −8.69 −10.223; −7.19 −10.721; −5.69 3.965; −4.19 −12.144; −2.69 −10.215; −1.19 3.995; 0.31 −12.902; 1.81 −9.117; 3.31 3.831; 4.81 −13.684; 6.31 −8.427; 7.81 4.113; 9.31 −14.334; 10.81 9.616; 12.31 10.164; 13.81 10.171; 15.31 10.172
```

So Pt has 10.172 − (4.345) = 5.83 eV.

The barriers are those on (1 1 −1), as the mean of its two sides, in the HSE06-shifted levels, whose ionisation energy is 3.97 eV and affinity 2.14 eV.

| Metal | Φ on (111) (eV) | Barrier for electrons (eV) | Barrier for holes (eV) |
| --- | --- | --- | --- |
| Al | 4.14 | 2.00 | −0.17 |
| Ag | 4.47 | 2.33 | −0.50 |
| Cu | 4.94 | 2.80 | −0.97 |
| Pt | 5.83 | 3.69 | −1.86 |



### Result

On (1 1 −1), the lowest of the faces that give band edges in DFT, the ionisation energy is 3.97 ± 0.21 eV and the electron affinity 2.14 ± 0.21 eV in the HSE06-shifted levels, with a gap of 1.83 eV. These are the means of its two unlike sides. The error in eV is 0.036 for the inner cores' scatter, 0.208 for the field inside, 0.015 for the last step of the relaxation, 0.012 for the mesh and 0.024 for the hybrid's shift, which combine as √(0.036² + 0.208² + 0.015² + 0.012² + 0.024²) = 0.213, and leaves out the functional's own. In r²SCAN+rVV10 they are 3.63 and 2.37 eV, which shows how much the functional matters.

By the Schottky–Mott rule, which ignores the interface's own states, the barrier for electrons from Al is 2.00 eV, and that for holes from Pt is none. Water's redox levels weren't simulated, so nothing is claimed about splitting it.

### Limits

The faces are clean and in vacuum. Water, adsorbates or another termination add dipoles, which would move these levels. Spin–orbit coupling is left out, and would move an edge that lies on a heavy element. (110) gives no band edges, since its two sides differ, and its middle holds a field of about 0.3 V/Å, in a slab 13 Å thick. (2 0 −1) gives no band edges, since its two sides differ, and its middle holds a field of about 0.1 V/Å, in a slab 18 Å thick. The (1 1 −1) slab's highest filled level is 59% Re d, so spin–orbit coupling could move that edge, and the gap and barriers that rest on it. The (1 1 −1) slab's lowest empty level is 66% Re d, so spin–orbit coupling could move that edge, and the gap and barriers that rest on it.

## Adsorption of small molecules on Cs₃ReS₃F, polymorph S3

### Set-up

The slabs are cut from polymorph S3, as DFT relaxed it. Its indices are those of the surface energies.

The adsorption energy is E = E_both − E_slab − E_molecule, which is negative where the molecule binds. It bears on how the crystal takes to air, and on its use as a sensor or a catalyst.

The face is (−2 0 1), on its best cut. It is the upper side of the (2 0 −1) slab, whose other side differs and isn't searched. It is in a slab of 48 atoms whose surface cell is 7.89 by 10.62 Å at 68.2°, with one molecule in it. The sites are searched in PET-MAD, an open machine-learned potential trained on r²SCAN, with the D3 dispersion correction added. D3 alone treats Re as Au. In each try the molecule is turned at random, lowered at a random place until it touches, and relaxed together with 11 of the slab's atoms. Those over 4 Å under the top are held. Water is also started split, as OH and H. A molecule counts as split if its own bonds have changed. After each try the molecule is taken away and the face relaxed again. If that lies over 0.05 eV under the clean face, the molecule has also set off a change of the face, and E_slab is the changed face's energy. A try doesn't count if it gains over 6 eV, if it only swaps an H with the slab, or if the molecule or a piece of it ends over 4.5 Å from the slab.

### The search

PET-MAD returned −256.6935 eV for the clean slab, and the following for the molecules alone.

| Molecule | Energy (eV) | Bonds (Å) |
| --- | --- | --- |
| H₂O | −15.3019 | O–H 0.96, O–H 0.96 |
| CO₂ | −24.7570 | C–O 1.16, C–O 1.16 |
| CO | −16.0395 | O–C 1.13 |
| NH₃ | −20.7768 | N–H 1.01, N–H 1.01, N–H 1.01 |

#### H₂O

The contacts are the shortest distance from each of the molecule's elements to the slab, and name the molecule's atom first. The height is its mean above the face's outermost atom.

| Started | Ended | Energy (eV) | E_slab (eV) | Adsorption energy (eV) | Its bonds (Å) | Closest contacts (Å) | Height (Å) | Face's largest move (Å) | Counts |
| --- | --- | --- | --- | --- | --- | --- | --- | --- | --- |
| split | whole | −272.6034 | −256.6935 | −0.608 | O–H 0.96, O–H 0.99 | H–S 2.13, O–S 3.06 | 0.51 | 0.13 | yes |
| whole | whole | −272.6031 | −256.6935 | −0.608 | O–H 0.96, O–H 0.99 | H–S 2.12, O–S 3.07 | 0.50 | 0.15 | yes |
| whole | whole | −272.6028 | −256.6935 | −0.607 | O–H 0.96, O–H 0.99 | H–S 2.13, O–S 3.06 | 0.53 | 0.11 | yes |
| whole | whole | −272.6015 | −256.6935 | −0.606 | O–H 0.96, O–H 0.99 | H–S 2.13, O–S 3.07 | 0.53 | 0.10 | yes |
| whole | whole | −272.6010 | −256.6935 | −0.606 | O–H 0.96, O–H 0.99 | H–S 2.14, O–S 3.07 | 0.48 | 0.12 | yes |
| whole | whole | −272.5995 | −256.6935 | −0.604 | O–H 0.96, O–H 0.99 | H–S 2.11, O–S 3.06 | 0.47 | 0.15 | yes |
| whole | whole | −272.5888 | −256.6935 | −0.593 | O–H 0.96, O–H 0.99 | H–S 2.12, O–S 3.05 | 0.60 | 0.09 | yes |
| whole | whole | −272.5875 | −256.6935 | −0.592 | O–H 0.96, O–H 0.99 | H–S 2.12, O–S 3.06 | 0.60 | 0.09 | yes |
| whole | whole | −272.5874 | −256.6935 | −0.592 | O–H 0.96, O–H 0.99 | H–S 2.12, O–S 3.06 | 0.61 | 0.10 | yes |
| whole | whole | −272.5872 | −256.6935 | −0.592 | O–H 0.96, O–H 0.99 | H–S 2.13, O–S 3.06 | 0.62 | 0.10 | yes |
| split | whole | −272.5868 | −256.6935 | −0.591 | O–H 0.96, O–H 0.98 | H–S 2.14, O–S 3.05 | 0.61 | 0.06 | yes |
| split | whole | −272.5765 | −256.6935 | −0.581 | O–H 0.97, O–H 0.97 | H–S 2.62, O–Cs 3.40 | 0.13 | 0.13 | yes |
| split | whole | −272.5660 | −256.6935 | −0.571 | O–H 0.96, O–H 0.98 | H–S 2.14, O–S 3.04 | 0.59 | 0.08 | yes, though still falling |
| split | whole | −272.5614 | −256.6935 | −0.566 | O–H 0.96, O–H 0.99 | H–S 2.11, O–S 3.06 | 0.70 | 0.10 | yes, though still falling |
| whole | whole | −272.4858 | −256.6935 | −0.490 | O–H 0.96, O–H 0.98 | H–S 2.15, O–S 3.11 | 0.62 | 0.14 | yes |
| whole | whole | −272.3900 | −256.6935 | −0.395 | O–H 0.96, O–H 0.96 | O–Cs 3.17, H–Cs 3.77 | 2.90 | 0.04 | yes |
| whole | whole | −272.3784 | −256.6935 | −0.383 | O–H 0.96, O–H 0.96 | O–Cs 3.16, H–Cs 3.74 | 3.16 | 0.05 | yes |
| whole | whole | −272.2639 | −256.6935 | −0.268 | O–H 0.96, O–H 0.96 | O–Cs 3.28, H–Cs 3.90 | 2.92 | 0.06 | yes |
| whole | whole | −272.2139 | −256.6935 | −0.218 | O–H 0.96, O–H 0.96 | O–Cs 3.30, H–Cs 3.71 | 1.52 | 0.18 | yes |
| split | split | −271.3708 | −256.6935 | 0.625 | O–H 0.96 | H–S 1.37, O–Cs 2.86 | −0.48 | 1.33 | yes, though still falling |
| split | split | −271.2564 | −256.6935 | 0.739 | O–H 0.96 | H–S 1.36, O–Cs 2.88 | −0.20 | 1.28 | yes |
| split | split | −271.1474 | −256.6935 | 0.848 | O–H 0.96 | H–S 1.36, O–Cs 2.86 | −0.46 | 1.53 | yes |
| split | split | −271.0507 | −256.6935 | 0.945 | O–H 0.96 | H–S 1.37, O–Cs 2.74 | −0.10 | 0.71 | yes |
| split | split | −270.4804 | −256.6935 | 1.515 | H–H 0.75 | O–S 1.56, H–Cs 3.21 | 0.72 | 0.27 | yes |
| split | split | −269.4144 | −256.6935 | 2.581 | O–H 0.96 | O–Cs 2.75, H–Cs 2.81 | −0.03 | 1.54 | yes |
| split | split | −269.4139 | −256.6935 | 2.582 | O–H 0.96 | O–Cs 2.74, H–Cs 2.82 | −0.11 | 1.68 | yes |
| split | split | −268.3386 | −256.6935 | 3.657 | O–H 0.97 | O–Cs 2.65, H–S 2.88 | 0.41 | 0.34 | yes, though still falling |
| split | split | −268.2424 | −256.6935 | 3.753 | O–H 1.00 | H–S 1.82, O–Cs 2.60 | 1.43 | 0.52 | yes, though still falling |

#### CO₂

| Started | Ended | Energy (eV) | E_slab (eV) | Adsorption energy (eV) | Its bonds (Å) | Closest contacts (Å) | Height (Å) | Face's largest move (Å) | Counts |
| --- | --- | --- | --- | --- | --- | --- | --- | --- | --- |
| whole | whole | −281.9221 | −256.6935 | −0.472 | C–O 1.16, C–O 1.17 | O–Cs 3.92, C–Cs 4.86 | 3.66 | 0.06 | yes |
| whole | whole | −281.9027 | −256.6935 | −0.452 | C–O 1.16, C–O 1.17 | O–Cs 3.46, C–Cs 4.33 | 3.51 | 0.05 | yes |
| whole | whole | −281.9008 | −256.6935 | −0.450 | C–O 1.16, C–O 1.17 | O–Cs 3.60, C–Cs 4.50 | 3.76 | 0.08 | yes |
| whole | whole | −281.8871 | −256.6935 | −0.437 | C–O 1.16, C–O 1.17 | C–Cs 3.80, O–Cs 3.84 | 3.49 | 0.06 | yes |
| whole | whole | −281.8563 | −256.6935 | −0.406 | C–O 1.16, C–O 1.17 | O–Cs 3.36, C–Cs 4.29 | 3.21 | 0.08 | yes |
| whole | whole | −281.8500 | −256.6935 | −0.400 | C–O 1.16, C–O 1.16 | C–S 3.21, O–S 3.31 | 1.19 | 0.15 | yes |
| whole | whole | −281.8254 | −256.6935 | −0.375 | C–O 1.16, C–O 1.17 | C–Cs 4.27, O–Cs 4.29 | 3.80 | 0.06 | yes |
| whole | whole | −281.8206 | −256.6935 | −0.370 | C–O 1.16, C–O 1.16 | C–S 3.21, O–Cs 3.33 | 0.86 | 0.10 | yes |
| whole | whole | −281.8160 | −256.6935 | −0.366 | C–O 1.16, C–O 1.16 | O–Cs 3.25, C–S 3.35 | 1.28 | 0.16 | yes |
| whole | whole | −281.8157 | −256.6935 | −0.365 | C–O 1.16, C–O 1.16 | C–S 3.34, O–S 3.40 | 1.17 | 0.04 | yes |
| whole | whole | −281.8079 | −256.6935 | −0.357 | C–O 1.16, C–O 1.16 | C–S 3.22, O–Cs 3.32 | 1.04 | 0.06 | yes |
| whole | whole | −281.6434 | −256.6935 | −0.193 | C–O 1.16, C–O 1.17 | O–Cs 3.90, C–Cs 4.29 | 2.31 | 0.02 | yes |
| whole | whole | −281.6309 | −256.6935 | −0.180 | C–O 1.16, C–O 1.17 | C–Cs 3.78, O–Cs 3.82 | 1.55 | 0.05 | yes |
| whole | whole | −281.6225 | −256.6935 | −0.172 | C–O 1.16, C–O 1.16 | O–Cs 3.66, C–Cs 4.08 | 1.78 | 0.05 | yes |

#### CO

| Started | Ended | Energy (eV) | E_slab (eV) | Adsorption energy (eV) | Its bonds (Å) | Closest contacts (Å) | Height (Å) | Face's largest move (Å) | Counts |
| --- | --- | --- | --- | --- | --- | --- | --- | --- | --- |
| whole | whole | −272.9560 | −256.6935 | −0.223 | O–C 1.13 | C–Cs 3.61, O–Cs 4.14 | 1.88 | 0.08 | yes |
| whole | whole | −272.8982 | −256.6935 | −0.165 | O–C 1.14 | C–S 3.17, O–S 3.67 | 0.85 | 0.05 | yes |
| whole | whole | −272.8833 | −256.6935 | −0.150 | O–C 1.14 | C–S 3.07, O–Cs 3.51 | 1.09 | 0.05 | yes |
| whole | whole | −272.8830 | −256.6935 | −0.150 | O–C 1.14 | C–S 3.07, O–S 3.56 | 1.13 | 0.06 | yes |
| whole | whole | −272.8825 | −256.6935 | −0.150 | O–C 1.13 | C–S 3.11, O–S 3.53 | 1.11 | 0.05 | yes |
| whole | whole | −272.8808 | −256.6935 | −0.148 | O–C 1.14 | C–S 3.07, O–Cs 3.40 | 0.95 | 0.06 | yes |
| whole | whole | −272.8782 | −256.6935 | −0.145 | O–C 1.14 | C–S 3.08, O–Cs 3.42 | 0.98 | 0.05 | yes |
| whole | whole | −272.8723 | −256.6935 | −0.139 | O–C 1.14 | C–S 3.08, O–Cs 3.50 | 1.07 | 0.05 | yes |
| whole | whole | −272.8711 | −256.6935 | −0.138 | O–C 1.14 | C–S 3.06, O–Cs 3.46 | 1.06 | 0.05 | yes |
| whole | whole | −272.8328 | −256.6935 | −0.100 | O–C 1.13 | C–S 3.29, O–S 3.84 | 1.21 | 0.07 | yes |
| whole | whole | −272.8261 | −256.6935 | −0.093 | O–C 1.13 | C–S 3.43, O–S 3.69 | 1.27 | 0.03 | yes |
| whole | whole | −272.7913 | −256.6935 | −0.058 | O–C 1.13 | C–Cs 4.01, O–Cs 4.18 | 3.69 | 0.12 | yes |
| whole | whole | −272.7751 | −256.6935 | −0.042 | O–C 1.13 | O–Cs 3.98, C–Cs 4.11 | 3.62 | 0.05 | yes |
| whole | whole | −272.7214 | −256.6935 | 0.012 | O–C 1.13 | C–Cs 3.38, O–Cs 3.99 | 1.70 | 0.10 | yes |

#### NH₃

| Started | Ended | Energy (eV) | E_slab (eV) | Adsorption energy (eV) | Its bonds (Å) | Closest contacts (Å) | Height (Å) | Face's largest move (Å) | Counts |
| --- | --- | --- | --- | --- | --- | --- | --- | --- | --- |
| whole | whole | −277.8679 | −256.6935 | −0.398 | N–H 1.01, N–H 1.01, N–H 1.02 | H–S 2.45, N–S 3.39 | 0.93 | 0.04 | yes |
| whole | whole | −277.8660 | −256.6935 | −0.396 | N–H 1.01, N–H 1.01, N–H 1.02 | H–S 2.45, N–S 3.40 | 0.94 | 0.04 | yes |
| whole | whole | −277.8649 | −256.6935 | −0.395 | N–H 1.01, N–H 1.01, N–H 1.02 | H–S 2.45, N–S 3.39 | 0.95 | 0.07 | yes |
| whole | whole | −277.8543 | −256.6935 | −0.384 | N–H 1.01, N–H 1.01, N–H 1.02 | H–S 2.47, N–Cs 3.37 | 0.93 | 0.06 | yes |
| whole | whole | −277.8522 | −256.6935 | −0.382 | N–H 1.01, N–H 1.01, N–H 1.02 | H–S 2.46, N–Cs 3.36 | 1.00 | 0.07 | yes |
| whole | whole | −277.8520 | −256.6935 | −0.382 | N–H 1.01, N–H 1.01, N–H 1.02 | H–S 2.46, N–S 3.40 | 0.96 | 0.06 | yes |
| whole | whole | −277.8452 | −256.6935 | −0.375 | N–H 1.01, N–H 1.01, N–H 1.01 | N–Cs 3.25, H–Cs 3.43 | 2.41 | 0.05 | yes |
| whole | whole | −277.8354 | −256.6935 | −0.365 | N–H 1.01, N–H 1.01, N–H 1.01 | N–Cs 3.29, H–Cs 3.71 | 3.09 | 0.07 | yes |
| whole | whole | −277.8091 | −256.6935 | −0.339 | N–H 1.01, N–H 1.01, N–H 1.02 | H–S 2.64, N–Cs 3.25 | 1.56 | 0.18 | yes |
| whole | whole | −277.7910 | −256.6935 | −0.321 | N–H 1.01, N–H 1.01, N–H 1.01 | N–Cs 3.27, H–Cs 3.42 | 2.33 | 0.11 | yes |
| whole | whole | −277.7846 | −256.6935 | −0.314 | N–H 1.01, N–H 1.01, N–H 1.02 | H–S 2.47, N–Cs 3.26 | 0.93 | 0.07 | yes |
| whole | whole | −277.7736 | −256.6935 | −0.303 | N–H 1.01, N–H 1.01, N–H 1.01 | N–Cs 3.45, H–Cs 3.88 | 3.55 | 0.07 | yes |
| whole | whole | −277.7053 | −256.6935 | −0.235 | N–H 1.01, N–H 1.01, N–H 1.01 | N–Cs 3.43, H–Cs 3.80 | 2.41 | 0.06 | yes |
| whole | whole | −277.7049 | −256.6935 | −0.235 | N–H 1.01, N–H 1.01, N–H 1.01 | N–Cs 3.41, H–Cs 3.47 | 1.68 | 0.05 | yes |

For the most strongly bound try, H₂O, E = −272.6034 − (−256.6935) − (−15.3019) = −0.608 eV.

### The check in DFT

These lowest tries are run as they are in r²SCAN+rVV10, with a dipole correction, a 600 eV cutoff and a 3×2×1 mesh. Forces remain, since DFT relaxes nothing here and the held atoms never moved. For the clean slab VASP printed:

```
       N       E                     dE             d eps       ncg     rms          rms(c)
DAV:   1    -0.999153321484E+04   -0.99915E+04   -0.65985E+04  3405   0.198E+02    0.452E+03
DAV:   2    -0.573866513214E+05   -0.47395E+05   -0.12028E+06  3825   0.179E+03    0.370E+03
DAV:   3    -0.103838441843E+05    0.47003E+05   -0.12446E+05  3900   0.938E+02    0.188E+03
DAV:   4    -0.134091114265E+04    0.90429E+04   -0.99027E+04  3885   0.605E+02    0.141E+03
DAV:   5    -0.356823465129E+04   -0.22273E+04   -0.55935E+04  3855   0.666E+02    0.142E+03
DAV:   6    -0.702980954299E+04   -0.34616E+04   -0.15884E+05  3615   0.888E+02    0.137E+03
DAV:   7    -0.657812055296E+04    0.45169E+03   -0.18655E+04  3660   0.431E+02    0.122E+03
DAV:   8    -0.134082536254E+05   -0.68301E+04   -0.28465E+05  4065   0.452E+02    0.185E+04
DAV:   9    -0.450701885639E+04    0.89012E+04   -0.34489E+04  3810   0.572E+02    0.380E+03
DAV:  10    -0.568565533809E+04   -0.11786E+04   -0.71065E+03  3690   0.228E+02    0.101E+03
DAV:  11    -0.111316735258E+04    0.45725E+04   -0.48362E+04  4020   0.231E+02    0.212E+03
DAV:  12    -0.134873976237E+04   -0.23557E+03   -0.15823E+04  3600   0.322E+02    0.836E+02
DAV:  13    -0.157560353561E+04   -0.22686E+03   -0.13630E+04  3495   0.173E+02    0.201E+03
DAV:  14    -0.244915030577E+04   -0.87355E+03   -0.65348E+03  3360   0.178E+02    0.832E+02
DAV:  15    -0.126888659930E+04    0.11803E+04   -0.20982E+03  3465   0.832E+01    0.777E+02
DAV:  16    -0.133423667827E+04   -0.65350E+02   -0.68589E+02  3195   0.562E+01    0.742E+02
DAV:  17    -0.106938148719E+04    0.26486E+03   -0.11011E+03  3120   0.418E+01    0.725E+02
DAV:  18    -0.135370995238E+04   -0.28433E+03   -0.63500E+02  2925   0.435E+01    0.682E+02
DAV:  19    -0.112179847900E+04    0.23191E+03   -0.29896E+02  2925   0.243E+01    0.660E+02
DAV:  20    -0.117516712610E+04   -0.53369E+02   -0.11950E+02  3045   0.178E+01    0.596E+02
DAV:  21    -0.107767194630E+04    0.97495E+02   -0.70177E+02  2955   0.291E+01    0.541E+02
DAV:  22    -0.108195687184E+04   -0.42849E+01   -0.18840E+02  2760   0.164E+01    0.480E+02
DAV:  23    -0.107301606196E+04    0.89408E+01   -0.21713E+02  2715   0.116E+01    0.446E+02
DAV:  24    -0.106289254800E+04    0.10124E+02   -0.18275E+01  2805   0.693E+00    0.424E+02
DAV:  25    -0.106078311843E+04    0.21094E+01   -0.16291E+00  2835   0.314E+00    0.414E+02
DAV:  26    -0.106000772887E+04    0.77539E+00   -0.56429E-01  3150   0.129E+00    0.409E+02
DAV:  27    -0.105876155202E+04    0.12462E+01   -0.50499E+00  2865   0.280E+00    0.398E+02
DAV:  28    -0.105051946341E+04    0.82421E+01   -0.19651E+01  2730   0.131E+01    0.322E+02
DAV:  29    -0.108114564537E+04   -0.30626E+02   -0.19368E+02  2820   0.208E+01    0.175E+02
DAV:  30    -0.108424678984E+04   -0.31011E+01   -0.41275E+01  2940   0.960E+00    0.163E+02
DAV:  31    -0.108731274697E+04   -0.30660E+01   -0.15297E+01  3225   0.455E+00    0.155E+02
DAV:  32    -0.108153250014E+04    0.57802E+01   -0.81938E+00  2850   0.229E+00    0.160E+02
DAV:  33    -0.108053668434E+04    0.99582E+00   -0.32040E-01  2865   0.875E-01    0.163E+02
DAV:  34    -0.108076154781E+04   -0.22486E+00   -0.27736E-02  3090   0.351E-01    0.163E+02
DAV:  35    -0.108074208150E+04    0.19466E-01   -0.72734E-02  2940   0.525E-01    0.163E+02
DAV:  36    -0.108330615432E+04   -0.25641E+01   -0.11656E+00  2595   0.105E+00    0.157E+02
DAV:  37    -0.108399843117E+04   -0.69228E+00   -0.19593E-01  2805   0.764E-01    0.155E+02
DAV:  38    -0.108236765639E+04    0.16308E+01   -0.62855E-01  2820   0.983E-01    0.154E+02
DAV:  39    -0.108441855943E+04   -0.20509E+01   -0.40440E+00  2865   0.234E+00    0.144E+02
DAV:  40    -0.107817100486E+04    0.62476E+01   -0.58339E+00  3165   0.410E+00    0.143E+02
DAV:  41    -0.107636230985E+04    0.18087E+01   -0.76613E-01  2880   0.197E+00    0.144E+02
DAV:  42    -0.107955930324E+04   -0.31970E+01   -0.12003E+00  2880   0.111E+00    0.141E+02
DAV:  43    -0.107760579812E+04    0.19535E+01   -0.26787E+00  3045   0.461E+00    0.136E+02
DAV:  44    -0.107378754344E+04    0.38183E+01   -0.28401E+00  2730   0.231E+00    0.143E+02
DAV:  45    -0.107000061276E+04    0.37869E+01   -0.67886E+00  2820   0.318E+00    0.146E+02
DAV:  46    -0.107046009765E+04   -0.45948E+00   -0.63715E-01  2730   0.156E+00    0.141E+02
DAV:  47    -0.133277821194E+04   -0.26232E+03   -0.49136E+02  3090   0.378E+01    0.170E+02
DAV:  48    -0.126109026098E+04    0.71688E+02   -0.79846E+01  3000   0.155E+01    0.179E+02
DAV:  49    -0.125234349248E+04    0.87468E+01   -0.18794E+01  3210   0.588E+00    0.174E+02
DAV:  50    -0.122519822113E+04    0.27145E+02   -0.27384E+02  2835   0.737E+00    0.153E+02
DAV:  51    -0.115972575362E+04    0.65472E+02   -0.69007E+01  2730   0.115E+01    0.124E+02
DAV:  52    -0.127956526743E+04   -0.11984E+03   -0.15724E+02  2835   0.172E+01    0.155E+02
DAV:  53    -0.131538743627E+04   -0.35822E+02   -0.13741E+02  3210   0.280E+01    0.220E+02
DAV:  54    -0.129747883921E+04    0.17909E+02   -0.40812E+01  2925   0.102E+01    0.239E+02
DAV:  55    -0.128897257716E+04    0.85063E+01   -0.23533E+00  3360   0.383E+00    0.237E+02
DAV:  56    -0.129538341428E+04   -0.64108E+01   -0.58553E-01  3120   0.166E+00    0.240E+02
DAV:  57    -0.118504932032E+04    0.11033E+03   -0.23652E+02  3420   0.244E+01    0.121E+02
DAV:  58    -0.121091228548E+04   -0.25863E+02   -0.69527E+01  3015   0.166E+01    0.136E+02
DAV:  59    -0.121360751164E+04   -0.26952E+01   -0.15354E+01  2775   0.655E+00    0.136E+02
DAV:  60    -0.124845437474E+04   -0.34847E+02   -0.55081E+01  3120   0.743E+00    0.156E+02
DAV:  61    -0.123844271400E+04    0.10012E+02   -0.20227E+01  2910   0.411E+00    0.149E+02
DAV:  62    -0.110462356431E+04    0.13382E+03   -0.30868E+02  3045   0.230E+01    0.836E+01
DAV:  63    -0.110253225594E+04    0.20913E+01   -0.53601E+01  2910   0.150E+01    0.740E+01
DAV:  64    -0.109518391252E+04    0.73483E+01   -0.66661E+01  3195   0.130E+01    0.748E+01
DAV:  65    -0.108546316899E+04    0.97207E+01   -0.45575E+01  2910   0.938E+00    0.763E+01
DAV:  66    -0.107953921342E+04    0.59240E+01   -0.37371E+01  2940   0.893E+00    0.768E+01
DAV:  67    -0.107205555933E+04    0.74837E+01   -0.22694E+01  3105   0.117E+01    0.773E+01
DAV:  68    -0.106512910719E+04    0.69265E+01   -0.13193E+01  2820   0.657E+00    0.734E+01
DAV:  69    -0.105917135744E+04    0.59577E+01   -0.91270E+00  2940   0.449E+00    0.724E+01
DAV:  70    -0.105553190011E+04    0.36395E+01   -0.78879E+00  2835   0.474E+00    0.596E+01
DAV:  71    -0.105527107587E+04    0.26082E+00   -0.43223E+00  3030   0.247E+00    0.704E+01
DAV:  72    -0.104443817570E+04    0.10833E+02   -0.25540E+01  2880   0.115E+01    0.411E+01
DAV:  73    -0.104238537089E+04    0.20528E+01   -0.22849E+01  2760   0.799E+00    0.409E+01
DAV:  74    -0.104533717517E+04   -0.29518E+01   -0.16258E+01  2835   0.801E+00    0.477E+01
DAV:  75    -0.104553362470E+04   -0.19645E+00   -0.36029E+00  2655   0.330E+00    0.504E+01
DAV:  76    -0.104632131216E+04   -0.78769E+00   -0.13605E+00  2985   0.215E+00    0.520E+01
DAV:  77    -0.105057218117E+04   -0.42509E+01   -0.81337E+00  2610   0.441E+00    0.630E+01
DAV:  78    -0.104960621880E+04    0.96596E+00   -0.25442E+00  2910   0.259E+00    0.619E+01
DAV:  79    -0.104917277539E+04    0.43344E+00   -0.66462E-01  2910   0.167E+00    0.613E+01
DAV:  80    -0.105019320989E+04   -0.10204E+01   -0.24374E+00  2670   0.193E+00    0.633E+01
DAV:  81    -0.104853753529E+04    0.16557E+01   -0.12408E+00  2775   0.139E+00    0.613E+01
DAV:  82    -0.104257803347E+04    0.59595E+01   -0.24646E+01  2985   0.103E+01    0.726E+01
DAV:  83    -0.104346294632E+04   -0.88491E+00   -0.58017E+00  2505   0.344E+00    0.676E+01
DAV:  84    -0.104481441647E+04   -0.13515E+01   -0.61956E+00  3075   0.219E+00    0.745E+01
DAV:  85    -0.104272426416E+04    0.20902E+01   -0.39309E+00  2835   0.243E+00    0.638E+01
DAV:  86    -0.104359099707E+04   -0.86673E+00   -0.31301E+00  2640   0.211E+00    0.707E+01
DAV:  87    -0.104102116087E+04    0.25698E+01   -0.72719E+01  2655   0.497E+00    0.520E+01
DAV:  88    -0.103718340519E+04    0.38378E+01   -0.98793E+00  2685   0.337E+00    0.469E+01
DAV:  89    -0.103664729860E+04    0.53611E+00   -0.47592E-01  2640   0.167E+00    0.465E+01
DAV:  90    -0.103610391897E+04    0.54338E+00   -0.48275E-01  2895   0.198E+00    0.464E+01
DAV:  91    -0.103548589912E+04    0.61802E+00   -0.22268E+00  2865   0.309E+00    0.449E+01
DAV:  92    -0.103496021733E+04    0.52568E+00   -0.18690E+00  3015   0.379E+00    0.466E+01
DAV:  93    -0.103467721675E+04    0.28300E+00   -0.10082E+00  2745   0.245E+00    0.496E+01
DAV:  94    -0.103435631078E+04    0.32091E+00   -0.37168E-01  2910   0.144E+00    0.485E+01
DAV:  95    -0.103448852137E+04   -0.13221E+00   -0.10096E+00  2865   0.133E+00    0.511E+01
DAV:  96    -0.103327181374E+04    0.12167E+01   -0.40041E+00  2730   0.322E+00    0.432E+01
DAV:  97    -0.103510619487E+04   -0.18344E+01   -0.16437E+01  2955   0.150E+01    0.598E+01
DAV:  98    -0.103421283620E+04    0.89336E+00   -0.25769E+02  2685   0.547E+00    0.476E+01
DAV:  99    -0.103197836664E+04    0.22345E+01   -0.42472E+00  2655   0.449E+00    0.468E+01
DAV: 100    -0.103011958226E+04    0.18588E+01   -0.24365E+00  2925   0.446E+00    0.435E+01
DAV: 101    -0.102886413520E+04    0.12554E+01   -0.32331E+00  2835   0.402E+00    0.409E+01
DAV: 102    -0.103247046135E+04   -0.36063E+01   -0.19506E+01  2865   0.704E+00    0.369E+01
DAV: 103    -0.102820546096E+04    0.42650E+01   -0.47039E+00  2820   0.406E+00    0.329E+01
DAV: 104    -0.102853550975E+04   -0.33005E+00   -0.18074E+00  2685   0.297E+00    0.310E+01
DAV: 105    -0.102953995031E+04   -0.10044E+01   -0.50271E+00  2805   0.274E+00    0.304E+01
DAV: 106    -0.102835760629E+04    0.11823E+01   -0.94775E-01  2595   0.141E+00    0.295E+01
DAV: 107    -0.102697656082E+04    0.13810E+01   -0.31490E+00  2745   0.169E+00    0.279E+01
DAV: 108    -0.102683063710E+04    0.14592E+00   -0.20607E-01  2640   0.113E+00    0.277E+01
DAV: 109    -0.102690073749E+04   -0.70100E-01   -0.21994E+00  2730   0.186E+00    0.231E+01
DAV: 110    -0.102746736439E+04   -0.56663E+00   -0.22808E+00  2550   0.103E+00    0.261E+01
DAV: 111    -0.102716252473E+04    0.30484E+00   -0.10516E+01  2700   0.222E+00    0.194E+01
DAV: 112    -0.102706614801E+04    0.96377E-01   -0.10820E+00  3030   0.380E+00    0.119E+01
DAV: 113    -0.102690092016E+04    0.16523E+00   -0.57627E-01  3075   0.259E+00    0.101E+01
DAV: 114    -0.102657553489E+04    0.32539E+00   -0.60636E-01  2730   0.291E+00    0.885E+00
DAV: 115    -0.102604174366E+04    0.53379E+00   -0.87130E-01  2700   0.318E+00    0.774E+00
DAV: 116    -0.102570479734E+04    0.33695E+00   -0.61494E-01  2880   0.213E+00    0.713E+00
DAV: 117    -0.102531796850E+04    0.38683E+00   -0.47439E-01  2910   0.193E+00    0.632E+00
DAV: 118    -0.102517629282E+04    0.14168E+00   -0.16152E-01  2880   0.793E-01    0.581E+00
DAV: 119    -0.102499561040E+04    0.18068E+00   -0.84709E-02  2715   0.636E-01    0.547E+00
DAV: 120    -0.102475658146E+04    0.23903E+00   -0.14221E-01  2835   0.102E+00    0.497E+00
DAV: 121    -0.102455768693E+04    0.19889E+00   -0.12659E-01  2715   0.870E-01    0.458E+00
DAV: 122    -0.102430553021E+04    0.25216E+00   -0.11705E-01  2805   0.106E+00    0.424E+00
DAV: 123    -0.102419806403E+04    0.10747E+00   -0.69606E-02  2805   0.746E-01    0.414E+00
DAV: 124    -0.102419751571E+04    0.54832E-03   -0.16692E-02  2670   0.278E-01    0.413E+00
DAV: 125    -0.102419655652E+04    0.95918E-03   -0.11237E-03  3165   0.100E-01    0.412E+00
DAV: 126    -0.102419830223E+04   -0.17457E-02   -0.81594E-05  1785   0.337E-02    0.413E+00
DAV: 127    -0.102394355582E+04    0.25475E+00   -0.93135E-02  2520   0.909E-01    0.373E+00
DAV: 128    -0.102370067650E+04    0.24288E+00   -0.16309E-01  2835   0.116E+00    0.319E+00
DAV: 129    -0.102353706972E+04    0.16361E+00   -0.12133E-01  3075   0.912E-01    0.270E+00
DAV: 130    -0.102336492261E+04    0.17215E+00   -0.10556E-01  2775   0.866E-01    0.223E+00
DAV: 131    -0.102316073137E+04    0.20419E+00   -0.27216E-01  3000   0.127E+00    0.154E+00
DAV: 132    -0.102302926790E+04    0.13146E+00   -0.55696E-01  2895   0.184E+00    0.108E+00
DAV: 133    -0.102300600667E+04    0.23261E-01   -0.97486E-02  2670   0.746E-01    0.112E+00
DAV: 134    -0.102298081548E+04    0.25191E-01   -0.16081E-02  2895   0.419E-01    0.101E+00
DAV: 135    -0.102295752583E+04    0.23290E-01   -0.14706E-02  2775   0.401E-01    0.852E-01
DAV: 136    -0.102293978458E+04    0.17741E-01   -0.19824E-02  2700   0.436E-01    0.641E-01
DAV: 137    -0.102293382788E+04    0.59567E-02   -0.16640E-02  2580   0.313E-01    0.530E-01
DAV: 138    -0.102293054726E+04    0.32806E-02   -0.51377E-03  2910   0.229E-01    0.409E-01
DAV: 139    -0.102292906367E+04    0.14836E-02   -0.31688E-03  2715   0.156E-01    0.328E-01
DAV: 140    -0.102292750241E+04    0.15613E-02   -0.10260E-03  2400   0.101E-01    0.304E-01
DAV: 141    -0.102292462040E+04    0.28820E-02   -0.14852E-03  2685   0.139E-01    0.277E-01
DAV: 142    -0.102292147667E+04    0.31437E-02   -0.23676E-03  2745   0.152E-01    0.251E-01
DAV: 143    -0.102292053704E+04    0.93963E-03   -0.60164E-04  2460   0.676E-02    0.248E-01
DAV: 144    -0.102291897796E+04    0.15591E-02   -0.20718E-04  2040   0.524E-02    0.258E-01
DAV: 145    -0.102291811329E+04    0.86467E-03   -0.20105E-04  2145   0.356E-02    0.234E-01
DAV: 146    -0.102291663198E+04    0.14813E-02   -0.16759E-04  2010   0.367E-02    0.215E-01
DAV: 147    -0.102291563561E+04    0.99637E-03   -0.21264E-04  2055   0.421E-02    0.189E-01
DAV: 148    -0.102291410985E+04    0.15258E-02   -0.28277E-04  2190   0.473E-02    0.196E-01
DAV: 149    -0.102291235382E+04    0.17560E-02   -0.83604E-04  2445   0.625E-02    0.141E-01
DAV: 150    -0.102291163000E+04    0.72382E-03   -0.43094E-04  2460   0.391E-02    0.128E-01
DAV: 151    -0.102291132982E+04    0.30019E-03   -0.79047E-05  1740   0.214E-02    0.118E-01
DAV: 152    -0.102291142596E+04   -0.96145E-04   -0.54975E-03  2145   0.137E-01    0.476E-02
DAV: 153    -0.102291169039E+04   -0.26442E-03   -0.12536E-03  2565   0.657E-02    0.478E-02
DAV: 154    -0.102291178192E+04   -0.91538E-04   -0.63675E-05  1605   0.237E-02    0.376E-02
DAV: 155    -0.102291186604E+04   -0.84120E-04   -0.22273E-05  1455   0.178E-02    0.301E-02
DAV: 156    -0.102291195549E+04   -0.89444E-04   -0.30320E-05  1530   0.181E-02    0.195E-02
DAV: 157    -0.102291199555E+04   -0.40062E-04   -0.14451E-05  1560   0.155E-02
   1 F= -.10229120E+04 E0= -.10229078E+04  d E =-.835077E-02

  FREE ENERGIE OF THE ION-ELECTRON SYSTEM (eV)
  ---------------------------------------------------
  free  energy   TOTEN  =     -1022.91199555 eV

  energy  without entropy=    -1022.90364478  energy(sigma->0) =    -1022.90782016

 dipolmoment           0.000000      0.000000     -1.000005 electrons x Angstroem
```

With H₂O:

```
       N       E                     dE             d eps       ncg     rms          rms(c)
DAV:   1    -0.131923923410E+04   -0.13192E+04   -0.86553E+02  3315   0.837E+01    0.125E+02
DAV:   2    -0.135436202716E+05   -0.12224E+05   -0.14532E+05  3285   0.265E+02    0.182E+03
DAV:   3    -0.140886603564E+05   -0.54504E+03   -0.20042E+04  3705   0.405E+02    0.368E+02
DAV:   4    -0.654953843664E+03    0.13434E+05   -0.46340E+04  3840   0.332E+02    0.565E+02
DAV:   5    -0.150089295490E+04   -0.84594E+03   -0.10947E+04  3420   0.260E+02    0.218E+02
DAV:   6    -0.919354482707E+03    0.58154E+03   -0.33367E+03  3285   0.108E+02    0.123E+02
DAV:   7    -0.103603955981E+04   -0.11669E+03   -0.26014E+03  3120   0.783E+01    0.713E+01
DAV:   8    -0.109707455690E+04   -0.61035E+02   -0.75283E+02  3210   0.608E+01    0.633E+01
DAV:   9    -0.114188023625E+04   -0.44806E+02   -0.25178E+02  3105   0.215E+01    0.724E+01
DAV:  10    -0.115049729702E+04   -0.86171E+01   -0.39130E+01  2910   0.921E+00    0.746E+01
DAV:  11    -0.114905292066E+04    0.14444E+01   -0.44392E+00  3240   0.381E+00    0.748E+01
DAV:  12    -0.112481210839E+04    0.24241E+02   -0.59017E+01  2925   0.759E+00    0.712E+01
DAV:  13    -0.113252033165E+04   -0.77082E+01   -0.45614E+00  2535   0.317E+00    0.721E+01
DAV:  14    -0.113270857900E+04   -0.18825E+00   -0.72217E-01  3150   0.166E+00    0.723E+01
DAV:  15    -0.112281252062E+04    0.98961E+01   -0.93459E+00  3180   0.332E+00    0.699E+01
DAV:  16    -0.110133797306E+04    0.21475E+02   -0.41690E+01  2805   0.104E+01    0.657E+01
DAV:  17    -0.110295067624E+04   -0.16127E+01   -0.97984E+00  2835   0.610E+00    0.646E+01
DAV:  18    -0.110729997688E+04   -0.43493E+01   -0.82043E+00  2775   0.246E+00    0.670E+01
DAV:  19    -0.110972402852E+04   -0.24241E+01   -0.72490E+00  2745   0.309E+00    0.739E+01
DAV:  20    -0.110890472944E+04    0.81930E+00   -0.15419E+01  2670   0.174E+00    0.676E+01
DAV:  21    -0.110862796132E+04    0.27677E+00   -0.38370E-01  2640   0.162E+00    0.666E+01
DAV:  22    -0.107696532719E+04    0.31663E+02   -0.68817E+01  3135   0.169E+01    0.550E+01
DAV:  23    -0.108858442840E+04   -0.11619E+02   -0.10537E+02  2925   0.204E+01    0.481E+01
DAV:  24    -0.108213474401E+04    0.64497E+01   -0.22370E+01  2925   0.840E+00    0.520E+01
DAV:  25    -0.108810006548E+04   -0.59653E+01   -0.53375E+00  3180   0.477E+00    0.526E+01
DAV:  26    -0.111730406118E+04   -0.29204E+02   -0.31829E+01  2940   0.491E+00    0.535E+01
DAV:  27    -0.110330318969E+04    0.14001E+02   -0.28876E+01  2955   0.551E+00    0.476E+01
DAV:  28    -0.109728429657E+04    0.60189E+01   -0.17677E+01  2970   0.945E+00    0.472E+01
DAV:  29    -0.109379346944E+04    0.34908E+01   -0.65900E+00  2940   0.450E+00    0.511E+01
DAV:  30    -0.112156006191E+04   -0.27767E+02   -0.42200E+01  3030   0.131E+01    0.467E+01
DAV:  31    -0.112553844982E+04   -0.39784E+01   -0.28169E+01  3090   0.700E+00    0.493E+01
DAV:  32    -0.112815392757E+04   -0.26155E+01   -0.87945E+00  3405   0.338E+00    0.502E+01
DAV:  33    -0.112706564697E+04    0.10883E+01   -0.12225E+00  3180   0.127E+00    0.504E+01
DAV:  34    -0.112657111336E+04    0.49453E+00   -0.25355E-01  3165   0.511E-01    0.503E+01
DAV:  35    -0.112840768116E+04   -0.18366E+01   -0.27138E+00  2790   0.928E-01    0.510E+01
DAV:  36    -0.112960672735E+04   -0.11990E+01   -0.61117E-01  2730   0.599E-01    0.521E+01
DAV:  37    -0.113147880277E+04   -0.18721E+01   -0.25255E-01  2850   0.538E-01    0.525E+01
DAV:  38    -0.114145226120E+04   -0.99735E+01   -0.76588E+00  2415   0.242E+00    0.563E+01
DAV:  39    -0.113737746037E+04    0.40748E+01   -0.29249E+00  2625   0.179E+00    0.564E+01
DAV:  40    -0.113766118154E+04   -0.28372E+00   -0.11231E+01  2565   0.314E+00    0.570E+01
DAV:  41    -0.115952277156E+04   -0.21862E+02   -0.14128E+01  2895   0.462E+00    0.653E+01
DAV:  42    -0.116415035540E+04   -0.46276E+01   -0.43686E+00  2865   0.331E+00    0.658E+01
DAV:  43    -0.119268880796E+04   -0.28538E+02   -0.41714E+01  2985   0.688E+00    0.791E+01
DAV:  44    -0.119155378600E+04    0.11350E+01   -0.21889E+00  2790   0.302E+00    0.784E+01
DAV:  45    -0.118811677785E+04    0.34370E+01   -0.15391E+00  3405   0.155E+00    0.775E+01
DAV:  46    -0.120077342777E+04   -0.12657E+02   -0.11110E+01  2595   0.166E+00    0.830E+01
DAV:  47    -0.105918752848E+04    0.14159E+03   -0.31171E+02  2700   0.236E+01    0.496E+01
DAV:  48    -0.106455875290E+04   -0.53712E+01   -0.52432E+01  2790   0.140E+01    0.475E+01
DAV:  49    -0.107033207521E+04   -0.57733E+01   -0.86500E+00  2970   0.877E+00    0.471E+01
DAV:  50    -0.107113587383E+04   -0.80380E+00   -0.28249E+01  2715   0.604E+00    0.455E+01
DAV:  51    -0.106758071314E+04    0.35552E+01   -0.46382E+00  2880   0.516E+00    0.459E+01
DAV:  52    -0.106981803575E+04   -0.22373E+01   -0.33756E+01  3030   0.129E+01    0.497E+01
DAV:  53    -0.106129193756E+04    0.85261E+01   -0.53472E+01  3015   0.864E+00    0.477E+01
DAV:  54    -0.105994340746E+04    0.13485E+01   -0.30355E+00  2730   0.422E+00    0.487E+01
DAV:  55    -0.106019476983E+04   -0.25136E+00   -0.11548E+00  2955   0.361E+00    0.491E+01
DAV:  56    -0.106155519056E+04   -0.13604E+01   -0.11981E+01  2760   0.843E+00    0.504E+01
DAV:  57    -0.105691191333E+04    0.46433E+01   -0.38678E+01  3090   0.907E+00    0.469E+01
DAV:  58    -0.107036143310E+04   -0.13450E+02   -0.52146E+01  3030   0.107E+01    0.490E+01
DAV:  59    -0.106392108245E+04    0.64404E+01   -0.22314E+01  2730   0.650E+00    0.456E+01
DAV:  60    -0.106736015994E+04   -0.34391E+01   -0.13272E+01  2745   0.437E+00    0.465E+01
DAV:  61    -0.106922068105E+04   -0.18605E+01   -0.85592E+00  2805   0.231E+00    0.476E+01
DAV:  62    -0.107439589361E+04   -0.51752E+01   -0.10703E+01  2925   0.838E+00    0.492E+01
DAV:  63    -0.107006309754E+04    0.43328E+01   -0.92151E+00  2970   0.314E+00    0.481E+01
DAV:  64    -0.107502295037E+04   -0.49599E+01   -0.65349E+00  2655   0.249E+00    0.493E+01
DAV:  65    -0.107300042490E+04    0.20225E+01   -0.35846E+00  2625   0.150E+00    0.482E+01
DAV:  66    -0.107771017590E+04   -0.47098E+01   -0.63358E+00  2520   0.239E+00    0.496E+01
DAV:  67    -0.109272013164E+04   -0.15010E+02   -0.17574E+01  2520   0.793E+00    0.556E+01
DAV:  68    -0.108746899131E+04    0.52511E+01   -0.55197E+00  3090   0.467E+00    0.507E+01
DAV:  69    -0.109314749584E+04   -0.56785E+01   -0.35279E+00  2580   0.349E+00    0.517E+01
DAV:  70    -0.109460147972E+04   -0.14540E+01   -0.11916E+01  2805   0.280E+00    0.532E+01
DAV:  71    -0.109570189029E+04   -0.11004E+01   -0.57285E-01  2475   0.167E+00    0.529E+01
DAV:  72    -0.106416331084E+04    0.31539E+02   -0.28823E+02  2670   0.139E+01    0.415E+01
DAV:  73    -0.106200431979E+04    0.21590E+01   -0.16021E+01  2940   0.763E+00    0.400E+01
DAV:  74    -0.106038463036E+04    0.16197E+01   -0.78696E+00  2985   0.511E+00    0.394E+01
DAV:  75    -0.105815725565E+04    0.22274E+01   -0.13307E+01  3135   0.459E+00    0.389E+01
DAV:  76    -0.105988189132E+04   -0.17246E+01   -0.12096E+01  2865   0.309E+00    0.413E+01
DAV:  77    -0.104950200839E+04    0.10380E+02   -0.22658E+01  2310   0.863E+00    0.362E+01
DAV:  78    -0.104914653611E+04    0.35547E+00   -0.78126E+00  2970   0.608E+00    0.361E+01
DAV:  79    -0.105132219755E+04   -0.21757E+01   -0.70157E+00  2595   0.376E+00    0.349E+01
DAV:  80    -0.105014795220E+04    0.11742E+01   -0.63220E+00  2805   0.348E+00    0.330E+01
DAV:  81    -0.105219000071E+04   -0.20420E+01   -0.79859E+00  2865   0.531E+00    0.334E+01
DAV:  82    -0.105324176184E+04   -0.10518E+01   -0.24374E+01  2520   0.468E+00    0.320E+01
DAV:  83    -0.105208042542E+04    0.11613E+01   -0.11861E+01  2940   0.434E+00    0.325E+01
DAV:  84    -0.105577971273E+04   -0.36993E+01   -0.21713E+01  2880   0.377E+00    0.352E+01
DAV:  85    -0.105535947044E+04    0.42024E+00   -0.30254E+00  2625   0.291E+00    0.344E+01
DAV:  86    -0.105247239610E+04    0.28871E+01   -0.12096E+01  2820   0.277E+00    0.293E+01
DAV:  87    -0.105967567804E+04   -0.72033E+01   -0.68615E+01  2565   0.961E+00    0.392E+01
DAV:  88    -0.105710803870E+04    0.25676E+01   -0.15123E+01  2730   0.541E+00    0.378E+01
DAV:  89    -0.105073991955E+04    0.63681E+01   -0.10399E+01  2580   0.345E+00    0.300E+01
DAV:  90    -0.104488349707E+04    0.58564E+01   -0.10484E+01  3015   0.361E+00    0.210E+01
DAV:  91    -0.104438940518E+04    0.49409E+00   -0.23652E+00  2565   0.185E+00    0.236E+01
DAV:  92    -0.104345458690E+04    0.93482E+00   -0.20128E+01  3000   0.442E+00    0.167E+01
DAV:  93    -0.104269451193E+04    0.76007E+00   -0.13232E+00  2580   0.245E+00    0.155E+01
DAV:  94    -0.104353581316E+04   -0.84130E+00   -0.77595E+00  2730   0.253E+00    0.169E+01
DAV:  95    -0.104252449541E+04    0.10113E+01   -0.71268E-01  2415   0.140E+00    0.165E+01
DAV:  96    -0.104258041057E+04   -0.55915E-01   -0.79298E-02  3030   0.734E-01    0.156E+01
DAV:  97    -0.104010375499E+04    0.24767E+01   -0.28002E+01  2730   0.515E+00    0.113E+01
DAV:  98    -0.104009386905E+04    0.98859E-02   -0.14181E+00  2835   0.326E+00    0.943E+00
DAV:  99    -0.103987101490E+04    0.22285E+00   -0.45953E-01  2910   0.193E+00    0.847E+00
DAV: 100    -0.103954704235E+04    0.32397E+00   -0.35650E-01  3000   0.226E+00    0.727E+00
DAV: 101    -0.103937429910E+04    0.17274E+00   -0.39415E-01  2790   0.193E+00    0.632E+00
DAV: 102    -0.103909925442E+04    0.27504E+00   -0.58087E-01  2520   0.213E+00    0.483E+00
DAV: 103    -0.103902028013E+04    0.78974E-01   -0.53835E-01  2595   0.194E+00    0.384E+00
DAV: 104    -0.103902602841E+04   -0.57483E-02   -0.28301E-01  2880   0.115E+00    0.379E+00
DAV: 105    -0.103900745286E+04    0.18576E-01   -0.88968E-02  2655   0.535E-01    0.343E+00
DAV: 106    -0.103899267055E+04    0.14782E-01   -0.92581E-02  2445   0.598E-01    0.314E+00
DAV: 107    -0.103889304991E+04    0.99621E-01   -0.45873E-01  2625   0.112E+00    0.253E+00
DAV: 108    -0.103887404357E+04    0.19006E-01   -0.72057E-02  2745   0.629E-01    0.254E+00
DAV: 109    -0.103885924646E+04    0.14797E-01   -0.35459E-02  2970   0.532E-01    0.239E+00
DAV: 110    -0.103882312651E+04    0.36120E-01   -0.42827E-02  2550   0.573E-01    0.205E+00
DAV: 111    -0.103876278610E+04    0.60340E-01   -0.41759E-02  2700   0.561E-01    0.177E+00
DAV: 112    -0.103872139139E+04    0.41395E-01   -0.42912E-02  2625   0.513E-01    0.166E+00
DAV: 113    -0.103867317891E+04    0.48212E-01   -0.28250E-02  2715   0.527E-01    0.142E+00
DAV: 114    -0.103864987653E+04    0.23302E-01   -0.18995E-02  2760   0.364E-01    0.116E+00
DAV: 115    -0.103862740914E+04    0.22467E-01   -0.13342E-02  2850   0.324E-01    0.978E-01
DAV: 116    -0.103860578739E+04    0.21622E-01   -0.10912E-02  2790   0.306E-01    0.837E-01
DAV: 117    -0.103858676066E+04    0.19027E-01   -0.16637E-02  2910   0.355E-01    0.678E-01
DAV: 118    -0.103857794315E+04    0.88175E-02   -0.94281E-03  2430   0.275E-01    0.633E-01
DAV: 119    -0.103857159832E+04    0.63448E-02   -0.68919E-03  2865   0.305E-01    0.937E-01
DAV: 120    -0.103856810480E+04    0.34935E-02   -0.45997E-03  2295   0.166E-01    0.704E-01
DAV: 121    -0.103856697731E+04    0.11275E-02   -0.11535E-03  2505   0.105E-01    0.686E-01
DAV: 122    -0.103856123966E+04    0.57376E-02   -0.45328E-03  2535   0.197E-01    0.471E-01
DAV: 123    -0.103856127738E+04   -0.37720E-04   -0.31161E-03  2550   0.151E-01    0.577E-01
DAV: 124    -0.103855864403E+04    0.26334E-02   -0.15229E-03  2580   0.102E-01    0.360E-01
DAV: 125    -0.103855849578E+04    0.14825E-03   -0.92650E-04  2460   0.898E-02    0.397E-01
DAV: 126    -0.103855685766E+04    0.16381E-02   -0.17907E-03  2400   0.120E-01    0.231E-01
DAV: 127    -0.103855589558E+04    0.96209E-03   -0.16246E-03  2550   0.104E-01    0.174E-01
DAV: 128    -0.103855609937E+04   -0.20379E-03   -0.88241E-04  2490   0.882E-02    0.176E-01
DAV: 129    -0.103855612678E+04   -0.27413E-04   -0.79039E-04  2685   0.760E-02    0.137E-01
DAV: 130    -0.103855626219E+04   -0.13541E-03   -0.45899E-04  2445   0.643E-02    0.117E-01
DAV: 131    -0.103855647114E+04   -0.20894E-03   -0.37153E-04  2415   0.480E-02    0.134E-01
DAV: 132    -0.103855647057E+04    0.56675E-06   -0.20513E-04  2040   0.432E-02
   1 F= -.10385565E+04 E0= -.10385517E+04  d E =-.950275E-02

  FREE ENERGIE OF THE ION-ELECTRON SYSTEM (eV)
  ---------------------------------------------------
  free  energy   TOTEN  =     -1038.55647057 eV

  energy  without entropy=    -1038.54696782  energy(sigma->0) =    -1038.55171919

 dipolmoment           0.000000      0.000000     -0.976265 electrons x Angstroem

 POSITION                                       TOTAL-FORCE (eV/Angst)
 -----------------------------------------------------------------------------------
      5.93734      8.05122     26.12330        -0.075761     -0.019227     -0.080262
      5.71456      8.57192     27.56754        -0.078613     -0.045070      0.017861
      6.25273      8.71053     26.78623         0.109734      0.085040      0.078492
      5.76002      0.54557      9.81095        -0.028255     -0.031338      0.047185
      2.13326      0.54557      9.81095         0.027428     -0.031831      0.048433
      9.86605      5.39757     16.04457        -0.008378      0.006901      0.173138
      5.92051      5.39757     16.04457         0.007466      0.006719      0.172446
      2.02338      0.26895     22.33868        -0.002279      0.039990      0.105523
      5.91088      0.32695     22.32855         0.002081     -0.022522      0.101500
      6.19975      5.51003      8.94917         0.043124      0.035863     -0.177112
      9.58681      5.51003      8.94917        -0.039756      0.037226     -0.181270
      9.59436      7.49961     11.95495         0.017120      0.157723      0.053404
      6.19220      7.49961     11.95495        -0.017054      0.153261      0.050871
      5.95508      3.83984     12.18848        -0.092220     -0.091548      0.064209
      1.93821      3.83984     12.18848         0.095813     -0.094324      0.066878
      6.19138      0.37518     15.01716         0.160771      0.024148      0.206693
      1.70190      0.37518     15.01716        -0.160735      0.024015      0.205665
      1.69700      2.32593     18.09656         0.057127      0.108582      0.139428
      6.19627      2.32593     18.09656        -0.056869      0.110114      0.140107
     10.00902      8.47385     18.22277        -0.044217     -0.113951      0.168576
      5.77755      8.47385     18.22277         0.044798     -0.117075      0.169527
      2.24474      5.14059     21.20216         0.178868      0.021107      0.453900
      5.64854      5.14059     21.20216        -0.165730     -0.036928      0.357171
      5.80067      7.06587     24.24158        -0.221677     -0.032024      0.051989
     10.01442      7.07919     24.27328         0.309409     -0.098060      0.066118
      2.04136      3.38237     24.39779         0.265002      0.032209      0.073874
      5.85654      3.37597     24.40821        -0.250210      0.000448      0.085000
      7.89328      8.63031      8.68764        -0.001071     -0.014731     -0.004766
      3.94664      2.89791      9.24928         0.001098      0.036552     -0.012317
      3.94663      8.17651      9.30180         0.001499     -0.028823      0.023031
      7.89327      1.03316     11.67904        -0.000154     -0.011616     -0.088476
      3.94664      0.66186     12.15479         0.001016      0.012878     -0.057193
      3.94664      6.97774     14.54192         0.000247     -0.008322     -0.146470
      7.89328      3.61882     14.98065        -0.001085     -0.003452      0.016223
      7.89328      7.58162     15.25354         0.000244     -0.031625     -0.099766
      3.94663      3.08806     15.31766         0.000789      0.036078     -0.093503
      3.94663      5.43374     18.14007        -0.001257     -0.005023     -0.191502
      7.89327      5.45429     18.32191         0.001182      0.013317     -0.199542
      3.94664      1.87997     20.72693        -0.002996     -0.059738     -0.112453
      3.94664      8.38423     21.16565        -0.007908      0.017280     -0.117316
      7.89328      2.49815     21.36489         0.009178     -0.089111     -0.011582
      7.89327      7.84151     21.46989         0.017041      0.142638     -0.029068
      3.96802      0.44699     24.48536        -0.023738     -0.092320     -0.172241
      7.92462      0.28665     24.48540         0.017003      0.094528     -0.142888
      7.92270      5.37259     26.31356        -0.010931     -0.034737     -0.201289
      9.07687      5.56985     11.05838        -0.268161     -0.078250      0.124230
      6.70968      5.56985     11.05838         0.261331     -0.074863      0.120583
      1.16916      0.41454     17.15517        -0.003390     -0.001915     -0.297787
      6.72412      0.41454     17.15517         0.000840     -0.004503     -0.295169
      5.10445      5.15557     23.34612         0.582197      0.042444     -0.309686
      2.79265      5.17648     23.35219        -0.649961      0.033870     -0.360400
 -----------------------------------------------------------------------------------
    total drift:                                0.002907     -0.011980      0.030700
```

For H₂O alone:

```
  FREE ENERGIE OF THE ION-ELECTRON SYSTEM (eV)
  ---------------------------------------------------
  free  energy   TOTEN  =       -15.06444121 eV

  energy  without entropy=      -15.06444121  energy(sigma->0) =      -15.06444121
```

So E = −1038.5517 − (−1022.9078) − (−15.0644) = −0.579 eV, against PET-MAD's −0.608. The largest force on the molecule's atoms is 0.16 eV/Å.

With CO₂:

```
       N       E                     dE             d eps       ncg     rms          rms(c)
DAV:   1     0.595120395098E+04    0.59512E+04   -0.16899E+05  2144   0.150E+03
DAV:   2     0.353660072246E+03   -0.55975E+04   -0.54081E+04  3496   0.503E+02
DAV:   3    -0.115017561286E+04   -0.15038E+04   -0.14832E+04  3248   0.321E+02
DAV:   4    -0.123681335032E+04   -0.86638E+02   -0.85648E+02  3224   0.958E+01
DAV:   5    -0.124022163145E+04   -0.34083E+01   -0.33800E+01  3440   0.179E+01
DAV:   6    -0.124040221815E+04   -0.18059E+00   -0.17917E+00  3312   0.375E+00    0.118E+02
DAV:   7    -0.108116303816E+04    0.15924E+03   -0.17959E+01  2544   0.131E+01    0.103E+02
DAV:   8    -0.105144064560E+04    0.29722E+02   -0.96120E+01  2952   0.406E+01    0.883E+01
DAV:   9    -0.106129347671E+04   -0.98528E+01   -0.66845E+01  3032   0.212E+01    0.630E+01
DAV:  10    -0.105678729182E+04    0.45062E+01   -0.54276E+01  2912   0.259E+01    0.687E+01
DAV:  11    -0.105248771966E+04    0.42996E+01   -0.16491E+01  2984   0.122E+01    0.550E+01
DAV:  12    -0.105045983594E+04    0.20279E+01   -0.29714E+01  3152   0.141E+01    0.279E+01
DAV:  13    -0.105073291553E+04   -0.27308E+00   -0.36098E+00  2760   0.446E+00    0.288E+01
DAV:  14    -0.105052563455E+04    0.20728E+00   -0.32351E-01  3208   0.239E+00    0.274E+01
DAV:  15    -0.104930834302E+04    0.12173E+01   -0.31895E+00  3024   0.646E+00    0.194E+01
DAV:  16    -0.104909861019E+04    0.20973E+00   -0.11702E+00  2968   0.327E+00    0.160E+01
DAV:  17    -0.104909354331E+04    0.50669E-02   -0.11257E-01  3032   0.919E-01    0.155E+01
DAV:  18    -0.104908357924E+04    0.99641E-02   -0.35951E-02  2968   0.468E-01    0.173E+01
DAV:  19    -0.104871041316E+04    0.37317E+00   -0.32299E-01  2576   0.149E+00    0.113E+01
DAV:  20    -0.104842748852E+04    0.28292E+00   -0.51121E-01  2944   0.208E+00    0.708E+00
DAV:  21    -0.104842509002E+04    0.23985E-02   -0.85898E-02  2792   0.725E-01    0.566E+00
DAV:  22    -0.104841952360E+04    0.55664E-02   -0.12101E-02  3088   0.341E-01    0.537E+00
DAV:  23    -0.104829034585E+04    0.12918E+00   -0.11543E-01  2768   0.127E+00    0.229E+00
DAV:  24    -0.104825852221E+04    0.31824E-01   -0.81706E-02  3064   0.876E-01    0.179E+00
DAV:  25    -0.104824484565E+04    0.13677E-01   -0.10337E-02  2640   0.256E-01    0.133E+00
DAV:  26    -0.104827185646E+04   -0.27011E-01   -0.12746E-02  2496   0.356E-01    0.186E+00
DAV:  27    -0.104825148492E+04    0.20372E-01   -0.71453E-03  2808   0.252E-01    0.170E+00
DAV:  28    -0.104822457037E+04    0.26915E-01   -0.20196E-02  2896   0.447E-01    0.148E+00
DAV:  29    -0.104822195735E+04    0.26130E-02   -0.41010E-03  2712   0.161E-01    0.142E+00
DAV:  30    -0.104821979687E+04    0.21605E-02   -0.30994E-04  2376   0.583E-02    0.140E+00
DAV:  31    -0.104819847709E+04    0.21320E-01   -0.53308E-03  2352   0.189E-01    0.681E-01
DAV:  32    -0.104817752644E+04    0.20951E-01   -0.94416E-03  2632   0.199E-01    0.735E-01
DAV:  33    -0.104817533121E+04    0.21952E-02   -0.16908E-03  2768   0.970E-02    0.840E-01
DAV:  34    -0.104817519202E+04    0.13919E-03   -0.86411E-05  1744   0.357E-02    0.844E-01
DAV:  35    -0.104817122932E+04    0.39627E-02   -0.25248E-03  2888   0.185E-01    0.820E-01
DAV:  36    -0.104816046386E+04    0.10765E-01   -0.35532E-03  2456   0.158E-01    0.990E-01
DAV:  37    -0.104816040553E+04    0.58329E-04   -0.10912E-03  2568   0.817E-02    0.823E-01
DAV:  38    -0.104816046438E+04   -0.58842E-04   -0.88661E-05  1760   0.299E-02    0.769E-01
DAV:  39    -0.104815948799E+04    0.97638E-03   -0.69500E-05  1672   0.269E-02    0.744E-01
DAV:  40    -0.104815684799E+04    0.26400E-02   -0.79388E-03  2792   0.284E-01    0.441E-01
DAV:  41    -0.104815684001E+04    0.79811E-05   -0.12280E-03  2624   0.859E-02    0.480E-01
DAV:  42    -0.104815665256E+04    0.18744E-03   -0.27444E-04  2296   0.529E-02    0.537E-01
DAV:  43    -0.104815707950E+04   -0.42694E-03   -0.25251E-04  2008   0.574E-02    0.519E-01
DAV:  44    -0.104815885353E+04   -0.17740E-02   -0.88737E-04  2168   0.620E-02    0.608E-01
DAV:  45    -0.104816090359E+04   -0.20501E-02   -0.44497E-04  2240   0.456E-02    0.598E-01
DAV:  46    -0.104816114135E+04   -0.23776E-03   -0.45145E-05  1512   0.258E-02    0.572E-01
DAV:  47    -0.104816115827E+04   -0.16916E-04   -0.12999E-05  1584   0.218E-02
   1 F= -.10481612E+04 E0= -.10481565E+04  d E =-.932592E-02

  FREE ENERGIE OF THE ION-ELECTRON SYSTEM (eV)
  ---------------------------------------------------
  free  energy   TOTEN  =     -1048.16115827 eV

  energy  without entropy=    -1048.15183235  energy(sigma->0) =    -1048.15649531

 dipolmoment           0.000000      0.000000     -1.039815 electrons x Angstroem

 POSITION                                       TOTAL-FORCE (eV/Angst)
 -----------------------------------------------------------------------------------
      5.48178      3.18419     30.02191         0.359616      0.339445     -0.369645
      4.53140      2.61083     30.36362         0.206443      0.069351      0.010932
      6.42815      3.76851     29.66025        -0.556469     -0.389014      0.275160
      5.76002      0.54557      9.81095        -0.027975     -0.030795      0.056669
      2.13326      0.54557      9.81095         0.027364     -0.030251      0.058251
      9.86605      5.39757     16.04457        -0.007579      0.007437      0.173313
      5.92051      5.39757     16.04457         0.007103      0.007578      0.173158
      1.98014      0.29990     22.33283         0.012258     -0.002186      0.132443
      5.89097      0.28498     22.33870        -0.016357      0.014050      0.132719
      6.19975      5.51003      8.94917         0.050369      0.030756     -0.166289
      9.58681      5.51003      8.94917        -0.049568      0.032376     -0.166220
      9.59436      7.49961     11.95495         0.016572      0.147997      0.055616
      6.19220      7.49961     11.95495        -0.018463      0.147859      0.055075
      5.95508      3.83984     12.18848        -0.092003     -0.100388      0.070634
      1.93821      3.83984     12.18848         0.093126     -0.100955      0.071796
      6.19138      0.37518     15.01716         0.166526      0.023700      0.230003
      1.70190      0.37518     15.01716        -0.166450      0.023835      0.229891
      1.69700      2.32593     18.09656         0.059303      0.096987      0.139073
      6.19627      2.32593     18.09656        -0.057900      0.097125      0.137935
     10.00902      8.47385     18.22277        -0.043873     -0.102447      0.168146
      5.77755      8.47385     18.22277         0.042593     -0.102313      0.167321
      2.24474      5.14059     21.20216         0.161754      0.035628      0.434547
      5.64854      5.14059     21.20216        -0.188649     -0.001422      0.493572
      5.78604      7.05460     24.27882        -0.203476      0.038568      0.196671
      9.98049      7.05430     24.28943         0.255025     -0.017865      0.143663
      2.04472      3.35125     24.36217         0.213000      0.004016      0.183308
      5.81733      3.36069     24.39901        -0.177259     -0.040748      0.155149
      7.89328      8.63031      8.68764         0.000182     -0.030657     -0.018217
      3.94664      2.89791      9.24928        -0.000683      0.053662     -0.016502
      3.94663      8.17651      9.30180         0.000018     -0.040643      0.020259
      7.89327      1.03316     11.67904         0.000405     -0.006334     -0.088795
      3.94664      0.66186     12.15479         0.000440      0.014583     -0.061177
      3.94664      6.97774     14.54192         0.000075     -0.004936     -0.158793
      7.89328      3.61882     14.98065         0.000376     -0.006656      0.002813
      7.89328      7.58162     15.25354         0.000161     -0.028397     -0.107972
      3.94663      3.08806     15.31766         0.000125      0.036331     -0.100663
      3.94663      5.43374     18.14007         0.000330     -0.002642     -0.194162
      7.89327      5.45429     18.32191        -0.000725      0.012605     -0.205887
      3.94664      1.87997     20.72693        -0.001291     -0.025043     -0.162700
      3.94664      8.38423     21.16565        -0.003608     -0.004923     -0.146520
      7.89328      2.49815     21.36489        -0.004610     -0.087519      0.000111
      7.89327      7.84151     21.46989        -0.003264      0.073039     -0.052045
      3.91990      0.43446     24.40493         0.016059     -0.101552     -0.162500
      7.86752      0.23424     24.51548         0.007312      0.095898     -0.230468
      7.90976      5.26527     26.35896        -0.046790     -0.020910     -0.300385
      9.07687      5.56985     11.05838        -0.318243     -0.064625      0.110232
      6.70968      5.56985     11.05838         0.318765     -0.063375      0.108527
      1.16916      0.41454     17.15517        -0.002829     -0.003217     -0.301223
      6.72412      0.41454     17.15517         0.002017     -0.002847     -0.301561
      5.09995      5.16893     23.35452         0.475237      0.004033     -0.427678
      2.78189      5.17155     23.35325        -0.504490      0.005803     -0.447588
 -----------------------------------------------------------------------------------
    total drift:                               -0.004637     -0.041894      0.092203
```

For CO₂ alone:

```
  FREE ENERGIE OF THE ION-ELECTRON SYSTEM (eV)
  ---------------------------------------------------
  free  energy   TOTEN  =       -25.19075556 eV

  energy  without entropy=      -25.19075556  energy(sigma->0) =      -25.19075556
```

So E = −1048.1565 − (−1022.9078) − (−25.1908) = −0.058 eV, against PET-MAD's −0.472. The largest force on the molecule's atoms is 0.73 eV/Å.

With NH₃:

```
       N       E                     dE             d eps       ncg     rms          rms(c)
DAV:   1    -0.104359920776E+04   -0.10436E+04   -0.15152E-01  2895   0.149E+00    0.904E-01
DAV:   2    -0.104357184241E+04    0.27365E-01   -0.40242E-02  2550   0.482E-01    0.899E-01
DAV:   3    -0.104356021839E+04    0.11624E-01   -0.46727E-03  2925   0.202E-01    0.795E-01
DAV:   4    -0.104351217024E+04    0.48048E-01   -0.18469E-02  2940   0.557E-01    0.618E-01
DAV:   5    -0.104348989396E+04    0.22276E-01   -0.30723E-02  2925   0.572E-01    0.854E-01
DAV:   6    -0.104349686889E+04   -0.69749E-02   -0.13464E-02  2340   0.370E-01    0.454E-01
DAV:   7    -0.104349328530E+04    0.35836E-02   -0.29880E-03  2265   0.136E-01    0.486E-01
DAV:   8    -0.104349038721E+04    0.28981E-02   -0.64479E-04  2670   0.674E-02    0.435E-01
DAV:   9    -0.104349028213E+04    0.10509E-03   -0.32355E-03  2745   0.235E-01    0.841E-01
DAV:  10    -0.104349885420E+04   -0.85721E-02   -0.38491E-03  2385   0.158E-01    0.120E+00
DAV:  11    -0.104349029506E+04    0.85591E-02   -0.11127E-03  2295   0.968E-02    0.932E-01
DAV:  12    -0.104349068877E+04   -0.39371E-03   -0.28216E-04  2055   0.459E-02    0.915E-01
DAV:  13    -0.104348524984E+04    0.54389E-02   -0.33688E-03  2580   0.204E-01    0.301E-01
DAV:  14    -0.104348483030E+04    0.41955E-03   -0.28695E-03  2100   0.131E-01    0.307E-01
DAV:  15    -0.104348473037E+04    0.99932E-04   -0.46234E-04  2445   0.481E-02    0.249E-01
DAV:  16    -0.104348471361E+04    0.16757E-04   -0.22611E-05  1425   0.182E-02
   1 F= -.10434847E+04 E0= -.10434816E+04  d E =-.613608E-02

  FREE ENERGIE OF THE ION-ELECTRON SYSTEM (eV)
  ---------------------------------------------------
  free  energy   TOTEN  =     -1043.48471361 eV

  energy  without entropy=    -1043.47857753  energy(sigma->0) =    -1043.48164557

 dipolmoment           0.000000      0.000000     -0.951555 electrons x Angstroem

 POSITION                                       TOTAL-FORCE (eV/Angst)
 -----------------------------------------------------------------------------------
     10.57112      8.76555     27.82516         0.192659     -0.048599      0.112736
      9.00695      9.01697     27.55224        -0.236166     -0.026205      0.041224
      9.89890      8.13928     26.47846         0.020979     -0.037181     -0.120100
      9.90349      8.95602     27.09149         0.053829      0.143284     -0.045747
      5.76002      0.54557      9.81095        -0.029278     -0.033579      0.046969
      2.13326      0.54557      9.81095         0.028795     -0.032728      0.047964
      9.86605      5.39757     16.04457        -0.006962      0.006721      0.172419
      5.92051      5.39757     16.04457         0.006617      0.006738      0.172745
      2.01765      0.29471     22.32885         0.001141     -0.020383      0.085140
      5.89660      0.27761     22.33664        -0.012062      0.019213      0.092506
      6.19975      5.51003      8.94917         0.043721      0.026998     -0.210255
      9.58681      5.51003      8.94917        -0.042839      0.028647     -0.209995
      9.59436      7.49961     11.95495         0.013948      0.150090      0.056541
      6.19220      7.49961     11.95495        -0.015603      0.150233      0.055888
      5.95508      3.83984     12.18848        -0.093139     -0.149701      0.093982
      1.93821      3.83984     12.18848         0.093771     -0.150602      0.095457
      6.19138      0.37518     15.01716         0.159279      0.020585      0.206577
      1.70190      0.37518     15.01716        -0.159075      0.020888      0.206321
      1.69700      2.32593     18.09656         0.055404      0.100950      0.132917
      6.19627      2.32593     18.09656        -0.053442      0.101059      0.131238
     10.00902      8.47385     18.22277        -0.043559     -0.112256      0.164709
      5.77755      8.47385     18.22277         0.041152     -0.110103      0.160884
      2.24474      5.14059     21.20216         0.196755     -0.014187      0.479040
      5.64854      5.14059     21.20216        -0.172645      0.025662      0.459216
      5.78718      7.05588     24.30316        -0.273562     -0.093538      0.100387
      9.97356      7.03782     24.29325         0.314521     -0.123674      0.045071
      2.05743      3.34373     24.37844         0.304684      0.098151      0.062123
      5.84675      3.36838     24.37866        -0.266479      0.034253      0.081293
      7.89328      8.63031      8.68764         0.000065     -0.034069      0.011966
      3.94664      2.89791      9.24928        -0.000655      0.055162      0.009352
      3.94663      8.17651      9.30180         0.000182     -0.045003      0.036666
      7.89327      1.03316     11.67904         0.000503     -0.006580     -0.085863
      3.94664      0.66186     12.15479         0.000424      0.020014     -0.054425
      3.94664      6.97774     14.54192         0.000053     -0.016672     -0.158348
      7.89328      3.61882     14.98065         0.000411      0.001589     -0.001298
      7.89328      7.58162     15.25354         0.000176     -0.037815     -0.109248
      3.94663      3.08806     15.31766         0.000043      0.038962     -0.106851
      3.94663      5.43374     18.14007         0.001584     -0.003887     -0.204762
      7.89327      5.45429     18.32191        -0.001120      0.013893     -0.210764
      3.94664      1.87997     20.72693         0.004432     -0.063356     -0.137451
      3.94664      8.38423     21.16565         0.017961      0.048773     -0.114226
      7.89328      2.49815     21.36489         0.001442     -0.121424      0.002926
      7.89327      7.84151     21.46989        -0.010256      0.129919     -0.032638
      3.97526      0.44275     24.44196         0.014863     -0.111433     -0.143901
      7.89349      0.26172     24.51775        -0.031399      0.092991     -0.137940
      7.90191      5.23941     26.30819        -0.043224     -0.025522     -0.172814
      9.07687      5.56985     11.05838        -0.430049      0.005905      0.131827
      6.70968      5.56985     11.05838         0.430653      0.006595      0.130847
      1.16916      0.41454     17.15517        -0.000249     -0.005566     -0.284387
      6.72412      0.41454     17.15517         0.001310     -0.002861     -0.285192
      5.10635      5.17494     23.35212         0.650139      0.049617     -0.386316
      2.79005      5.15788     23.35069        -0.729736      0.030029     -0.414411
 -----------------------------------------------------------------------------------
    total drift:                               -0.005481      0.050124     -0.103532
```

For NH₃ alone:

```
  FREE ENERGIE OF THE ION-ELECTRON SYSTEM (eV)
  ---------------------------------------------------
  free  energy   TOTEN  =       -20.19720939 eV

  energy  without entropy=      -20.19720939  energy(sigma->0) =      -20.19720939
```

So E = −1043.4816 − (−1022.9078) − (−20.1972) = −0.377 eV, against PET-MAD's −0.398. The largest force on the molecule's atoms is 0.24 eV/Å.

### Result

| Molecule | PET-MAD (eV) | DFT at that geometry, where checked (eV) | Closest contacts (Å) |
| --- | --- | --- | --- |
| H₂O | −0.61 | −0.58 | H–S 2.13, O–S 3.06 |
| CO₂ | −0.47 | −0.06 | O–Cs 3.92, C–Cs 4.86 |
| NH₃ | −0.40 | −0.38 | H–S 2.45, N–S 3.39 |
| CO | −0.22 |  | C–Cs 3.61, O–Cs 4.14 |
| H₂O, split | 0.62 or lower |  | H–S 1.37, O–Cs 2.86 |

DFT differs from PET-MAD by +0.03, +0.41 and +0.02 eV. The largest in size, 0.41 eV, is taken as PET-MAD's error bar for the molecules that were checked.

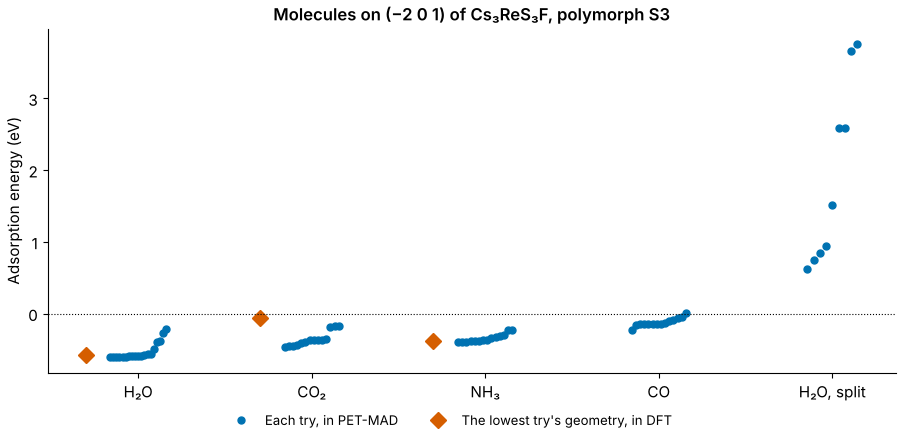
The adsorption energy at the end of each try that counts. Below zero the molecule is bound.

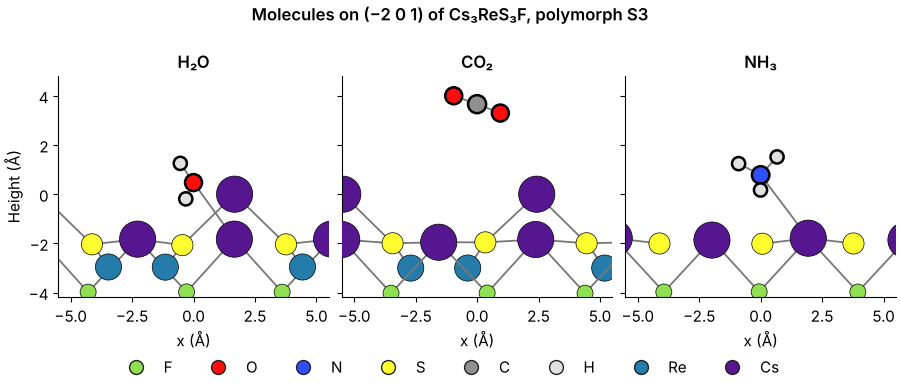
The geometries of the most strongly bound molecules in PET-MAD, seen along y, with a slice of the slab 7.2 Å deep. The molecule's atoms have heavy outlines and are drawn in front, and heights are from the face's outermost atom, which can lie outside the slice.

### Limits

These are static energies at 0 K for one molecule in each cell, with no zero-point energy or entropy. No barrier to splitting was calculated, and a search from random starts can miss the lowest site. Molecules with a spin, such as O₂, were left out, as PET-MAD has none. CO₂ was only started straight, and its lowest try stayed nearly so. Bent and bonded to the face, it might bind far more strongly. The lowest try of H₂O, split hadn't finished relaxing, so its energy is an upper bound in PET-MAD. Under H₂O, split, an atom of the face moves 1.3 Å. Spin–orbit coupling is left out, though it is strong in Re.
